# Simulated properties of ScTl8FeBr12Cl2, polymorph F1 (part 1 of 6)

The nominal charges in ScTl8FeBr12Cl2 are Sc +3, Tl +1, Fe +3, Br -1 and Cl -1. A structure search gave the polymorphs and their orderings their names. “The learned potential” is the interatomic potential of that search. PET-MAD and PET-OMat are open learned potentials, and are named wherever they're used. Our DFT code, like VASP, is a plane-wave DFT code. These logs supplement a report on the compound, whose other calculations supply the inputs that aren't derived here.

F1-131, an ordering of polymorph F1, as relaxed in r²SCAN+rVV10 with no U, in fractional coordinates:
P1; a 7.122, b 13.326, c 15.805, α 90.1, β 90.2, γ 90.9
Sc 0.193 0.745 0.030
Sc 0.183 0.746 0.486
Tl 0.316 0.405 0.458
Tl 0.734 0.955 0.452
Tl 0.738 0.958 0.067
Tl 0.308 0.398 0.057
Tl 0.693 0.598 0.956
Tl 0.262 0.045 0.945
Tl 0.254 0.043 0.566
Tl 0.681 0.604 0.554
Tl 0.283 0.107 0.257
Tl 0.044 0.549 0.262
Tl 0.727 0.896 0.749
Tl 0.954 0.452 0.756
Tl 0.559 0.792 0.265
Tl 0.766 0.264 0.256
Tl 0.448 0.202 0.755
Tl 0.239 0.736 0.756
Fe 0.813 0.256 0.527
Fe 0.811 0.254 0.984
Br 0.480 0.808 0.938
Br 0.009 0.158 0.423
Br 0.985 0.843 0.921
Br 0.527 0.195 0.443
Br 0.848 0.411 0.430
Br 0.248 0.905 0.387
Br 0.267 0.904 0.127
Br 0.847 0.409 0.083
Br 0.158 0.585 0.928
Br 0.743 0.098 0.889
Br 0.752 0.099 0.624
Br 0.149 0.586 0.588
Br 0.887 0.714 0.121
Br 0.532 0.193 0.072
Br 0.621 0.364 0.887
Br 0.108 0.288 0.614
Br 0.014 0.159 0.090
Br 0.383 0.628 0.134
Br 0.102 0.285 0.896
Br 0.627 0.367 0.627
Br 0.289 0.974 0.754
Br 0.692 0.650 0.754
Br 0.712 0.022 0.259
Br 0.303 0.353 0.258
Cl 0.987 0.841 0.587
Cl 0.894 0.711 0.402
Cl 0.461 0.806 0.570
Cl 0.366 0.638 0.389
Sc has 6 Br/Cl at 2.48–2.68 Å; Tl has 7 or 8 Br/Cl at 3.13–3.84 Å (uncounted ones from 3.51); Fe has 6 Br at 2.53–2.62 Å.
By those neighbours, no two Sc share an anion; the Tl polyhedra share corners, edges and faces with one another and form a three-dimensional network; no two Fe share an anion. All the bonds between cations and anions together form a three-dimensional network.

A calculation below may use another cell or other axes, or relax the structure again.

## Magnetism of ScTl8FeBr12Cl2, polymorph F1

The report has this polymorph's magnetic study, which fixed its Hubbard U as follows.

Our DFT code, linear response in r²SCAN+U, polymorph F1, in a first state, with U in = Fe 4.0 eV, cell repeated 1×1×1
Crystal: 48 atoms, lattice volume = 1500.161 Å³
Fe (atom 6 and its equivalents): n₀ = 5.9382, χ₀ = -0.3190 eV⁻¹, χ = -0.1370 eV⁻¹, U = 4.163 eV

Our DFT code, linear response in r²SCAN+U, polymorph F1, in the lowest state of that study, with U in = Fe 4.16 eV, cell repeated 1×1×1
Crystal: 48 atoms, lattice volume = 1500.161 Å³
Fe (atom 6 and its equivalents): n₀ = 5.9344, χ₀ = -0.3155 eV⁻¹, χ = -0.1365 eV⁻¹, U = 4.156 eV

U by element, polymorph F1. The U used comes from the state before the last search, as the mean over that element's sites, and the last column is how far it moves when recalculated in that search's lowest state
element  U used (eV)  from             change (eV)
Fe       4.16         linear response  0.0

## The Hubbard U of ScTl8FeBr12Cl2, polymorph F1

Semilocal functionals spread the electrons of a partly filled d or f shell too far, because each electron partly repels itself. DFT+U adds a penalty on fractional occupations of that shell, and its strength U has to come from somewhere. Here it is calculated in two ways, in VASP 6.6.1 with r²SCAN.

The structure is state F1-1 of polymorph F1. These are its lattice vectors in Å, and its atoms with their fractional coordinates:

```
  -7.1051    0.0000   -0.0039
   0.1031    0.0000  -13.3459
   0.0000  -15.8204    0.0000
1 Cl 0.5266 0.1930 0.9408
2 Cl 0.9968 0.8449 0.4257
3 Cl 0.0032 0.1551 0.9257
4 Cl 0.4734 0.8070 0.4409
5 Sc 0.8026 0.2487 0.0245
6 Sc 0.1974 0.7513 0.5245
7 Fe 0.1882 0.7435 0.9859
8 Fe 0.8118 0.2565 0.4859
9 Br 0.1576 0.5897 0.4257
10 Br 0.7547 0.1000 0.3889
11 Br 0.7313 0.0907 0.1240
12 Br 0.1552 0.5887 0.0843
13 Br 0.8424 0.4103 0.9257
14 Br 0.2453 0.9000 0.8889
15 Br 0.2687 0.9093 0.6240
16 Br 0.8448 0.4113 0.5843
17 Br 0.1086 0.2805 0.1184
18 Br 0.4711 0.8055 0.0699
19 Br 0.3756 0.6319 0.8872
20 Br 0.8914 0.7195 0.6184
21 Br 0.0133 0.1600 0.5910
22 Br 0.1064 0.2888 0.3984
23 Br 0.9867 0.8400 0.0910
24 Br 0.6149 0.3680 0.1302
25 Br 0.8936 0.7112 0.8984
26 Br 0.5289 0.1945 0.5699
27 Br 0.3851 0.6320 0.6302
28 Br 0.6244 0.3681 0.3872
29 Br 0.7121 0.0249 0.7559
30 Br 0.3059 0.3489 0.7582
31 Br 0.2879 0.9751 0.2559
32 Br 0.6941 0.6511 0.2582
33 Tl 0.6910 0.6021 0.4584
34 Tl 0.2542 0.0468 0.4453
35 Tl 0.2651 0.0426 0.0631
36 Tl 0.6913 0.5991 0.0567
37 Tl 0.3090 0.3979 0.9584
38 Tl 0.7458 0.9532 0.9453
39 Tl 0.7349 0.9574 0.5631
40 Tl 0.3087 0.4009 0.5567
41 Tl 0.7269 0.8945 0.2644
42 Tl 0.9561 0.4520 0.2556
43 Tl 0.2731 0.1055 0.7644
44 Tl 0.0439 0.5480 0.7556
45 Tl 0.4470 0.2028 0.2597
46 Tl 0.2420 0.7363 0.2542
47 Tl 0.5530 0.7972 0.7597
48 Tl 0.7580 0.2637 0.7542
```

### The U that matches a hybrid functional

A hybrid functional removes part of the same self-interaction error as a U does, with no parameter for each element. So one way to fix U is to ask at which value r²SCAN+U leaves the same moment on the open shell as HSE06 does. That moment measures how far the shell's electrons are shared with its neighbours. All these runs have the cell of 48 atoms, a 2×1×1 k-mesh and a cutoff of 500 eV, so that they can be compared directly. The U has Dudarev's form, in which it stands for U − J. Every run starts from the orbitals at U = 4 eV, directly or through its neighbours in U, and is restarted if it doesn't settle, sometimes from free atoms. The inputs shown are excerpts, and the cycles shown are the last start's last. HSE06 has PRECFOCK = Fast. In the tables of moments, ion 7 is Fe, ion 8 is Fe.

#### r²SCAN+U at U = 0 eV

```
DAV:   9    -0.130617964822E+04    0.33767E-03   -0.23941E-03  3525   0.352E-01    0.520E-02
DAV:  10    -0.130617965083E+04   -0.26106E-05   -0.37445E-04  3060   0.121E-01
   1 F= -.13061797E+04 E0= -.13061797E+04  d E =-.933145E-20  mag=    10.0000

 magnetization (x)
# of ion       s       p       d       f       tot
    7        0.017   0.010   3.855  -0.000   3.882
    8        0.017   0.010   3.855  -0.000   3.882
```

| Spin | Highest filled level (eV) | Lowest empty level (eV) |
| --- | --- | --- |
| 1 | 0.2782 | 3.4806 |
| 2 | 0.3002 | 1.3552 |

The gap is 1.3552 − (0.3002) = 1.0550 eV.

#### r²SCAN+U at U = 2 eV

```
DAV:   9    -0.130439382096E+04    0.44865E-03   -0.45368E-03  3855   0.369E-01    0.504E-02
DAV:  10    -0.130439377843E+04    0.42538E-04   -0.38675E-04  3285   0.139E-01
   1 F= -.13043938E+04 E0= -.13043938E+04  d E =-.366766E-23  mag=    10.0000

 magnetization (x)
# of ion       s       p       d       f       tot
    7        0.018   0.011   3.973  -0.000   4.003
    8        0.018   0.011   3.973  -0.000   4.003
```

| Spin | Highest filled level (eV) | Lowest empty level (eV) |
| --- | --- | --- |
| 1 | 0.2867 | 3.4923 |
| 2 | 0.3074 | 1.7750 |

The gap is 1.7750 − (0.3074) = 1.4676 eV.

#### r²SCAN+U at U = 4 eV

```
ENCUT = 500
LASPH = True
LMAXMIX = 6
EDIFF = 4.8e-05
ISMEAR = 0
SIGMA = 0.03
ISPIN = 2
LDAU = True
LDAUTYPE = 2
LDAUL = -1 -1 2 -1 -1
LDAUU = 0 0 4 0 0
LDAUJ = 0 0 0 0 0
METAGGA = R2SCAN
ISTART = 0
ICHARG = 2
```

```
DAV:  17    -0.130278620913E+04   -0.29672E-03   -0.20960E-03  4005   0.170E-01    0.916E-02
DAV:  18    -0.130278621457E+04   -0.54361E-05   -0.73062E-05  1980   0.547E-02
   1 F= -.13027862E+04 E0= -.13027862E+04  d E =-.653217E-31  mag=    10.0006

 magnetization (x)
# of ion       s       p       d       f       tot
    7        0.019   0.013   4.079  -0.000   4.111
    8        0.019   0.013   4.079  -0.000   4.111
```

| Spin | Highest filled level (eV) | Lowest empty level (eV) |
| --- | --- | --- |
| 1 | 0.2933 | 3.4987 |
| 2 | 0.3120 | 2.0469 |

The gap is 2.0469 − (0.3120) = 1.7349 eV.

#### r²SCAN+U at U = 6 eV

```
DAV:   8    -0.130133477145E+04    0.10163E-04   -0.27278E-03  4005   0.346E-01    0.594E-02
DAV:   9    -0.130133478047E+04   -0.90206E-05   -0.19488E-04  2670   0.113E-01
   1 F= -.13013348E+04 E0= -.13013348E+04  d E =-.899913E-23  mag=    10.0000

 magnetization (x)
# of ion       s       p       d       f       tot
    7        0.021   0.014   4.180  -0.000   4.215
    8        0.021   0.014   4.180  -0.000   4.215
```

| Spin | Highest filled level (eV) | Lowest empty level (eV) |
| --- | --- | --- |
| 1 | 0.3018 | 3.5089 |
| 2 | 0.3184 | 2.2211 |

The gap is 2.2211 − (0.3184) = 1.9027 eV.

#### r²SCAN+U at U = 8 eV

```
DAV:   8    -0.130002856141E+04    0.17536E-03   -0.41966E-03  3885   0.434E-01    0.731E-02
DAV:   9    -0.130002859011E+04   -0.28697E-04   -0.41383E-04  3345   0.120E-01
   1 F= -.13000286E+04 E0= -.13000286E+04  d E =-.111287E-19  mag=    10.0000

 magnetization (x)
# of ion       s       p       d       f       tot
    7        0.022   0.016   4.280  -0.000   4.319
    8        0.022   0.016   4.280  -0.000   4.319
```

| Spin | Highest filled level (eV) | Lowest empty level (eV) |
| --- | --- | --- |
| 1 | 0.3091 | 3.5154 |
| 2 | 0.3234 | 2.4704 |

The gap is 2.4704 − (0.3234) = 2.1470 eV.

#### r²SCAN+U at U = 10 eV

```
DAV:   8    -0.129886564323E+04   -0.45471E-04   -0.21270E-03  3750   0.310E-01    0.710E-02
DAV:   9    -0.129886564097E+04    0.22606E-05   -0.22633E-04  2835   0.946E-02
   1 F= -.12988656E+04 E0= -.12988656E+04  d E =-.741519E-19  mag=    10.0000

 magnetization (x)
# of ion       s       p       d       f       tot
    7        0.024   0.019   4.377  -0.000   4.421
    8        0.024   0.019   4.377  -0.000   4.421
```

| Spin | Highest filled level (eV) | Lowest empty level (eV) |
| --- | --- | --- |
| 1 | 0.3155 | 3.5218 |
| 2 | 0.3273 | 2.8253 |

The gap is 2.8253 − (0.3273) = 2.4980 eV.

#### HSE06

```
ENCUT = 500
LASPH = True
LMAXMIX = 6
LREAL = False
EDIFF = 0.000192
ISMEAR = 0
SIGMA = 0.03
ISPIN = 2
GGA = PE
LHFCALC = True
HFSCREEN = 0.20787
ISTART = 1
ICHARG = 0
```

```
DAV:   8    -0.202561575885E+03    0.19322E-03   -0.62885E-04  2088   0.163E-01    0.391E-01
DAV:   9    -0.202561478712E+03    0.97173E-04   -0.22805E-04  1800   0.152E-01
   1 F= -.20256148E+03 E0= -.20256148E+03  d E =-.589469-116  mag=    10.0000

 magnetization (x)
# of ion       s       p       d       f       tot
    7        0.013   0.014   3.998  -0.000   4.025
    8        0.013   0.014   3.998  -0.000   4.025
```

| Spin | Highest filled level (eV) | Lowest empty level (eV) |
| --- | --- | --- |
| 1 | 0.0156 | 3.9101 |
| 2 | 0.0479 | 2.0840 |

The gap is 2.0840 − (0.0479) = 2.0361 eV.

#### Matching

The gap matches HSE06's at U = 6 + 2 × (2.0361 − 1.9027) / (2.1470 − 1.9027) = 7.09 eV. Between those runs, 0.1 eV of gap is worth 0.82 eV of U.

Fe's mean moment is 3.9980 μB in HSE06, and 3.9730 and 4.0790 at U = 2 and 4 eV. So U = 2 + 2 × (3.9980 − 3.9730) / (4.0790 − 3.9730) = 2.47 eV. Atom by atom the same working gives 2.47, 2.47, and those that match have a standard deviation of 0.00 eV. The moment changes by 0.0530 μB per eV there, so its last printed digit is worth 0.02 eV. In quadrature these give ± 0.02 eV, which is numerical only.

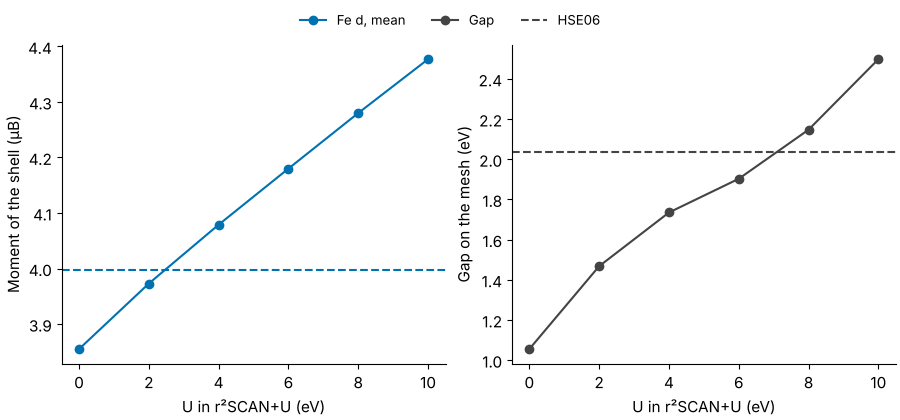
The open shell's moment (left) and the gap (right) in r²SCAN+U against U. The dashed lines are HSE06's values on the same cell and k-mesh.

### Linear response

The exact energy is straight between whole numbers of electrons, and a semilocal functional's is curved. DFT+U assumes that the same should hold for one shell. Linear response measures that curvature. The levels of one atom's shell are lowered by a small amount α, and the shell's electrons N are counted. With the density held the answer is χ₀ = dN/dα, which comes from the orbitals mixing anew, and in a metal also from their refilling. Once the density is self-consistent it is χ, which the electrons' repulsion has made smaller. Then U = 1/χ − 1/χ₀. In VASP the shift is LDAUTYPE = 3, whose LDAUU and LDAUJ lower the two spins' levels. It can't be joined with a U, so the state that answers is plain r²SCAN's. A meta-GGA's potential depends on the kinetic-energy density too, so that is held along with the density. The occupation matrices are held with them, which is why the bare count is read from the table of charges. Only the shifted atom's own answer is inverted, and not the matrix over all sites.

#### Fe (atom 7), in a cell of 48 atoms

The cell is the primitive one, which puts the shifted atom's nearest image 7.11 Å away, and the k-mesh is 3×2×1. The shifted atom is made a species of its own, so these outputs number the ions anew, with it as ion 1. Of the other Fe, ion 48 lies 10.57 Å from it.

The main lines of the ground state's input and its cycles, both from its last start if it needed several, the shell's occupation matrix for each spin, and the charges and moments:

```
ENCUT = 500
LASPH = True
LMAXMIX = 6
EDIFF = 9.600000000000001e-07
ISMEAR = 0
SIGMA = 0.03
ISPIN = 2
METAGGA = R2SCAN
LDAU = True
LDAUTYPE = 3
LDAUL = 2 -1 -1 -1 -1 2
LDAUU = 0 0 0 0 0 0
LDAUJ = 0 0 0 0 0 0
ISTART = 0
ICHARG = 2
```

```
       N       E                     dE             d eps       ncg     rms          rms(c)
DAV:   1     0.826467881588E+04    0.82647E+04   -0.20804E+05  5110   0.179E+03
DAV:   2     0.702853818760E+03   -0.75618E+04   -0.73459E+04  5395   0.766E+02
DAV:   3    -0.104231760634E+04   -0.17452E+04   -0.16330E+04  9170   0.507E+02
DAV:   4    -0.140127937337E+04   -0.35896E+03   -0.34426E+03  9440   0.218E+02
DAV:   5    -0.145125659134E+04   -0.49977E+02   -0.48895E+02  9440   0.767E+01
DAV:   6    -0.145932425860E+04   -0.80677E+01   -0.79092E+01  9440   0.310E+01    0.351E+01
DAV:   7    -0.131004159327E+04    0.14928E+03   -0.11748E+02  7690   0.883E+01    0.144E+01
DAV:   8    -0.130755785265E+04    0.24837E+01   -0.19442E+01  9400   0.332E+01    0.121E+01
DAV:   9    -0.130656147996E+04    0.99637E+00   -0.51272E+00  8420   0.110E+01    0.955E+00
DAV:  10    -0.130593027156E+04    0.63121E+00   -0.60331E+00  7830   0.112E+01    0.490E+00
DAV:  11    -0.130617444402E+04   -0.24417E+00   -0.14883E+00  8740   0.983E+00    0.377E+00
DAV:  12    -0.130617740198E+04   -0.29580E-02   -0.28890E-01  8960   0.522E+00    0.189E+00
DAV:  13    -0.130620546326E+04   -0.28061E-01   -0.76659E-02  8170   0.150E+00    0.904E-01
DAV:  14    -0.130620955568E+04   -0.40924E-02   -0.23434E-02  9040   0.114E+00    0.484E-01
DAV:  15    -0.130621350560E+04   -0.39499E-02   -0.14559E-02  8980   0.476E-01    0.176E-01
DAV:  16    -0.130621441734E+04   -0.91174E-03   -0.34008E-03  8070   0.278E-01    0.111E-01
DAV:  17    -0.130621473756E+04   -0.32022E-03   -0.68646E-04  8940   0.128E-01    0.704E-02
DAV:  18    -0.130621495714E+04   -0.21958E-03   -0.39424E-04  8710   0.109E-01    0.313E-02
DAV:  19    -0.130621499991E+04   -0.42773E-04   -0.68348E-05  7880   0.512E-02    0.236E-02
DAV:  20    -0.130621501100E+04   -0.11090E-04   -0.28850E-05  7070   0.374E-02    0.928E-03
DAV:  21    -0.130621501224E+04   -0.12364E-05   -0.10632E-05  6320   0.198E-02    0.785E-03
DAV:  22    -0.130621500672E+04    0.55227E-05   -0.93803E-07  3590   0.198E-02    0.273E-03
DAV:  23    -0.130621500260E+04    0.41120E-05   -0.27221E-06  4400   0.117E-02    0.409E-03
DAV:  24    -0.130621500373E+04   -0.11294E-05   -0.11910E-06  3640   0.138E-02    0.159E-03
DAV:  25    -0.130621500428E+04   -0.54741E-06   -0.13182E-06  3970   0.776E-03
   1 F= -.13062150E+04 E0= -.13062150E+04  d E =-.673683E-15  mag=    10.0000
```

```
spin component  1
  0.9397 -0.0012 -0.0036  0.0061  0.0035
 -0.0012  0.9402 -0.0049 -0.0039  0.0026
 -0.0036 -0.0049  0.9328 -0.0004 -0.0027
  0.0061 -0.0039 -0.0004  0.9335  0.0013
  0.0035  0.0026 -0.0027  0.0013  0.9311
spin component  2
  0.2080 -0.0098 -0.0403  0.0710  0.0440
 -0.0098  0.2172 -0.0577 -0.0432  0.0319
 -0.0403 -0.0577  0.1371 -0.0060 -0.0312
  0.0710 -0.0432 -0.0060  0.1414  0.0103
  0.0440  0.0319 -0.0312  0.0103  0.1097
```

```
 total charge
# of ion       s       p       d       f       tot
    1        2.132   6.317   5.469   0.007  13.925
   48        2.132   6.317   5.469   0.007  13.925

 magnetization (x)
# of ion       s       p       d       f       tot
    1        0.017   0.011   3.855  -0.000   3.882
   48        0.017   0.011   3.855  -0.000   3.882
```

The two traces add to 4.6773 + 0.8134 = 5.4907 d electrons. The table of charges is a slightly different projection, and has 5.469. A run with the density held has this input, and a self-consistent one ICHARG = 1 in place of 11:

```
ENCUT = 500
LASPH = True
LMAXMIX = 6
EDIFF = 9.600000000000001e-07
ISMEAR = 0
SIGMA = 0.03
ISPIN = 2
METAGGA = R2SCAN
LDAU = True
LDAUTYPE = 3
LDAUL = 2 -1 -1 -1 -1 2
LDAUU = 0.2 0.0 0.0 0.0 0.0 0.0
LDAUJ = 0.2 0.0 0.0 0.0 0.0 0.0
ISTART = 1
ICHARG = 11
```

With the density held, and LDAUU = 0 and LDAUJ = 0, which should give back the ground state:

```
DAV:   5    -0.130621500467E+04   -0.12762E-07   -0.12030E-07  3440   0.408E-03
DAV:   6    -0.130621500468E+04   -0.91168E-08   -0.99317E-08  3440   0.352E-03
   1 F= -.13062150E+04 E0= -.13062150E+04  d E =-.127102-122  mag=    10.0000

 total charge
# of ion       s       p       d       f       tot
    1        2.132   6.317   5.469   0.007  13.925
   48        2.132   6.317   5.469   0.007  13.925

 magnetization (x)
# of ion       s       p       d       f       tot
    1        0.017   0.011   3.855  -0.000   3.882
   48        0.017   0.011   3.855  -0.000   3.882
```

With the density held, and LDAUU = 0.2 and LDAUJ = 0.2:

```
DAV:   5    -0.130732097508E+04   -0.12619E-06   -0.12587E-06  3560   0.930E-03
DAV:   6    -0.130732097516E+04   -0.80610E-07   -0.80539E-07  3520   0.781E-03
   1 F= -.13073210E+04 E0= -.13073210E+04  d E =-.333631E-96  mag=    10.0000

 total charge
# of ion       s       p       d       f       tot
    1        2.132   6.317   5.549   0.007  14.005
   48        2.132   6.317   5.469   0.007  13.925

 magnetization (x)
# of ion       s       p       d       f       tot
    1        0.017   0.011   3.785  -0.000   3.812
   48        0.017   0.011   3.855  -0.000   3.882
```

With the density held, and LDAUU = -0.2 and LDAUJ = -0.2:

```
DAV:   5    -0.130512408515E+04   -0.14219E-06   -0.14232E-06  3560   0.953E-03
DAV:   6    -0.130512408524E+04   -0.88330E-07   -0.88068E-07  3540   0.819E-03
   1 F= -.13051241E+04 E0= -.13051241E+04  d E =-.279057-122  mag=    10.0000

 total charge
# of ion       s       p       d       f       tot
    1        2.132   6.317   5.399   0.007  13.855
   48        2.132   6.317   5.470   0.007  13.926

 magnetization (x)
# of ion       s       p       d       f       tot
    1        0.017   0.010   3.915  -0.000   3.942
   48        0.017   0.011   3.855  -0.000   3.882
```

Self-consistent, with LDAUU = 0.2 and LDAUJ = 0.2:

```
DAV:  11    -0.130731497330E+04    0.10610E-05   -0.39732E-07  3440   0.610E-03    0.627E-04
DAV:  12    -0.130731497344E+04   -0.14478E-06   -0.33470E-07  3440   0.638E-03
   1 F= -.13073150E+04 E0= -.13073150E+04  d E =-.109737-107  mag=    10.0000

spin component  1
  0.9397 -0.0012 -0.0036  0.0061  0.0035
 -0.0012  0.9402 -0.0048 -0.0039  0.0026
 -0.0036 -0.0048  0.9328 -0.0004 -0.0027
  0.0061 -0.0039 -0.0004  0.9335  0.0013
  0.0035  0.0026 -0.0027  0.0013  0.9312
spin component  2
  0.2119 -0.0098 -0.0406  0.0718  0.0446
 -0.0098  0.2212 -0.0584 -0.0437  0.0324
 -0.0406 -0.0584  0.1404 -0.0061 -0.0315
  0.0718 -0.0437 -0.0061  0.1447  0.0103
  0.0446  0.0324 -0.0315  0.0103  0.1123
```

The traces are 4.6774 + 0.8305 = 5.5079.

Self-consistent, with LDAUU = -0.2 and LDAUJ = -0.2:

```
DAV:  10    -0.130511846707E+04   -0.14202E-05   -0.38038E-07  3440   0.737E-03    0.123E-03
DAV:  11    -0.130511846741E+04   -0.33673E-06   -0.35507E-07  3440   0.631E-03
   1 F= -.13051185E+04 E0= -.13051185E+04  d E =-.702764-110  mag=    10.0000

spin component  1
  0.9397 -0.0012 -0.0036  0.0061  0.0035
 -0.0012  0.9402 -0.0049 -0.0039  0.0026
 -0.0036 -0.0049  0.9327 -0.0004 -0.0027
  0.0061 -0.0039 -0.0004  0.9335  0.0013
  0.0035  0.0026 -0.0027  0.0013  0.9311
spin component  2
  0.2041 -0.0098 -0.0399  0.0702  0.0433
 -0.0098  0.2131 -0.0570 -0.0427  0.0314
 -0.0399 -0.0570  0.1338 -0.0058 -0.0309
  0.0702 -0.0427 -0.0058  0.1382  0.0103
  0.0433  0.0314 -0.0309  0.0103  0.1071
```

The traces are 4.6772 + 0.7963 = 5.4735.

With the density held, and LDAUU = 0.1 and LDAUJ = 0.1:

```
DAV:   5    -0.130676598199E+04   -0.94056E-07   -0.93980E-07  3440   0.789E-03
DAV:   6    -0.130676598205E+04   -0.63657E-07   -0.64169E-07  3440   0.687E-03
   1 F= -.13067660E+04 E0= -.13067660E+04  d E =-.812175-123  mag=    10.0000

 total charge
# of ion       s       p       d       f       tot
    1        2.132   6.317   5.508   0.007  13.964
   48        2.132   6.317   5.469   0.007  13.925

 magnetization (x)
# of ion       s       p       d       f       tot
    1        0.017   0.011   3.821  -0.000   3.849
   48        0.017   0.011   3.855  -0.000   3.882
```

With the density held, and LDAUU = -0.1 and LDAUJ = -0.1:

```
DAV:   5    -0.130566778222E+04   -0.83222E-07   -0.83773E-07  3440   0.752E-03
DAV:   6    -0.130566778227E+04   -0.56694E-07   -0.56058E-07  3440   0.662E-03
   1 F= -.13056678E+04 E0= -.13056678E+04  d E =-.191544-122  mag=    10.0000

 total charge
# of ion       s       p       d       f       tot
    1        2.132   6.317   5.433   0.007  13.889
   48        2.132   6.317   5.469   0.007  13.926

 magnetization (x)
# of ion       s       p       d       f       tot
    1        0.017   0.010   3.886  -0.000   3.913
   48        0.017   0.011   3.855  -0.000   3.882
```

Self-consistent, with LDAUU = 0.1 and LDAUJ = 0.1:

```
DAV:   9    -0.130676455970E+04    0.96008E-06   -0.24912E-07  3560   0.553E-03    0.159E-03
DAV:  10    -0.130676455938E+04    0.32785E-06   -0.17029E-07  3460   0.471E-03
   1 F= -.13067646E+04 E0= -.13067646E+04  d E =-.125058-112  mag=    10.0000

spin component  1
  0.9397 -0.0012 -0.0036  0.0061  0.0035
 -0.0012  0.9402 -0.0048 -0.0039  0.0026
 -0.0036 -0.0048  0.9328 -0.0004 -0.0027
  0.0061 -0.0039 -0.0004  0.9335  0.0013
  0.0035  0.0026 -0.0027  0.0013  0.9311
spin component  2
  0.2099 -0.0098 -0.0404  0.0714  0.0443
 -0.0098  0.2192 -0.0581 -0.0435  0.0321
 -0.0404 -0.0581  0.1388 -0.0060 -0.0314
  0.0714 -0.0435 -0.0060  0.1431  0.0103
  0.0443  0.0321 -0.0314  0.0103  0.1110
```

The traces are 4.6773 + 0.8220 = 5.4993.

Self-consistent, with LDAUU = -0.1 and LDAUJ = -0.1:

```
DAV:   9    -0.130566630711E+04   -0.80279E-06   -0.36630E-07  3440   0.698E-03    0.116E-03
DAV:  10    -0.130566630790E+04   -0.79695E-06   -0.27587E-07  3440   0.545E-03
   1 F= -.13056663E+04 E0= -.13056663E+04  d E =-.151237-112  mag=    10.0000

spin component  1
  0.9397 -0.0012 -0.0036  0.0061  0.0035
 -0.0012  0.9402 -0.0049 -0.0039  0.0026
 -0.0036 -0.0049  0.9327 -0.0004 -0.0027
  0.0061 -0.0039 -0.0004  0.9335  0.0013
  0.0035  0.0026 -0.0027  0.0013  0.9311
spin component  2
  0.2060 -0.0098 -0.0401  0.0706  0.0436
 -0.0098  0.2151 -0.0574 -0.0430  0.0316
 -0.0401 -0.0574  0.1355 -0.0059 -0.0311
  0.0706 -0.0430 -0.0059  0.1398  0.0103
  0.0436  0.0316 -0.0311  0.0103  0.1084
```

The traces are 4.6772 + 0.8048 = 5.4820.

With the density held, and LDAUU = 0.2 and LDAUJ = -0.2:

```
DAV:   5    -0.130699496266E+04   -0.12986E-06   -0.12977E-06  3560   0.920E-03
DAV:   6    -0.130699496275E+04   -0.82786E-07   -0.82696E-07  3540   0.802E-03
   1 F= -.13069950E+04 E0= -.13069950E+04  d E =-.279057-122  mag=    10.0000

 total charge
# of ion       s       p       d       f       tot
    1        2.132   6.317   5.409   0.007  13.865
   48        2.132   6.317   5.470   0.007  13.926

 magnetization (x)
# of ion       s       p       d       f       tot
    1        0.017   0.010   3.925  -0.000   3.952
   48        0.017   0.011   3.855  -0.000   3.882
```

With the density held, and LDAUU = -0.2 and LDAUJ = 0.2:

```
DAV:   5    -0.130545009756E+04   -0.13917E-06   -0.13842E-06  3560   0.963E-03
DAV:   6    -0.130545009764E+04   -0.85813E-07   -0.85909E-07  3520   0.798E-03
   1 F= -.13054501E+04 E0= -.13054501E+04  d E =-.333631E-96  mag=    10.0000

 total charge
# of ion       s       p       d       f       tot
    1        2.132   6.317   5.539   0.007  13.995
   48        2.132   6.317   5.469   0.007  13.925

 magnetization (x)
# of ion       s       p       d       f       tot
    1        0.017   0.011   3.775  -0.000   3.802
   48        0.017   0.011   3.855  -0.000   3.882
```

Self-consistent, with LDAUU = 0.2 and LDAUJ = -0.2:

```
DAV:  19    -0.130699119425E+04    0.47527E-05   -0.45039E-07  3200   0.803E-03    0.158E-03
DAV:  20    -0.130699119474E+04   -0.48818E-06   -0.27681E-07  3180   0.521E-03
   1 F= -.13069912E+04 E0= -.13069912E+04  d E =-.143406E-89  mag=    10.0000

spin component  1
  0.9415 -0.0011 -0.0035  0.0060  0.0035
 -0.0011  0.9420 -0.0048 -0.0038  0.0025
 -0.0035 -0.0048  0.9347 -0.0004 -0.0026
  0.0060 -0.0038 -0.0004  0.9355  0.0013
  0.0035  0.0025 -0.0026  0.0013  0.9331
spin component  2
  0.2019 -0.0098 -0.0396  0.0698  0.0429
 -0.0098  0.2108 -0.0566 -0.0424  0.0311
 -0.0396 -0.0566  0.1320 -0.0057 -0.0307
  0.0698 -0.0424 -0.0057  0.1364  0.0103
  0.0429  0.0311 -0.0307  0.0103  0.1056
```

The traces are 4.6868 + 0.7867 = 5.4735.

Self-consistent, with LDAUU = -0.2 and LDAUJ = 0.2:

```
DAV:  11    -0.130544620442E+04    0.29945E-05   -0.90234E-07  3600   0.928E-03    0.118E-03
DAV:  12    -0.130544620457E+04   -0.15728E-06   -0.75000E-07  3440   0.791E-03
   1 F= -.13054462E+04 E0= -.13054462E+04  d E =-.126260-107  mag=    10.0000

spin component  1
  0.9377 -0.0012 -0.0037  0.0062  0.0036
 -0.0012  0.9382 -0.0050 -0.0040  0.0026
 -0.0037 -0.0050  0.9306 -0.0004 -0.0027
  0.0062 -0.0040 -0.0004  0.9314  0.0013
  0.0036  0.0026 -0.0027  0.0013  0.9290
spin component  2
  0.2142 -0.0098 -0.0408  0.0722  0.0450
 -0.0098  0.2236 -0.0588 -0.0440  0.0327
 -0.0408 -0.0588  0.1425 -0.0062 -0.0317
  0.0722 -0.0440 -0.0062  0.1467  0.0102
  0.0450  0.0327 -0.0317  0.0102  0.1139
```

The traces are 4.6669 + 0.8409 = 5.5078.

For shifts of ±0.2 eV, χ₀ = (5.549 − 5.399) / 0.4 = 0.37500 and χ = (5.5079 − 5.4735) / 0.4 = 0.08600 electrons per eV. So U = 1/χ − 1/χ₀ = 11.63 − 2.67 = 8.96 eV, which the rounding of the printed numbers leaves uncertain by 0.04.

The energy falls by Nα + χα²/2, so the last cycles' energies give the same quantities by another road: χ₀ = (2 × (-1306.2150047) − (-1307.3209752) − (-1305.1240852)) / 0.2² = 0.37628, and χ = (2 × (-1306.2150043) − (-1307.3149734) − (-1305.1184674)) / 0.2² = 0.08581. From these U = 9.00 eV.

For shifts of ±0.1 eV, χ₀ = (5.508 − 5.433) / 0.2 = 0.37500 and χ = (5.4993 − 5.4820) / 0.2 = 0.08650 electrons per eV. So U = 1/χ − 1/χ₀ = 11.56 − 2.67 = 8.89 eV, which the rounding of the printed numbers leaves uncertain by 0.09.

The energy falls by Nα + χα²/2, so the last cycles' energies give the same quantities by another road: χ₀ = (2 × (-1306.2150047) − (-1306.7659821) − (-1305.6677823)) / 0.1² = 0.37550, and χ = (2 × (-1306.2150043) − (-1306.7645594) − (-1305.6663079)) / 0.1² = 0.08587. From these U = 8.98 eV.

For Hund's J the two spins are counted apart. With the density held they are half the sum and half the difference of the charge and the moment.

| Run | Lowering of ↑ (eV) | Of ↓ (eV) | ↑ electrons | ↓ electrons |
| --- | --- | --- | --- | --- |
| bare | 0.2 | 0.2 | 4.6670 | 0.8820 |
| bare | -0.2 | -0.2 | 4.6570 | 0.7420 |
| bare | 0.2 | -0.2 | 4.6670 | 0.7420 |
| bare | -0.2 | 0.2 | 4.6570 | 0.8820 |
| screened | 0.2 | 0.2 | 4.6774 | 0.8305 |
| screened | -0.2 | -0.2 | 4.6772 | 0.7963 |
| screened | 0.2 | -0.2 | 4.6868 | 0.7867 |
| screened | -0.2 | 0.2 | 4.6669 | 0.8409 |

Half the sum of the two kinds of shift's slopes is the answer to ↑ alone, and half their difference that to ↓ alone. With a row for each spin that answers and a column for each that is shifted, χ₀ = [[0.0250, 0.0000], [0.0000, 0.3500]] and χ = [[0.0251, -0.0246], [-0.0250, 0.1105]]. Then f = χ⁻¹ − χ₀⁻¹ = [[11.14, 11.40], [11.57, 8.77]] eV, and J = (f↑↓ + f↓↑ − f↑↑ − f↓↓) / 4 = 0.76 eV. With no numerical error f↑↓ and f↓↑ would be equal. That formula weighs the two spins equally. Under opposite shifts they really change by a = 0.0497 and b = -0.1355 per eV, and with those weights J = −((f↑↑ − f↓↑)a + (f↑↓ − f↓↓)b) / (2(a − b)) = 1.02 eV. The latter is the one quoted, and moving the printed numbers at random by their rounding moves it by 0.113 eV.

#### Fe (atom 7), in a cell of 96 atoms

The cell is the primitive one repeated 2×1×1, which puts the shifted atom's nearest image 13.35 Å away, and the k-mesh is 1×2×1. The shifted atom is made a species of its own, so these outputs number the ions anew, with it as ion 1. Of the other Fe, ion 94 lies 11.17 Å from it, ion 95 lies 7.11 Å from it, ion 96 lies 10.57 Å from it.

The main lines of the ground state's input and its cycles, both from its last start if it needed several, the shell's occupation matrix for each spin, and the charges and moments:

```
ENCUT = 500
LASPH = True
LMAXMIX = 6
EDIFF = 1.9200000000000003e-06
ISMEAR = 0
SIGMA = 0.03
ISPIN = 2
METAGGA = R2SCAN
LDAU = True
LDAUTYPE = 3
LDAUL = 2 -1 -1 -1 -1 2
LDAUU = 0 0 0 0 0 0
LDAUJ = 0 0 0 0 0 0
ISTART = 0
ICHARG = 2
```

```
       N       E                     dE             d eps       ncg     rms          rms(c)
DAV:   1     0.163158852012E+05    0.16316E+05   -0.41425E+05  5160   0.176E+03
DAV:   2     0.138844091530E+04   -0.14927E+05   -0.14469E+05  5370   0.731E+02
DAV:   3    -0.206718757987E+04   -0.34556E+04   -0.32133E+04  9375   0.496E+02
DAV:   4    -0.279244005721E+04   -0.72525E+03   -0.69282E+03  9600   0.214E+02
DAV:   5    -0.290025094465E+04   -0.10781E+03   -0.10534E+03  9600   0.860E+01
DAV:   6    -0.291811647398E+04   -0.17866E+02   -0.17519E+02  9600   0.372E+01    0.510E+01
DAV:   7    -0.261944088962E+04    0.29868E+03   -0.28116E+02  8010   0.883E+01    0.202E+01
DAV:   8    -0.261521749945E+04    0.42234E+01   -0.39430E+01  9600   0.303E+01    0.170E+01
DAV:   9    -0.261288955515E+04    0.23279E+01   -0.10541E+01  8895   0.124E+01    0.133E+01
DAV:  10    -0.261174448262E+04    0.11451E+01   -0.11154E+01  7965   0.913E+00    0.698E+00
DAV:  11    -0.261217734398E+04   -0.43286E+00   -0.26112E+00  8970   0.841E+00    0.517E+00
DAV:  12    -0.261222084306E+04   -0.43499E-01   -0.57076E-01  8985   0.503E+00    0.253E+00
DAV:  13    -0.261227351800E+04   -0.52675E-01   -0.14352E-01  8520   0.137E+00    0.128E+00
DAV:  14    -0.261228200854E+04   -0.84905E-02   -0.48776E-02  9390   0.897E-01    0.580E-01
DAV:  15    -0.261228981340E+04   -0.78049E-02   -0.28754E-02  9285   0.670E-01    0.278E-01
DAV:  16    -0.261229035277E+04   -0.53937E-03   -0.59629E-03  8250   0.385E-01    0.156E-01
DAV:  17    -0.261229125449E+04   -0.90172E-03   -0.16702E-03  9165   0.146E-01    0.840E-02
DAV:  18    -0.261229157260E+04   -0.31811E-03   -0.52386E-04  8985   0.131E-01    0.468E-02
DAV:  19    -0.261229164282E+04   -0.70216E-04   -0.99680E-05  7995   0.360E-02    0.396E-02
DAV:  20    -0.261229164892E+04   -0.60997E-05   -0.52698E-05  7605   0.492E-02    0.131E-02
DAV:  21    -0.261229164275E+04    0.61615E-05   -0.23351E-05  6780   0.166E-02    0.838E-03
DAV:  22    -0.261229163509E+04    0.76650E-05   -0.30790E-06  3885   0.172E-02    0.533E-03
DAV:  23    -0.261229162889E+04    0.61981E-05   -0.81395E-06  5295   0.101E-02    0.685E-03
DAV:  24    -0.261229163160E+04   -0.27089E-05   -0.10265E-06  3750   0.101E-02    0.352E-03
DAV:  25    -0.261229163513E+04   -0.35345E-05   -0.82048E-07  3750   0.740E-03    0.123E-03
DAV:  26    -0.261229163694E+04   -0.18039E-05   -0.72513E-07  3750   0.719E-03
   1 F= -.26122916E+04 E0= -.26122916E+04  d E =-.142649E-23  mag=    20.0000
```

```
spin component  1
  0.9397 -0.0012 -0.0036  0.0061  0.0035
 -0.0012  0.9402 -0.0048 -0.0039  0.0026
 -0.0036 -0.0048  0.9328 -0.0004 -0.0027
  0.0061 -0.0039 -0.0004  0.9335  0.0013
  0.0035  0.0026 -0.0027  0.0013  0.9312
spin component  2
  0.2078 -0.0110 -0.0409  0.0704  0.0451
 -0.0110  0.2170 -0.0576 -0.0437  0.0322
 -0.0409 -0.0576  0.1377 -0.0054 -0.0319
  0.0704 -0.0437 -0.0054  0.1408  0.0110
  0.0451  0.0322 -0.0319  0.0110  0.1096
```

```
 total charge
# of ion       s       p       d       f       tot
    1        2.132   6.317   5.469   0.007  13.925
   94        2.132   6.317   5.469   0.007  13.925
   95        2.132   6.317   5.469   0.007  13.925
   96        2.132   6.317   5.469   0.007  13.925

 magnetization (x)
# of ion       s       p       d       f       tot
    1        0.017   0.010   3.856  -0.000   3.883
   94        0.017   0.010   3.856  -0.000   3.883
   95        0.017   0.010   3.856  -0.000   3.883
   96        0.017   0.010   3.856  -0.000   3.883
```

The two traces add to 4.6774 + 0.8129 = 5.4903 d electrons. The table of charges is a slightly different projection, and has 5.469. A run with the density held has this input, and a self-consistent one ICHARG = 1 in place of 11:

```
ENCUT = 500
LASPH = True
LMAXMIX = 6
EDIFF = 1.9200000000000003e-06
ISMEAR = 0
SIGMA = 0.03
ISPIN = 2
METAGGA = R2SCAN
LDAU = True
LDAUTYPE = 3
LDAUL = 2 -1 -1 -1 -1 2
LDAUU = 0.2 0.0 0.0 0.0 0.0 0.0
LDAUJ = 0.2 0.0 0.0 0.0 0.0 0.0
ISTART = 1
ICHARG = 11
```

With the density held, and LDAUU = 0 and LDAUJ = 0, which should give back the ground state:

```
DAV:   5    -0.261229163963E+04   -0.55879E-07   -0.55603E-07  3660   0.451E-03
DAV:   6    -0.261229163967E+04   -0.43015E-07   -0.42525E-07  3660   0.635E-03
   1 F= -.26122916E+04 E0= -.26122916E+04  d E =-.151817E-19  mag=    20.0000

 total charge
# of ion       s       p       d       f       tot
    1        2.132   6.317   5.469   0.007  13.925
   94        2.132   6.317   5.469   0.007  13.925
   95        2.132   6.317   5.469   0.007  13.925
   96        2.132   6.317   5.469   0.007  13.925

 magnetization (x)
# of ion       s       p       d       f       tot
    1        0.017   0.010   3.856  -0.000   3.883
   94        0.017   0.010   3.856  -0.000   3.883
   95        0.017   0.010   3.856  -0.000   3.883
   96        0.017   0.010   3.856  -0.000   3.883
```

With the density held, and LDAUU = 0.2 and LDAUJ = 0.2:

```
DAV:   5    -0.261339752426E+04   -0.23267E-06   -0.23267E-06  3750   0.990E-03
DAV:   6    -0.261339752442E+04   -0.15763E-06   -0.15744E-06  3660   0.902E-03
   1 F= -.26133975E+04 E0= -.26133975E+04  d E =-.133872E-19  mag=    20.0000

 total charge
# of ion       s       p       d       f       tot
    1        2.132   6.317   5.549   0.007  14.005
   94        2.132   6.317   5.469   0.007  13.925
   95        2.132   6.317   5.469   0.007  13.925
   96        2.132   6.317   5.469   0.007  13.925

 magnetization (x)
# of ion       s       p       d       f       tot
    1        0.017   0.010   3.786  -0.000   3.813
   94        0.017   0.010   3.856  -0.000   3.883
   95        0.017   0.010   3.856  -0.000   3.883
   96        0.017   0.010   3.856  -0.000   3.883
```

With the density held, and LDAUU = -0.2 and LDAUJ = -0.2:

```
DAV:   5    -0.261120079517E+04   -0.24382E-06   -0.24374E-06  3750   0.102E-02
DAV:   6    -0.261120079534E+04   -0.16623E-06   -0.16542E-06  3660   0.922E-03
   1 F= -.26112008E+04 E0= -.26112008E+04  d E =-.175767E-19  mag=    20.0000

 total charge
# of ion       s       p       d       f       tot
    1        2.132   6.317   5.399   0.007  13.855
   94        2.132   6.317   5.469   0.007  13.925
   95        2.132   6.317   5.469   0.007  13.926
   96        2.132   6.317   5.469   0.007  13.925

 magnetization (x)
# of ion       s       p       d       f       tot
    1        0.017   0.010   3.916  -0.000   3.943
   94        0.017   0.010   3.856  -0.000   3.883
   95        0.017   0.010   3.855  -0.000   3.882
   96        0.017   0.010   3.856  -0.000   3.883
```

Self-consistent, with LDAUU = 0.2 and LDAUJ = 0.2:

```
DAV:   9    -0.261339153364E+04    0.19205E-05   -0.90409E-07  3870   0.720E-03    0.172E-03
DAV:  10    -0.261339153305E+04    0.59073E-06   -0.60160E-07  3660   0.539E-03
   1 F= -.26133915E+04 E0= -.26133915E+04  d E =-.741659E-18  mag=    20.0000

spin component  1
  0.9397 -0.0012 -0.0036  0.0061  0.0035
 -0.0012  0.9402 -0.0048 -0.0039  0.0026
 -0.0036 -0.0048  0.9328 -0.0004 -0.0027
  0.0061 -0.0039 -0.0004  0.9335  0.0013
  0.0035  0.0026 -0.0027  0.0013  0.9312
spin component  2
  0.2117 -0.0111 -0.0413  0.0712  0.0458
 -0.0111  0.2210 -0.0583 -0.0442  0.0327
 -0.0413 -0.0583  0.1411 -0.0055 -0.0322
  0.0712 -0.0442 -0.0055  0.1440  0.0110
  0.0458  0.0327 -0.0322  0.0110  0.1122
```

The traces are 4.6774 + 0.8300 = 5.5074.

Self-consistent, with LDAUU = -0.2 and LDAUJ = -0.2:

```
DAV:  10    -0.261119517082E+04   -0.23612E-05   -0.66853E-07  3675   0.571E-03    0.134E-03
DAV:  11    -0.261119517114E+04   -0.31955E-06   -0.58213E-07  3660   0.596E-03
   1 F= -.26111952E+04 E0= -.26111952E+04  d E =-.168220E-17  mag=    20.0000

spin component  1
  0.9397 -0.0012 -0.0036  0.0061  0.0036
 -0.0012  0.9402 -0.0049 -0.0039  0.0026
 -0.0036 -0.0049  0.9328 -0.0004 -0.0027
  0.0061 -0.0039 -0.0004  0.9335  0.0013
  0.0036  0.0026 -0.0027  0.0013  0.9311
spin component  2
  0.2039 -0.0109 -0.0405  0.0697  0.0444
 -0.0109  0.2129 -0.0569 -0.0432  0.0316
 -0.0405 -0.0569  0.1344 -0.0053 -0.0315
  0.0697 -0.0432 -0.0053  0.1376  0.0110
  0.0444  0.0316 -0.0315  0.0110  0.1070
```

The traces are 4.6773 + 0.7958 = 5.4731.

With the density held, and LDAUU = 0.2 and LDAUJ = -0.2:

```
DAV:   5    -0.261307172728E+04   -0.23087E-06   -0.23069E-06  3750   0.984E-03
DAV:   6    -0.261307172743E+04   -0.15595E-06   -0.15534E-06  3660   0.905E-03
   1 F= -.26130717E+04 E0= -.26130717E+04  d E =-.175767E-19  mag=    20.0000

 total charge
# of ion       s       p       d       f       tot
    1        2.132   6.317   5.409   0.007  13.865
   94        2.132   6.317   5.469   0.007  13.925
   95        2.132   6.317   5.469   0.007  13.926
   96        2.132   6.317   5.469   0.007  13.925

 magnetization (x)
# of ion       s       p       d       f       tot
    1        0.017   0.010   3.926  -0.000   3.953
   94        0.017   0.010   3.856  -0.000   3.883
   95        0.017   0.010   3.855  -0.000   3.882
   96        0.017   0.010   3.856  -0.000   3.883
```

With the density held, and LDAUU = -0.2 and LDAUJ = 0.2:

```
DAV:   5    -0.261152659216E+04   -0.24568E-06   -0.24571E-06  3750   0.103E-02
DAV:   6    -0.261152659232E+04   -0.16738E-06   -0.16752E-06  3660   0.919E-03
   1 F= -.26115266E+04 E0= -.26115266E+04  d E =-.133873E-19  mag=    20.0000

 total charge
# of ion       s       p       d       f       tot
    1        2.132   6.317   5.539   0.007  13.995
   94        2.132   6.317   5.469   0.007  13.925
   95        2.132   6.317   5.469   0.007  13.925
   96        2.132   6.317   5.469   0.007  13.925

 magnetization (x)
# of ion       s       p       d       f       tot
    1        0.017   0.010   3.776  -0.000   3.803
   94        0.017   0.010   3.856  -0.000   3.883
   95        0.017   0.010   3.856  -0.000   3.883
   96        0.017   0.010   3.856  -0.000   3.883
```

Self-consistent, with LDAUU = 0.2 and LDAUJ = -0.2:

```
DAV:  11    -0.261306795147E+04    0.22403E-05   -0.10406E-06  3765   0.899E-03    0.186E-03
DAV:  12    -0.261306795155E+04   -0.86002E-07   -0.86057E-07  3615   0.689E-03
   1 F= -.26130680E+04 E0= -.26130680E+04  d E =-.400226E-17  mag=    20.0000

spin component  1
  0.9416 -0.0012 -0.0035  0.0060  0.0035
 -0.0012  0.9420 -0.0047 -0.0038  0.0025
 -0.0035 -0.0047  0.9348 -0.0004 -0.0026
  0.0060 -0.0038 -0.0004  0.9355  0.0013
  0.0035  0.0025 -0.0026  0.0013  0.9332
spin component  2
  0.2017 -0.0109 -0.0402  0.0692  0.0440
 -0.0109  0.2106 -0.0565 -0.0429  0.0313
 -0.0402 -0.0565  0.1326 -0.0052 -0.0313
  0.0692 -0.0429 -0.0052  0.1359  0.0110
  0.0440  0.0313 -0.0313  0.0110  0.1055
```

The traces are 4.6871 + 0.7863 = 5.4734.

Self-consistent, with LDAUU = -0.2 and LDAUJ = 0.2:

```
DAV:  10    -0.261152270401E+04   -0.47638E-05   -0.87604E-07  3840   0.861E-03    0.210E-03
DAV:  11    -0.261152270329E+04    0.72244E-06   -0.80318E-07  3690   0.609E-03
   1 F= -.26115227E+04 E0= -.26115227E+04  d E =-.177885E-17  mag=    20.0000

spin component  1
  0.9378 -0.0012 -0.0037  0.0062  0.0036
 -0.0012  0.9383 -0.0050 -0.0040  0.0026
 -0.0037 -0.0050  0.9307 -0.0004 -0.0028
  0.0062 -0.0040 -0.0004  0.9314  0.0014
  0.0036  0.0026 -0.0028  0.0014  0.9290
spin component  2
  0.2140 -0.0111 -0.0415  0.0715  0.0462
 -0.0111  0.2234 -0.0587 -0.0445  0.0330
 -0.0415 -0.0587  0.1431 -0.0055 -0.0324
  0.0715 -0.0445 -0.0055  0.1460  0.0110
  0.0462  0.0330 -0.0324  0.0110  0.1137
```

The traces are 4.6672 + 0.8402 = 5.5074.

For shifts of ±0.2 eV, χ₀ = (5.549 − 5.399) / 0.4 = 0.37500 and χ = (5.5074 − 5.4731) / 0.4 = 0.08575 electrons per eV. So U = 1/χ − 1/χ₀ = 11.66 − 2.67 = 9.00 eV, which the rounding of the printed numbers leaves uncertain by 0.04.

The energy falls by Nα + χα²/2, so the last cycles' energies give the same quantities by another road: χ₀ = (2 × (-2612.2916397) − (-2613.3975244) − (-2611.2007953)) / 0.2² = 0.37601, and χ = (2 × (-2612.2916369) − (-2613.3915330) − (-2611.1951711)) / 0.2² = 0.08576. From these U = 9.00 eV.

For Hund's J the two spins are counted apart. With the density held they are half the sum and half the difference of the charge and the moment.

| Run | Lowering of ↑ (eV) | Of ↓ (eV) | ↑ electrons | ↓ electrons |
| --- | --- | --- | --- | --- |
| bare | 0.2 | 0.2 | 4.6675 | 0.8815 |
| bare | -0.2 | -0.2 | 4.6575 | 0.7415 |
| bare | 0.2 | -0.2 | 4.6675 | 0.7415 |
| bare | -0.2 | 0.2 | 4.6575 | 0.8815 |
| screened | 0.2 | 0.2 | 4.6774 | 0.8300 |
| screened | -0.2 | -0.2 | 4.6773 | 0.7958 |
| screened | 0.2 | -0.2 | 4.6871 | 0.7863 |
| screened | -0.2 | 0.2 | 4.6672 | 0.8402 |

Half the sum of the two kinds of shift's slopes is the answer to ↑ alone, and half their difference that to ↓ alone. With a row for each spin that answers and a column for each that is shifted, χ₀ = [[0.0250, 0.0000], [0.0000, 0.3500]] and χ = [[0.0250, -0.0248], [-0.0246, 0.1101]]. Then f = χ⁻¹ − χ₀⁻¹ = [[11.37, 11.55], [11.49, 8.81]] eV, and J = (f↑↓ + f↓↑ − f↑↑ − f↓↓) / 4 = 0.71 eV. With no numerical error f↑↓ and f↓↑ would be equal. That formula weighs the two spins equally. Under opposite shifts they really change by a = 0.0497 and b = -0.1347 per eV, and with those weights J = −((f↑↑ − f↓↑)a + (f↑↓ − f↓↓)b) / (2(a − b)) = 1.02 eV. The latter is the one quoted, and moving the printed numbers at random by their rounding moves it by 0.113 eV.

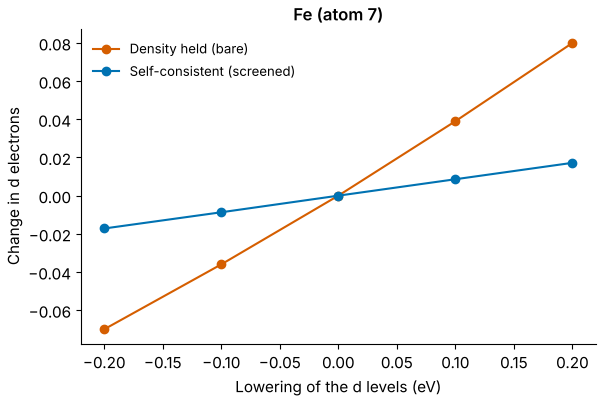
The electrons that one atom's shell gains as its levels are lowered, in the cell of 48 atoms. U is the inverse slope of the screened line less that of the bare one.

#### Results of the linear response

Fe (atom 7) has U = 9.00 eV in the cell of 96 atoms, from the counts. Its errors are 0.04 eV from the printed digits, 0.01 eV from the difference between counts and energies, 0.01 eV from halving the shift (by the energies), 0.03 eV from the change from the smaller cell, or 0.06 eV in quadrature. Its J is 1.02 ± 0.32 eV, with 0.11 from the printed digits, 0.30 from the weighting of the spins, 0.00 from the cell.

### The U that is adopted

All of this crystal's polymorphs share one U for each element, so that their results can be compared. It was fixed on polymorph F1, and is rounded to 0.1 eV. Fe takes the U that matches HSE06's moment, since a d shell's sharing of electrons with its neighbours sets bond lengths and magnetic couplings.

| Element | U (eV) | Fixed by |
| --- | --- | --- |
| Fe | 2.5 | HSE06's moment |

### Wall times of this state's scan and responses

```
VASP, r²SCAN+U at U = 4 eV, begun from free atoms: 48 atoms, 2×1×1 k-mesh, 924 s with any restarts, on 60 CPU cores
VASP, r²SCAN+U at U = 2 eV, begun from another U's orbitals: 48 atoms, 2×1×1 k-mesh, 555 s with any restarts, on 60 CPU cores
VASP, r²SCAN+U at U = 0 eV, begun from another U's orbitals: 48 atoms, 2×1×1 k-mesh, 522 s with any restarts, on 60 CPU cores
VASP, r²SCAN+U at U = 6 eV, begun from another U's orbitals: 48 atoms, 2×1×1 k-mesh, 481 s with any restarts, on 60 CPU cores
VASP, r²SCAN+U at U = 8 eV, begun from another U's orbitals: 48 atoms, 2×1×1 k-mesh, 506 s with any restarts, on 60 CPU cores
VASP, r²SCAN+U at U = 10 eV, begun from another U's orbitals: 48 atoms, 2×1×1 k-mesh, 500 s with any restarts, on 60 CPU cores
VASP, r²SCAN's ground state, from free atoms: 48 atoms, 3×2×1 k-mesh, 1413 s with any restarts, on 60 CPU cores
VASP, r²SCAN, with the density held, after a shift of 0 eV on atom 7: 48 atoms, 3×2×1 k-mesh, 188 s with any restarts, on 60 CPU cores
VASP, r²SCAN, with the density held, after a shift of 0.2 eV on atom 7: 48 atoms, 3×2×1 k-mesh, 212 s with any restarts, on 60 CPU cores
VASP, r²SCAN, with the density held, after a shift of -0.2 eV on atom 7: 48 atoms, 3×2×1 k-mesh, 210 s with any restarts, on 60 CPU cores
VASP, r²SCAN, self-consistent, after a shift of 0.2 eV on atom 7: 48 atoms, 3×2×1 k-mesh, 448 s with any restarts, on 60 CPU cores
VASP, r²SCAN, self-consistent, after a shift of -0.2 eV on atom 7: 48 atoms, 3×2×1 k-mesh, 424 s with any restarts, on 60 CPU cores
VASP, r²SCAN, with the density held, after a shift of 0.1 eV on atom 7: 48 atoms, 3×2×1 k-mesh, 205 s with any restarts, on 60 CPU cores
VASP, r²SCAN, with the density held, after a shift of -0.1 eV on atom 7: 48 atoms, 3×2×1 k-mesh, 206 s with any restarts, on 60 CPU cores
VASP, r²SCAN, self-consistent, after a shift of 0.1 eV on atom 7: 48 atoms, 3×2×1 k-mesh, 375 s with any restarts, on 60 CPU cores
VASP, r²SCAN, self-consistent, after a shift of -0.1 eV on atom 7: 48 atoms, 3×2×1 k-mesh, 376 s with any restarts, on 60 CPU cores
VASP, r²SCAN, with the density held, after opposite shifts of 0.2 eV on atom 7: 48 atoms, 3×2×1 k-mesh, 206 s with any restarts, on 60 CPU cores
VASP, r²SCAN, with the density held, after opposite shifts of -0.2 eV on atom 7: 48 atoms, 3×2×1 k-mesh, 211 s with any restarts, on 60 CPU cores
VASP, r²SCAN, self-consistent, after opposite shifts of 0.2 eV on atom 7: 48 atoms, 3×2×1 k-mesh, 746 s with any restarts, on 60 CPU cores
VASP, r²SCAN, self-consistent, after opposite shifts of -0.2 eV on atom 7: 48 atoms, 3×2×1 k-mesh, 491 s with any restarts, on 60 CPU cores
VASP, HSE06, begun from r²SCAN+U's orbitals: 48 atoms, 2×1×1 k-mesh, 2427 s with any restarts, on fewer than 60 CPU cores
VASP, r²SCAN's ground state, from free atoms: 96 atoms, 1×2×1 k-mesh, 4395 s with any restarts, on 60 CPU cores
VASP, r²SCAN, with the density held, after a shift of 0 eV on atom 7: 96 atoms, 1×2×1 k-mesh, 632 s with any restarts, on 60 CPU cores
VASP, r²SCAN, with the density held, after a shift of 0.2 eV on atom 7: 96 atoms, 1×2×1 k-mesh, 683 s with any restarts, on 60 CPU cores
VASP, r²SCAN, with the density held, after a shift of -0.2 eV on atom 7: 96 atoms, 1×2×1 k-mesh, 606 s with any restarts, on 60 CPU cores
VASP, r²SCAN, self-consistent, after a shift of 0.2 eV on atom 7: 96 atoms, 1×2×1 k-mesh, 1164 s with any restarts, on 60 CPU cores
VASP, r²SCAN, self-consistent, after a shift of -0.2 eV on atom 7: 96 atoms, 1×2×1 k-mesh, 1275 s with any restarts, on 60 CPU cores
VASP, r²SCAN, with the density held, after opposite shifts of 0.2 eV on atom 7: 96 atoms, 1×2×1 k-mesh, 623 s with any restarts, on 60 CPU cores
VASP, r²SCAN, with the density held, after opposite shifts of -0.2 eV on atom 7: 96 atoms, 1×2×1 k-mesh, 621 s with any restarts, on 60 CPU cores
VASP, r²SCAN, self-consistent, after opposite shifts of 0.2 eV on atom 7: 96 atoms, 1×2×1 k-mesh, 1348 s with any restarts, on 60 CPU cores
VASP, r²SCAN, self-consistent, after opposite shifts of -0.2 eV on atom 7: 96 atoms, 1×2×1 k-mesh, 1284 s with any restarts, on 60 CPU cores
```

### Limits

The open shells' moments start parallel. That need not be the lowest spin order, so gaps in another order or on another k-mesh will differ. There is no spin–orbit coupling, and the atoms are held where r²SCAN+rVV10 put them. The runs leave out rVV10. A U belongs to the projectors on which it acts, here those of VASP's Fe_sv_GW, and doesn't carry over to another code or another PAW file. Only the atoms named were shifted. Any other kind of site may answer differently, which the errors leave out. A matched U is a fit to HSE06, and the linear response's is a curvature of r²SCAN's energy, so the two need not agree, and neither's error covers their difference.

## Charges and bonding of ScTl8FeBr12Cl2 in polymorph F1

Values are weighted means over 3 orderings of this polymorph, ordering F1-131 (P1) (50%), ordering F1-833 (P1) (26%) and ordering F1-1 (P21) (21%), which together stand for 98% of its weight at 300 K. Each one's share includes the orderings that it stands for, which have no DFT of their own. Their spin orders differ, so the means and the spread mix the effect of that with the effect of the atoms' order.

Bader's analysis divides space at the surfaces across which the electron density has no gradient, so that each nucleus has a basin. The basins were found in the density of all electrons, rebuilt from the projector-augmented waves, with the weights of Yu and Trinkle in critic2. The smooth valence density was then added up in them, since a grid can't resolve the cusps at the nuclei.

### Ordering F1-131 (P1)

The cell has 48 atoms, and these vectors in Å, which fix the axes x, y and z and all fractional coordinates: a₁ = (7.1217, -0.0119, -0.0117); a₂ = (-0.1961, 13.3249, -0.0104); a₃ = (-0.0344, -0.0238, 15.8050). The density is that of r²SCAN+rVV10 in VASP at 600 eV, on a 3×2×1 mesh of k-points, and is tabulated on a grid of 120×240×270 points. A Hubbard U − J of 2.5 eV on the d shell of Fe is added, as calculated in VASP for this composition, chosen within the range tried to match HSE06's moment, and the structure is kept as it was relaxed, without a U and with the relaxation's own spins. The spins are parallel, as in the relaxation, which need not be the lowest order.

```
       N       E                     dE             d eps       ncg     rms          rms(c)
DAV:   1     0.898142124978E+04    0.89814E+04   -0.22739E+05  5160   0.206E+03
DAV:   2     0.793197780302E+03   -0.81882E+04   -0.79193E+04  6465   0.837E+02
DAV:   3    -0.103844324076E+04   -0.18316E+04   -0.17053E+04  9435   0.530E+02
DAV:   4    -0.140051289802E+04   -0.36207E+03   -0.34975E+03  9600   0.214E+02
DAV:   5    -0.143717304365E+04   -0.36660E+02   -0.36049E+02  9600   0.779E+01
DAV:   6    -0.144071552028E+04   -0.35425E+01   -0.34975E+01  9525   0.225E+01    0.293E+01
DAV:   7    -0.129466101581E+04    0.14605E+03   -0.90689E+01  7650   0.852E+01    0.147E+01
DAV:   8    -0.128885629778E+04    0.58047E+01   -0.21730E+01  9495   0.579E+01    0.114E+01
DAV:   9    -0.128846991671E+04    0.38638E+00   -0.69732E+00  8415   0.764E+00    0.106E+01
DAV:  10    -0.128899377031E+04   -0.52385E+00   -0.52233E+00  8040   0.316E+01    0.813E+00
DAV:  11    -0.128838556029E+04    0.60821E+00   -0.19140E+00  7935   0.166E+01    0.349E+00
DAV:  12    -0.128843755419E+04   -0.51994E-01   -0.10982E+00  9375   0.119E+01    0.287E+00
DAV:  13    -0.128844237127E+04   -0.48171E-02   -0.22604E-01  8940   0.579E+00    0.163E+00
DAV:  14    -0.128845998817E+04   -0.17617E-01   -0.54973E-02  9300   0.318E+00    0.873E-01
DAV:  15    -0.128845591921E+04    0.40690E-02   -0.29153E-02  7860   0.257E+00    0.713E-01
DAV:  16    -0.128845730670E+04   -0.13875E-02   -0.12212E-02  9090   0.107E+00    0.156E-01
DAV:  17    -0.128845779065E+04   -0.48395E-03   -0.36332E-03  8940   0.288E-01    0.106E-01
DAV:  18    -0.128845773472E+04    0.55923E-04   -0.34955E-04  8100   0.137E-01    0.103E-01
DAV:  19    -0.128845771048E+04    0.24239E-04   -0.50488E-04  7215   0.132E-01    0.645E-02
DAV:  20    -0.128845773631E+04   -0.25822E-04   -0.25698E-04  7755   0.187E-01    0.206E-02
DAV:  21    -0.128845776065E+04   -0.24343E-04   -0.51831E-05  4770   0.542E-02    0.237E-02
DAV:  22    -0.128845774701E+04    0.13643E-04   -0.14413E-05  3930   0.601E-02
   1 F= -.12884577E+04 E0= -.12884577E+04  d E =-.123794E-22  mag=    10.0000
```

This is critic2's table, with the atoms in order of atomic number. Volumes are in bohr³, each of 0.14818 Å³. The last column has the valence electrons in each basin, and the columns cp, ncp and mult, which label the sites, aren't used. Nor are Pop and Lap, the sums of the whole density and its Laplacian, which the cusps spoil.

```
* Integrated atomic properties
# Integrable properties 1 to 4
# Id   cp   ncp   Name  Z   mult     Volume            Pop             Lap          electrons
  1    1    1      Cl   17  --   1.92159953E+02  1.73649189E+01 -7.34999191E-03  7.72358876E+00
  2    2    2      Cl   17  --   2.15865994E+02  1.74420315E+01 -2.98477071E-01  7.72349420E+00
  3    3    3      Cl   17  --   1.95094793E+02  1.74772234E+01  1.13685206E-01  7.72745303E+00
  4    4    4      Cl   17  --   2.14854307E+02  1.86881233E+01  3.11815925E-01  7.72009105E+00
  5    5    5      Sc   21  --   7.09411649E+01  1.98850434E+01  2.66958395E-02  9.09897559E+00
  6    6    6      Sc   21  --   6.76278494E+01  2.06358893E+01  4.73769775E-02  9.03025924E+00
  7    7    7      Fe   26  --   6.99568032E+01  2.34229452E+01 -1.50732211E-01  1.44921512E+01
  8    8    8      Fe   26  --   6.98690292E+01  2.45646354E+01 -2.68230731E-02  1.44915158E+01
  9    9    9      Br   35  --   2.18613273E+02  3.49621977E+01  8.98019881E-03  7.66768177E+00
  10   10   10     Br   35  --   2.10143626E+02  4.78085168E+01 -4.67428362E-01  7.59869773E+00
  11   11   11     Br   35  --   2.17802108E+02  3.43217792E+01  8.72921117E-02  7.66689792E+00
  12   12   12     Br   35  --   2.13709189E+02  3.56449759E+01  2.13632098E+00  7.60423252E+00
  13   13   13     Br   35  --   2.42071537E+02  3.46596261E+01 -1.14864381E-01  7.61710445E+00
  14   14   14     Br   35  --   2.47010452E+02  3.43973774E+01 -2.89173360E+00  7.67421068E+00
  15   15   15     Br   35  --   2.45702217E+02  3.58162433E+01  1.32743219E-01  7.68012585E+00
  16   16   16     Br   35  --   2.41185728E+02  3.46117798E+01 -2.64696613E-01  7.61918043E+00
  17   17   17     Br   35  --   2.47618474E+02  3.43882515E+01 -3.07900217E-01  7.68317011E+00
  18   18   18     Br   35  --   2.38450431E+02  3.50476354E+01  1.17913591E-02  7.61762786E+00
  19   19   19     Br   35  --   2.39668667E+02  3.46785871E+01 -3.59841796E-02  7.62076143E+00
  20   20   20     Br   35  --   2.46285704E+02  3.51035944E+01  8.00867490E-01  7.67778982E+00
  21   21   21     Br   35  --   2.49209963E+02  3.42230757E+01 -1.60780413E-01  7.67154614E+00
  22   22   22     Br   35  --   2.11188414E+02  3.44624208E+01 -2.44894683E-02  7.60376054E+00
  23   23   23     Br   35  --   2.39109305E+02  3.40587617E+01 -1.60716512E-01  7.59598820E+00
  24   24   24     Br   35  --   2.37427025E+02  4.33076446E+01  2.75157728E-01  7.59988092E+00
  25   25   25     Br   35  --   2.11340521E+02  3.55389930E+01 -1.10413110E-02  7.60484813E+00
  26   26   26     Br   35  --   2.50215983E+02  3.55452548E+01  1.28578270E-01  7.66460306E+00
  27   27   27     Br   35  --   2.38878085E+02  3.47318126E+01  3.44689297E-02  7.60048017E+00
  28   28   28     Br   35  --   2.38878789E+02  3.62431411E+01 -2.58153927E-01  7.59750440E+00
  29   29   29     Br   35  --   2.42149559E+02  3.46603221E+01 -3.54785225E-01  7.64413174E+00
  30   30   30     Br   35  --   2.65949419E+02  3.49996093E+01 -1.03409477E-01  7.66594576E+00
  31   31   31     Br   35  --   2.42695541E+02  3.44576238E+01 -1.03725240E+00  7.64852296E+00
  32   32   32     Br   35  --   2.64885148E+02  3.42784843E+01  5.20932863E-01  7.66885127E+00
  33   33   33     Tl   81  --   2.00478724E+02  7.83091547E+01  2.78453284E-01  1.42993347E+01
  34   34   34     Tl   81  --   2.01718779E+02  1.22430016E+02  2.62806500E+00  1.42848606E+01
  35   35   35     Tl   81  --   1.99403229E+02  7.73514604E+01  3.86951710E-01  1.43088900E+01
  36   36   36     Tl   81  --   1.98487317E+02  7.66344504E+01  3.97559311E-01  1.43081890E+01
  37   37   37     Tl   81  --   2.01739322E+02  7.91881132E+01  5.01313554E-01  1.43077745E+01
  38   38   38     Tl   81  --   1.99535409E+02  7.68894405E+01  2.59965804E-01  1.43083479E+01
  39   39   39     Tl   81  --   1.99998810E+02  7.47125717E+01 -3.61906807E-02  1.42979188E+01
  40   40   40     Tl   81  --   2.02174644E+02  7.76555043E+01 -4.85811398E-01  1.42806544E+01
  41   41   41     Tl   81  --   2.04883012E+02  7.67867521E+01 -5.15281899E-01  1.42831694E+01
  42   42   42     Tl   81  --   2.31864945E+02  8.33154395E+01 -1.74577320E-01  1.42736952E+01
  43   43   43     Tl   81  --   2.08922694E+02  7.92315848E+01 -6.92611615E-02  1.42659339E+01
  44   44   44     Tl   81  --   2.26853238E+02  7.55922864E+01 -4.27539175E-02  1.42976220E+01
  45   45   45     Tl   81  --   2.13382309E+02  7.88827213E+01 -1.19197578E-01  1.42863387E+01
  46   46   46     Tl   81  --   2.11929694E+02  8.06081023E+01 -7.61361774E-01  1.42957037E+01
  47   47   47     Tl   81  --   2.11152933E+02  7.84963963E+01 -9.74798367E-02  1.43118771E+01
  48   48   48     Tl   81  --   2.12000483E+02  7.76478533E+01 -1.10481755E-01  1.42886180E+01
------------------------------------------------------------------------------------------------
  Sum                            1.01210846E+04  2.31116037E+03 -2.11775042E-11  4.90000001E+02
```

critic2 took 22.6 s, reading the grids included, with 16 threads (Intel(R) Xeon(R) Processor).

The basins hold 490.000 of the cell's 490 valence electrons, and fill 1499.79 of its 1499.79 Å³. An atom's charge is the valence count that the calculation gives it, less the electrons N in its basin. Its radius is that of a sphere of the basin's volume.

The moments are sums of VASP's spin density in soft-edged spheres round the atoms, as large as can be without overlapping (radii Br 1.15 Å, Fe 1.15 Å). They miss the spin between the spheres, so they can lie below VASP's projected moments.

| Site | Atoms | Fractional position | Valence | N | Charge (e) | Volume (Å³) | Radius (Å) | Moment in a sphere (μB) |
| --- | --- | --- | --- | --- | --- | --- | --- | --- |
| Sc1 | 1 | 0.193 0.745 0.030 | 11 | 9.099 | +1.901 | 10.51 | 1.36 | 0.00 |
| Sc2 | 1 | 0.183 0.746 0.486 | 11 | 9.030 | +1.970 | 10.02 | 1.34 | 0.00 |
| Tl1 | 1 | 0.316 0.405 0.458 | 15 | 14.299 | +0.701 | 29.71 | 1.92 | 0.00 |
| Tl2 | 1 | 0.734 0.955 0.452 | 15 | 14.285 | +0.715 | 29.89 | 1.93 | 0.00 |
| Tl3 | 1 | 0.738 0.958 0.067 | 15 | 14.309 | +0.691 | 29.55 | 1.92 | 0.00 |
| Tl4 | 1 | 0.308 0.398 0.057 | 15 | 14.308 | +0.692 | 29.41 | 1.91 | 0.00 |
| Tl5 | 1 | 0.693 0.598 0.956 | 15 | 14.308 | +0.692 | 29.89 | 1.93 | 0.00 |
| Tl6 | 1 | 0.262 0.045 0.945 | 15 | 14.308 | +0.692 | 29.57 | 1.92 | 0.00 |
| Tl7 | 1 | 0.254 0.043 0.566 | 15 | 14.298 | +0.702 | 29.64 | 1.92 | 0.00 |
| Tl8 | 1 | 0.681 0.604 0.554 | 15 | 14.281 | +0.719 | 29.96 | 1.93 | 0.00 |
| Tl9 | 1 | 0.283 0.107 0.257 | 15 | 14.283 | +0.717 | 30.36 | 1.94 | +0.01 |
| Tl10 | 1 | 0.043 0.549 0.262 | 15 | 14.274 | +0.726 | 34.36 | 2.02 | +0.01 |
| Tl11 | 1 | 0.727 0.896 0.749 | 15 | 14.266 | +0.734 | 30.96 | 1.95 | +0.01 |
| Tl12 | 1 | 0.954 0.452 0.756 | 15 | 14.298 | +0.702 | 33.62 | 2.00 | +0.01 |
| Tl13 | 1 | 0.559 0.792 0.265 | 15 | 14.286 | +0.714 | 31.62 | 1.96 | 0.00 |
| Tl14 | 1 | 0.766 0.264 0.256 | 15 | 14.296 | +0.704 | 31.40 | 1.96 | 0.00 |
| Tl15 | 1 | 0.448 0.202 0.755 | 15 | 14.312 | +0.688 | 31.29 | 1.95 | +0.01 |
| Tl16 | 1 | 0.239 0.736 0.756 | 15 | 14.289 | +0.711 | 31.42 | 1.96 | 0.00 |
| Fe1 | 1 | 0.813 0.256 0.527 | 16 | 14.492 | +1.508 | 10.37 | 1.35 | +4.06 |
| Fe2 | 1 | 0.811 0.254 0.984 | 16 | 14.492 | +1.508 | 10.35 | 1.35 | +4.06 |
| Br1 | 1 | 0.480 0.808 0.938 | 7 | 7.668 | -0.668 | 32.40 | 1.98 | 0.00 |
| Br2 | 1 | 0.009 0.158 0.423 | 7 | 7.599 | -0.599 | 31.14 | 1.95 | +0.10 |
| Br3 | 1 | 0.985 0.843 0.921 | 7 | 7.667 | -0.667 | 32.27 | 1.98 | 0.00 |
| Br4 | 1 | 0.527 0.195 0.443 | 7 | 7.604 | -0.604 | 31.67 | 1.96 | +0.09 |
| Br5 | 1 | 0.848 0.411 0.430 | 7 | 7.617 | -0.617 | 35.87 | 2.05 | +0.09 |
| Br6 | 1 | 0.248 0.905 0.387 | 7 | 7.674 | -0.674 | 36.60 | 2.06 | 0.00 |
| Br7 | 1 | 0.267 0.904 0.127 | 7 | 7.680 | -0.680 | 36.41 | 2.06 | 0.00 |
| Br8 | 1 | 0.847 0.409 0.083 | 7 | 7.619 | -0.619 | 35.74 | 2.04 | +0.09 |
| Br9 | 1 | 0.158 0.585 0.928 | 7 | 7.683 | -0.683 | 36.69 | 2.06 | 0.00 |
| Br10 | 1 | 0.743 0.098 0.889 | 7 | 7.618 | -0.618 | 35.33 | 2.04 | +0.09 |
| Br11 | 1 | 0.752 0.099 0.624 | 7 | 7.621 | -0.621 | 35.52 | 2.04 | +0.08 |
| Br12 | 1 | 0.149 0.586 0.588 | 7 | 7.678 | -0.678 | 36.50 | 2.06 | 0.00 |
| Br13 | 1 | 0.887 0.714 0.121 | 7 | 7.671 | -0.671 | 36.93 | 2.07 | 0.00 |
| Br14 | 1 | 0.532 0.193 0.072 | 7 | 7.604 | -0.604 | 31.29 | 1.95 | +0.09 |
| Br15 | 1 | 0.621 0.364 0.887 | 7 | 7.596 | -0.596 | 35.43 | 2.04 | +0.09 |
| Br16 | 1 | 0.108 0.288 0.614 | 7 | 7.600 | -0.600 | 35.18 | 2.03 | +0.10 |
| Br17 | 1 | 0.014 0.159 0.090 | 7 | 7.605 | -0.605 | 31.32 | 1.96 | +0.09 |
| Br18 | 1 | 0.383 0.628 0.134 | 7 | 7.665 | -0.665 | 37.08 | 2.07 | 0.00 |
| Br19 | 1 | 0.102 0.285 0.896 | 7 | 7.601 | -0.601 | 35.40 | 2.04 | +0.10 |
| Br20 | 1 | 0.627 0.367 0.627 | 7 | 7.598 | -0.598 | 35.40 | 2.04 | +0.09 |
| Br21 | 1 | 0.289 0.974 0.754 | 7 | 7.644 | -0.644 | 35.88 | 2.05 | +0.01 |
| Br22 | 1 | 0.692 0.650 0.754 | 7 | 7.666 | -0.666 | 39.41 | 2.11 | +0.01 |
| Br23 | 1 | 0.712 0.022 0.259 | 7 | 7.649 | -0.649 | 35.96 | 2.05 | +0.01 |
| Br24 | 1 | 0.303 0.353 0.258 | 7 | 7.669 | -0.669 | 39.25 | 2.11 | 0.00 |
| Cl1 | 1 | 0.987 0.841 0.587 | 7 | 7.724 | -0.724 | 28.48 | 1.89 | 0.00 |
| Cl2 | 1 | 0.894 0.711 0.402 | 7 | 7.723 | -0.723 | 31.99 | 1.97 | 0.00 |
| Cl3 | 1 | 0.461 0.806 0.570 | 7 | 7.728 | -0.728 | 28.91 | 1.90 | 0.00 |
| Cl4 | 1 | 0.366 0.638 0.389 | 7 | 7.720 | -0.720 | 31.84 | 1.97 | 0.00 |

For an error bar the charges were found again in r²SCAN+U with lighter settings: 500 eV, a 2×1×1 mesh, a grid of 100×192×240 points and no rVV10.

```
* Integrated atomic properties
# Integrable properties 1 to 4
# Id   cp   ncp   Name  Z   mult     Volume            Pop             Lap          electrons
  1    1    1      Cl   17  --   1.92065451E+02  1.73658305E+01  8.92862024E-02  7.72414989E+00
  2    2    2      Cl   17  --   2.15695377E+02  1.70929264E+01 -1.35802072E-01  7.72446391E+00
  3    3    3      Cl   17  --   1.94890556E+02  1.77821234E+01 -2.81482153E-01  7.72742433E+00
  4    4    4      Cl   17  --   2.14825515E+02  1.70462745E+01 -1.06974353E-01  7.72148850E+00
  5    5    5      Sc   21  --   7.11179007E+01  1.93066149E+01  4.13813420E-02  9.09738453E+00
  6    6    6      Sc   21  --   6.77247842E+01  1.82097168E+01 -7.13835478E-02  9.02848721E+00
  7    7    7      Fe   26  --   6.97272129E+01  2.34577826E+01  9.90548551E-02  1.44825930E+01
  8    8    8      Fe   26  --   6.96613411E+01  2.54212343E+01  6.00886821E-02  1.44822643E+01
  9    9    9      Br   35  --   2.18467523E+02  4.30784753E+01  1.81741014E+00  7.66802019E+00
  10   10   10     Br   35  --   2.10225299E+02  3.41103148E+01  2.45491425E-02  7.60220869E+00
  11   11   11     Br   35  --   2.17761276E+02  3.45774196E+01 -1.61818727E+00  7.66776342E+00
  12   12   12     Br   35  --   2.13666702E+02  3.40045855E+01 -3.42665110E-01  7.60698947E+00
  13   13   13     Br   35  --   2.41860093E+02  3.57954109E+01  3.51070660E-02  7.62084659E+00
  14   14   14     Br   35  --   2.47037326E+02  3.70402530E+01  7.21140002E-01  7.67558362E+00
  15   15   15     Br   35  --   2.45676155E+02  3.41158726E+01  7.07538829E-01  7.68121771E+00
  16   16   16     Br   35  --   2.40943048E+02  3.42468295E+01  5.76733004E-01  7.62291975E+00
  17   17   17     Br   35  --   2.47253188E+02  3.43088026E+01 -2.07942554E-01  7.68490917E+00
  18   18   18     Br   35  --   2.38506962E+02  3.42533862E+01 -5.60728857E-01  7.62089575E+00
  19   19   19     Br   35  --   2.39805593E+02  3.64988762E+01  4.93815472E-01  7.62482887E+00
  20   20   20     Br   35  --   2.45954330E+02  3.48410537E+01  1.08695154E-01  7.67939919E+00
  21   21   21     Br   35  --   2.49017021E+02  3.68977197E+01 -5.28251613E-01  7.67276624E+00
  22   22   22     Br   35  --   2.11147866E+02  3.66154157E+01 -4.13242710E-01  7.60645130E+00
  23   23   23     Br   35  --   2.39135424E+02  4.05846853E+01  5.23119598E-01  7.59965421E+00
  24   24   24     Br   35  --   2.37325310E+02  3.43706209E+01 -2.26189619E-01  7.60328787E+00
  25   25   25     Br   35  --   2.11407332E+02  3.39824338E+01 -5.22246061E-02  7.60827385E+00
  26   26   26     Br   35  --   2.50061531E+02  3.42564183E+01  2.76121931E-02  7.66605904E+00
  27   27   27     Br   35  --   2.38819077E+02  3.51064241E+01  2.61727845E-01  7.60402164E+00
  28   28   28     Br   35  --   2.38908906E+02  3.40114074E+01 -1.17655524E+00  7.60142431E+00
  29   29   29     Br   35  --   2.42419239E+02  5.91097317E+01  4.30851104E+00  7.64840961E+00
  30   30   30     Br   35  --   2.66177948E+02  3.68170213E+01  1.49893397E+00  7.66952619E+00
  31   31   31     Br   35  --   2.42939289E+02  3.52238672E+01  7.34919572E-01  7.65250500E+00
  32   32   32     Br   35  --   2.65140811E+02  3.48710393E+01  5.51594718E-01  7.67331788E+00
  33   33   33     Tl   81  --   2.00213793E+02  7.59497256E+01 -1.39145968E-01  1.42954154E+01
  34   34   34     Tl   81  --   2.01568497E+02  7.38058739E+01 -3.62620148E-01  1.42814868E+01
  35   35   35     Tl   81  --   1.99241768E+02  8.46104977E+01 -9.32277706E-01  1.43059001E+01
  36   36   36     Tl   81  --   1.98244340E+02  7.58587559E+01 -5.71671520E-01  1.43041951E+01
  37   37   37     Tl   81  --   2.01436586E+02  7.49475953E+01  1.00454762E-01  1.43032148E+01
  38   38   38     Tl   81  --   1.99390079E+02  7.89469400E+01 -2.87491183E-01  1.43055660E+01
  39   39   39     Tl   81  --   1.99887875E+02  7.42192083E+01 -4.08597756E-01  1.42949689E+01
  40   40   40     Tl   81  --   2.01868584E+02  1.01782927E+02 -8.23967755E-01  1.42759664E+01
  41   41   41     Tl   81  --   2.04949784E+02  7.40429439E+01  4.56529007E-02  1.42803304E+01
  42   42   42     Tl   81  --   2.32278659E+02  7.45626457E+01 -3.51752060E-02  1.42713726E+01
  43   43   43     Tl   81  --   2.08970017E+02  8.30074905E+01  8.65536159E-02  1.42634195E+01
  44   44   44     Tl   81  --   2.27372684E+02  7.37581847E+01  9.68951431E-04  1.42960277E+01
  45   45   45     Tl   81  --   2.13746345E+02  8.18439579E+01 -8.72787820E-02  1.42829437E+01
  46   46   46     Tl   81  --   2.12492907E+02  7.30922833E+01  1.30564015E-01  1.42943576E+01
  47   47   47     Tl   81  --   2.11574365E+02  8.54329550E+01 -8.35352678E-01  1.43092399E+01
  48   48   48     Tl   81  --   2.12482929E+02  7.99573495E+01 -2.84020467E+00  1.42860587E+01
------------------------------------------------------------------------------------------------
  Sum                            1.01210846E+04  2.30021990E+03  1.59623426E-11  4.89999999E+02
```

critic2 took 14.1 s, reading the grids included, with 16 threads (Intel(R) Xeon(R) Processor).

Then they were found with those settings in the hybrid HSE06, with no U.

```
       N       E                     dE             d eps       ncg     rms          rms(c)
DAV:   1    -0.202434578133E+03   -0.20243E+03   -0.94705E+00  3240   0.135E+01    0.210E+00
DAV:   2    -0.202511869190E+03   -0.77291E-01   -0.55548E-01  4050   0.398E+00    0.190E+00
DAV:   3    -0.202501771436E+03    0.10098E-01   -0.40627E-02  3330   0.117E+00    0.147E+00
DAV:   4    -0.202496138402E+03    0.56330E-02   -0.14044E-02  2940   0.555E-01    0.111E+00
DAV:   5    -0.202494211907E+03    0.19265E-02   -0.42844E-03  2010   0.348E-01    0.842E-01
DAV:   6    -0.202493348586E+03    0.86332E-03   -0.21286E-03  1620   0.293E-01    0.633E-01
DAV:   7    -0.202492892525E+03    0.45606E-03   -0.15272E-03  1500   0.271E-01    0.474E-01
DAV:   8    -0.202492692993E+03    0.19953E-03   -0.14214E-03  1560   0.274E-01    0.356E-01
DAV:   9    -0.202492611082E+03    0.81911E-04   -0.10619E-03  1500   0.250E-01    0.267E-01
DAV:  10    -0.202492577919E+03    0.33163E-04   -0.67112E-04  1440   0.227E-01    0.200E-01
DAV:  11    -0.202492575139E+03    0.27800E-05   -0.56190E-04  1440   0.216E-01    0.150E-01
DAV:  12    -0.202492588328E+03   -0.13189E-04   -0.47192E-04  1440   0.200E-01    0.112E-01
DAV:  13    -0.202492608634E+03   -0.20306E-04   -0.39261E-04  1440   0.187E-01    0.837E-02
DAV:  14    -0.202492630549E+03   -0.21914E-04   -0.32761E-04  1440   0.172E-01
   1 F= -.20249263E+03 E0= -.20249263E+03  d E =-.557131E-22  mag=    10.0000
```

```
* Integrated atomic properties
# Integrable properties 1 to 4
# Id   cp   ncp   Name  Z   mult     Volume            Pop             Lap          electrons
  1    1    1      Cl   17  --   1.92464304E+02  1.73832943E+01  7.03415237E-02  7.74234614E+00
  2    2    2      Cl   17  --   2.16104559E+02  1.71106569E+01 -1.57319825E-01  7.74338658E+00
  3    3    3      Cl   17  --   1.95294720E+02  1.77994673E+01 -3.00154829E-01  7.74567030E+00
  4    4    4      Cl   17  --   2.15308233E+02  1.70639742E+01 -9.03231567E-02  7.73988497E+00
  5    5    5      Sc   21  --   7.05762490E+01  1.92588089E+01  4.05113098E-02  9.05031169E+00
  6    6    6      Sc   21  --   6.72252842E+01  1.81623290E+01 -6.64233916E-02  8.98211839E+00
  7    7    7      Fe   26  --   7.05638585E+01  2.34736651E+01  1.03720905E-01  1.45000054E+01
  8    8    8      Fe   26  --   7.04988260E+01  2.54374216E+01  7.61954689E-02  1.44999268E+01
  9    9    9      Br   35  --   2.18988060E+02  4.30955766E+01  1.80347335E+00  7.68576996E+00
  10   10   10     Br   35  --   2.10451802E+02  3.41175782E+01  2.54496569E-02  7.60774065E+00
  11   11   11     Br   35  --   2.18303012E+02  3.45949660E+01 -1.63517588E+00  7.68584485E+00
  12   12   12     Br   35  --   2.13860346E+02  3.40115286E+01 -3.61439427E-01  7.61204946E+00
  13   13   13     Br   35  --   2.42169749E+02  3.58032764E+01 -4.77217476E-02  7.62693469E+00
  14   14   14     Br   35  --   2.47762707E+02  3.70578319E+01  6.47838918E-01  7.69410597E+00
  15   15   15     Br   35  --   2.46286006E+02  3.41332302E+01  6.63922491E-01  7.69942168E+00
  16   16   16     Br   35  --   2.41203681E+02  3.42545220E+01  6.27569399E-01  7.62881990E+00
  17   17   17     Br   35  --   2.47875376E+02  3.43268634E+01 -2.23763014E-01  7.70316914E+00
  18   18   18     Br   35  --   2.38819659E+02  3.42613230E+01 -5.89879979E-01  7.62697522E+00
  19   19   19     Br   35  --   2.40206909E+02  3.65076905E+01  4.96225477E-01  7.63182933E+00
  20   20   20     Br   35  --   2.46636904E+02  3.48591812E+01  6.94053012E-02  7.69788557E+00
  21   21   21     Br   35  --   2.49605971E+02  3.69150935E+01 -4.88225541E-01  7.69125867E+00
  22   22   22     Br   35  --   2.11354902E+02  3.66225873E+01 -3.44663525E-01  7.61176422E+00
  23   23   23     Br   35  --   2.39409244E+02  4.05923748E+01  4.84884393E-01  7.60490554E+00
  24   24   24     Br   35  --   2.37497175E+02  3.43777984E+01 -2.13487833E-01  7.60801963E+00
  25   25   25     Br   35  --   2.11655545E+02  3.39901331E+01 -5.32368226E-02  7.61427667E+00
  26   26   26     Br   35  --   2.50672916E+02  3.42735643E+01  1.98932561E-02  7.68375019E+00
  27   27   27     Br   35  --   2.39022664E+02  3.51136440E+01  2.58412979E-01  7.60883371E+00
  28   28   28     Br   35  --   2.39189966E+02  3.40193909E+01 -1.16139424E+00  7.60702931E+00
  29   29   29     Br   35  --   2.43287461E+02  5.91271102E+01  4.09428076E+00  7.66568640E+00
  30   30   30     Br   35  --   2.67119052E+02  3.68350094E+01  1.41438236E+00  7.68807618E+00
  31   31   31     Br   35  --   2.43756098E+02  3.52411046E+01  6.72197007E-01  7.66967991E+00
  32   32   32     Br   35  --   2.65996347E+02  3.48893239E+01  5.13166509E-01  7.69002497E+00
  33   33   33     Tl   81  --   1.99307288E+02  7.59307340E+01 -7.03047377E-02  1.42762262E+01
  34   34   34     Tl   81  --   2.00714933E+02  7.37851785E+01 -2.97992798E-01  1.42621637E+01
  35   35   35     Tl   81  --   1.98346284E+02  8.45907247E+01 -9.49372212E-01  1.42873636E+01
  36   36   36     Tl   81  --   1.97344212E+02  7.58401448E+01 -5.74325411E-01  1.42853723E+01
  37   37   37     Tl   81  --   2.00517163E+02  7.49283620E+01  1.73644165E-01  1.42854171E+01
  38   38   38     Tl   81  --   1.98500847E+02  7.89274468E+01 -1.91459033E-01  1.42865317E+01
  39   39   39     Tl   81  --   1.99032733E+02  7.41994953E+01 -2.61860375E-01  1.42757164E+01
  40   40   40     Tl   81  --   2.00989156E+02  1.01762801E+02 -6.74222716E-01  1.42576362E+01
  41   41   41     Tl   81  --   2.04140536E+02  7.40245401E+01  6.31864850E-02  1.42621299E+01
  42   42   42     Tl   81  --   2.31633993E+02  7.45436529E+01 -5.06315624E-02  1.42535555E+01
  43   43   43     Tl   81  --   2.08204843E+02  8.29878246E+01  3.49233232E-02  1.42451817E+01
  44   44   44     Tl   81  --   2.26628615E+02  7.37390503E+01  8.52272319E-03  1.42767909E+01
  45   45   45     Tl   81  --   2.12858079E+02  8.18245228E+01 -7.02153076E-02  1.42659454E+01
  46   46   46     Tl   81  --   2.11519011E+02  7.30726076E+01  1.57711772E-01  1.42741055E+01
  47   47   47     Tl   81  --   2.10616130E+02  8.54151768E+01 -7.37239011E-01  1.42905841E+01
  48   48   48     Tl   81  --   2.11563193E+02  7.99368839E+01 -2.90902715E+00  1.42677768E+01
------------------------------------------------------------------------------------------------
  Sum                            1.01210846E+04  2.30021947E+03 -3.62865293E-12  4.89999999E+02
```

The error bar is the root of the sum of the squares of the two changes in each element's mean. It covers the settings and the choice between these two functionals, and not the choice of how to divide space.

| Element | First run (e) | Lighter settings (e) | HSE06 (e) | ± |
| --- | --- | --- | --- | --- |
| Sc | +1.935 | +1.937 | +1.984 | 0.047 |
| Tl | +0.706 | +0.709 | +0.728 | 0.019 |
| Fe | +1.508 | +1.518 | +1.500 | 0.020 |
| Br | -0.637 | -0.640 | -0.652 | 0.012 |
| Cl | -0.724 | -0.724 | -0.743 | 0.018 |

Hirshfeld's rule divides space otherwise. It shares the density at each point among the atoms in proportion to their free, neutral densities, and usually gives smaller charges. Here it was applied to the smooth valence density of the first run.

```
* Integrated atomic properties
# Integrable properties 1 to 4
# Id   cp   ncp   Name  Z   mult     Volume            Pop             Lap          electrons
  1    1    1      Cl   17  --   1.51708733E+02  1.68461999E+01 -1.14396277E+00  7.20853345E+00
  2    2    2      Cl   17  --   1.64806553E+02  1.69290654E+01 -1.12913620E+00  7.21416395E+00
  3    3    3      Cl   17  --   1.52709135E+02  1.69551436E+01 -1.15774748E+00  7.20899891E+00
  4    4    4      Cl   17  --   1.63759698E+02  1.81671095E+01 -1.15334666E+00  7.20263778E+00
  5    5    5      Sc   21  --   1.79134115E+02  2.15283162E+01  2.99341603E+00  1.06886233E+01
  6    6    6      Sc   21  --   1.78673492E+02  2.23187852E+01  3.25057197E+00  1.06804423E+01
  7    7    7      Fe   26  --   1.32516802E+02  2.46292421E+01  1.66297864E+00  1.56554466E+01
  8    8    8      Fe   26  --   1.32226801E+02  2.57715684E+01  1.62945618E+00  1.56552967E+01
  9    9    9      Br   35  --   1.80867759E+02  3.44628740E+01 -9.80565923E-01  7.18047763E+00
  10   10   10     Br   35  --   1.79240318E+02  4.73703260E+01 -8.13318001E-01  7.17139801E+00
  11   11   11     Br   35  --   1.81242973E+02  3.38263652E+01 -9.69465758E-01  7.18363484E+00
  12   12   12     Br   35  --   1.80953660E+02  3.52030468E+01 -8.02285796E-01  7.17294640E+00
  13   13   13     Br   35  --   1.98113220E+02  3.42136246E+01 -8.19529439E-01  7.18097034E+00
  14   14   14     Br   35  --   1.99336796E+02  3.39004084E+01 -9.71009813E-01  7.18875183E+00
  15   15   15     Br   35  --   1.98452710E+02  3.53156970E+01 -9.91066540E-01  7.19102939E+00
  16   16   16     Br   35  --   1.98305787E+02  3.41684374E+01 -8.16030047E-01  7.18538672E+00
  17   17   17     Br   35  --   1.98958224E+02  3.38840877E+01 -9.93742521E-01  7.19023197E+00
  18   18   18     Br   35  --   1.97850758E+02  3.46100870E+01 -8.04770466E-01  7.18959112E+00
  19   19   19     Br   35  --   1.97960900E+02  3.42379828E+01 -8.14212196E-01  7.18940149E+00
  20   20   20     Br   35  --   1.98047249E+02  3.46029898E+01 -9.81577996E-01  7.18855246E+00
  21   21   21     Br   35  --   2.00275154E+02  3.37264581E+01 -9.72630989E-01  7.18660120E+00
  22   22   22     Br   35  --   1.78906951E+02  3.40176992E+01 -8.04363200E-01  7.16978377E+00
  23   23   23     Br   35  --   1.98018916E+02  3.36159627E+01 -7.88156747E-01  7.16384934E+00
  24   24   24     Br   35  --   1.97736347E+02  4.28753588E+01 -7.88954410E-01  7.17802137E+00
  25   25   25     Br   35  --   1.79607522E+02  3.50977833E+01 -8.00364466E-01  7.17423110E+00
  26   26   26     Br   35  --   2.01224946E+02  3.50441182E+01 -9.77847636E-01  7.17508816E+00
  27   27   27     Br   35  --   1.98591808E+02  3.42993199E+01 -7.71526249E-01  7.17847521E+00
  28   28   28     Br   35  --   1.97838848E+02  3.58004589E+01 -7.96781674E-01  7.16520997E+00
  29   29   29     Br   35  --   1.98453899E+02  3.42567234E+01 -7.91287594E-01  7.24537334E+00
  30   30   30     Br   35  --   2.12093203E+02  3.45957495E+01 -8.08791959E-01  7.26654172E+00
  31   31   31     Br   35  --   1.99206118E+02  3.40572821E+01 -7.88205278E-01  7.25290042E+00
  32   32   32     Br   35  --   2.11689688E+02  3.38764858E+01 -8.02847015E-01  7.27122669E+00
  33   33   33     Tl   81  --   2.54872936E+02  7.87793193E+01  1.02880398E+00  1.47644468E+01
  34   34   34     Tl   81  --   2.49159835E+02  1.22882698E+02  1.00418623E+00  1.47339730E+01
  35   35   35     Tl   81  --   2.45850035E+02  7.78048305E+01  9.57077933E-01  1.47565733E+01
  36   36   36     Tl   81  --   2.51510257E+02  7.71079769E+01  1.01140711E+00  1.47758575E+01
  37   37   37     Tl   81  --   2.53762933E+02  7.96384493E+01  9.42216133E-01  1.47528529E+01
  38   38   38     Tl   81  --   2.46311427E+02  7.73420174E+01  9.59767372E-01  1.47552927E+01
  39   39   39     Tl   81  --   2.47409450E+02  7.51671568E+01  9.94172682E-01  1.47481088E+01
  40   40   40     Tl   81  --   2.57424833E+02  7.81169092E+01  1.02972098E+00  1.47393858E+01
  41   41   41     Tl   81  --   2.56503799E+02  7.72389347E+01  9.89134006E-01  1.47293505E+01
  42   42   42     Tl   81  --   2.94049166E+02  8.37464934E+01  9.55795989E-01  1.47013015E+01
  43   43   43     Tl   81  --   2.63039247E+02  7.96849018E+01  1.02172390E+00  1.47145436E+01
  44   44   44     Tl   81  --   2.88759523E+02  7.60329567E+01  9.53266997E-01  1.47330171E+01
  45   45   45     Tl   81  --   2.74270549E+02  7.93242308E+01  9.71771287E-01  1.47241187E+01
  46   46   46     Tl   81  --   2.64738789E+02  8.10586303E+01  9.74618816E-01  1.47407023E+01
  47   47   47     Tl   81  --   2.70583120E+02  7.89436531E+01  9.56497682E-01  1.47536019E+01
  48   48   48     Tl   81  --   2.64329615E+02  7.80864515E+01  9.46940901E-01  1.47230566E+01
------------------------------------------------------------------------------------------------
  Sum                            1.01210846E+04  2.31116037E+03  3.62351815E-10  4.90000001E+02
```

critic2 took 35.6 s, reading the grids included, with 16 threads (Intel(R) Xeon(R) Processor).

| Element | Valence | Mean N | Hirshfeld charge (e) | Bader charge (e) |
| --- | --- | --- | --- | --- |
| Sc | 11 | 10.684 | +0.316 | +1.935 |
| Tl | 15 | 14.740 | +0.260 | +0.706 |
| Fe | 16 | 15.655 | +0.345 | +1.508 |
| Br | 7 | 7.193 | -0.193 | -0.637 |
| Cl | 7 | 7.209 | -0.209 | -0.724 |

The nominal charges are oxidation states that were assumed with the composition, and not calculated, so they need not be this structure's. Against them the mean Bader charges are Sc +1.94 for +3 (65%), Tl +0.71 for +1 (71%), Fe +1.51 for +3 (50%), Br -0.64 for -1 (64%) and Cl -0.72 for -1 (72%).

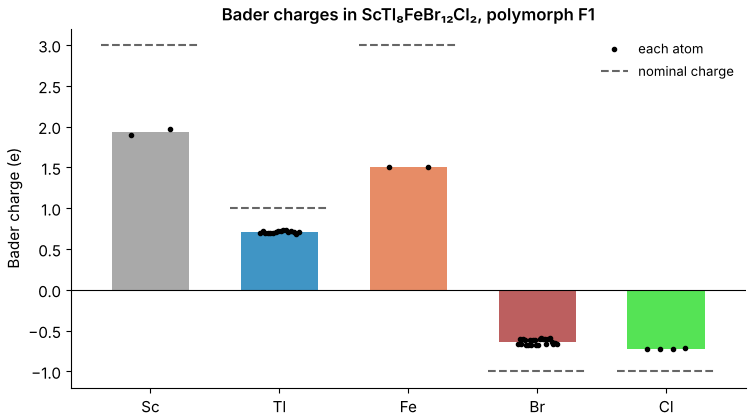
Ordering F1-131 (P1). The Bader charge of each atom (dots) and each element's mean (bars), with the assumed nominal charges (dashed).

Neighbours are pairs with no third atom in the sphere that they span, and within 1.2 times either atom's nearest distance, with each distance scaled by the two covalent radii. A contact with under a fifth of the density of the densest one between the same elements is left out, as is one whose line dips twice. Along each pair's straight line the density of all electrons was interpolated, and its least value found. That lies close to the bond critical point of an unbent bond. It is low where closed shells touch, and higher where electrons are shared. Its place divides the distance into two radii.

| Pair | Distance (Å) | In the cell | Least density (e/Å³) | First radius (Å) | Second radius (Å) |
| --- | --- | --- | --- | --- | --- |
| Fe2–Br15 | 2.532 | 1 | 0.380 | 1.11 | 1.42 |
| Fe2–Br19 | 2.532 | 1 | 0.382 | 1.11 | 1.42 |
| Fe1–Br16 | 2.535 | 1 | 0.380 | 1.12 | 1.42 |
| Fe1–Br2 | 2.535 | 1 | 0.378 | 1.12 | 1.42 |
| Fe1–Br20 | 2.547 | 1 | 0.369 | 1.12 | 1.43 |
| Fe1–Br4 | 2.549 | 1 | 0.369 | 1.12 | 1.43 |
| Fe2–Br14 | 2.550 | 1 | 0.368 | 1.12 | 1.43 |
| Fe2–Br17 | 2.554 | 1 | 0.364 | 1.12 | 1.43 |
| Fe1–Br5 | 2.579 | 1 | 0.348 | 1.13 | 1.44 |
| Fe2–Br8 | 2.594 | 1 | 0.339 | 1.14 | 1.45 |
| Fe2–Br10 | 2.595 | 1 | 0.337 | 1.14 | 1.45 |
| Fe1–Br11 | 2.620 | 1 | 0.321 | 1.15 | 1.47 |
| Sc2–Cl1 | 2.483 | 1 | 0.354 | 1.14 | 1.34 |
| Sc2–Cl4 | 2.485 | 1 | 0.354 | 1.14 | 1.34 |
| Sc2–Cl2 | 2.487 | 1 | 0.352 | 1.14 | 1.34 |
| Sc2–Cl3 | 2.497 | 1 | 0.345 | 1.15 | 1.35 |
| Sc1–Br3 | 2.636 | 1 | 0.312 | 1.16 | 1.48 |
| Sc1–Br1 | 2.642 | 1 | 0.310 | 1.16 | 1.48 |
| Sc1–Br13 | 2.642 | 1 | 0.309 | 1.16 | 1.48 |
| Sc1–Br18 | 2.651 | 1 | 0.303 | 1.17 | 1.48 |
| Sc1–Br7 | 2.664 | 1 | 0.294 | 1.17 | 1.49 |
| Sc2–Br6 | 2.673 | 1 | 0.287 | 1.18 | 1.50 |
| Sc1–Br9 | 2.680 | 1 | 0.285 | 1.18 | 1.50 |
| Sc2–Br12 | 2.684 | 1 | 0.281 | 1.18 | 1.50 |
| Tl7–Br21 | 3.131 | 1 | 0.162 | 1.53 | 1.60 |
| Tl3–Br23 | 3.154 | 1 | 0.155 | 1.55 | 1.61 |
| Tl6–Br21 | 3.170 | 1 | 0.151 | 1.55 | 1.62 |
| Tl2–Br23 | 3.179 | 1 | 0.148 | 1.56 | 1.62 |
| Tl4–Br14 | 3.192 | 1 | 0.143 | 1.56 | 1.63 |
| Tl16–Br21 | 3.196 | 1 | 0.142 | 1.57 | 1.63 |
| Tl1–Br4 | 3.202 | 1 | 0.140 | 1.57 | 1.63 |
| Tl5–Br1 | 3.220 | 1 | 0.135 | 1.58 | 1.64 |
| Tl8–Br22 | 3.220 | 1 | 0.137 | 1.58 | 1.64 |
| Tl15–Br15 | 3.221 | 1 | 0.136 | 1.58 | 1.64 |
| Tl15–Br21 | 3.225 | 1 | 0.138 | 1.58 | 1.64 |
| Tl1–Br24 | 3.229 | 1 | 0.135 | 1.58 | 1.65 |
| Tl10–Br24 | 3.233 | 1 | 0.135 | 1.58 | 1.65 |
| Tl4–Br24 | 3.234 | 1 | 0.134 | 1.58 | 1.65 |
| Tl14–Br23 | 3.235 | 1 | 0.133 | 1.59 | 1.65 |
| Tl15–Br20 | 3.236 | 1 | 0.132 | 1.59 | 1.65 |
| Tl13–Br23 | 3.239 | 1 | 0.134 | 1.59 | 1.65 |
| Tl13–Br18 | 3.250 | 1 | 0.128 | 1.59 | 1.66 |
| Tl7–Br2 | 3.254 | 1 | 0.129 | 1.59 | 1.66 |
| Tl12–Br22 | 3.258 | 1 | 0.129 | 1.60 | 1.66 |
| Tl4–Br19 | 3.272 | 1 | 0.124 | 1.60 | 1.67 |
| Tl1–Br16 | 3.274 | 1 | 0.123 | 1.60 | 1.67 |
| Tl6–Br17 | 3.274 | 1 | 0.124 | 1.60 | 1.67 |
| Tl9–Br23 | 3.274 | 1 | 0.126 | 1.60 | 1.67 |
| Tl5–Br22 | 3.275 | 1 | 0.124 | 1.60 | 1.67 |
| Tl9–Br24 | 3.277 | 1 | 0.124 | 1.61 | 1.67 |
| Tl12–Br20 | 3.279 | 1 | 0.121 | 1.61 | 1.67 |
| Tl11–Br22 | 3.282 | 1 | 0.123 | 1.61 | 1.67 |
| Tl15–Br10 | 3.303 | 1 | 0.117 | 1.62 | 1.68 |
| Tl11–Br21 | 3.304 | 1 | 0.119 | 1.62 | 1.69 |
| Tl3–Br3 | 3.306 | 1 | 0.117 | 1.62 | 1.69 |
| Tl5–Br13 | 3.308 | 1 | 0.116 | 1.62 | 1.69 |
| Tl4–Br8 | 3.311 | 1 | 0.115 | 1.62 | 1.69 |
| Tl15–Br11 | 3.312 | 1 | 0.115 | 1.62 | 1.69 |
| Tl3–Br17 | 3.316 | 1 | 0.114 | 1.62 | 1.69 |
| Tl10–Br18 | 3.319 | 1 | 0.112 | 1.63 | 1.69 |
| Tl13–Br6 | 3.321 | 1 | 0.113 | 1.63 | 1.69 |
| Tl5–Br15 | 3.328 | 1 | 0.112 | 1.63 | 1.70 |
| Tl12–Br19 | 3.328 | 1 | 0.112 | 1.63 | 1.70 |
| Tl12–Br16 | 3.328 | 1 | 0.112 | 1.63 | 1.70 |
| Tl4–Br18 | 3.329 | 1 | 0.111 | 1.63 | 1.70 |
| Tl6–Br3 | 3.330 | 1 | 0.111 | 1.63 | 1.70 |
| Tl2–Br11 | 3.332 | 1 | 0.112 | 1.63 | 1.70 |
| Tl10–Br13 | 3.335 | 1 | 0.110 | 1.63 | 1.70 |
| Tl9–Br17 | 3.344 | 1 | 0.102 | 1.64 | 1.71 |
| Tl9–Br2 | 3.347 | 1 | 0.101 | 1.64 | 1.71 |
| Tl11–Br3 | 3.350 | 1 | 0.101 | 1.64 | 1.71 |
| Tl12–Br15 | 3.350 | 1 | 0.106 | 1.64 | 1.71 |
| Tl2–Br2 | 3.353 | 1 | 0.106 | 1.64 | 1.71 |
| Tl5–Br9 | 3.355 | 1 | 0.106 | 1.64 | 1.71 |
| Tl1–Br5 | 3.358 | 1 | 0.105 | 1.65 | 1.71 |
| Tl16–Br12 | 3.365 | 1 | 0.105 | 1.65 | 1.72 |
| Tl7–Br6 | 3.366 | 1 | 0.105 | 1.65 | 1.72 |
| Tl11–Br11 | 3.366 | 1 | 0.098 | 1.68 | 1.68 |
| Tl3–Br1 | 3.370 | 1 | 0.103 | 1.65 | 1.72 |
| Tl6–Br14 | 3.377 | 1 | 0.102 | 1.65 | 1.72 |
| Tl13–Br7 | 3.377 | 1 | 0.101 | 1.65 | 1.72 |
| Tl8–Br12 | 3.380 | 1 | 0.101 | 1.66 | 1.72 |
| Tl8–Br20 | 3.386 | 1 | 0.100 | 1.66 | 1.73 |
| Tl3–Br10 | 3.387 | 1 | 0.101 | 1.66 | 1.73 |
| Tl9–Br6 | 3.387 | 1 | 0.094 | 1.66 | 1.73 |
| Tl9–Br7 | 3.388 | 1 | 0.094 | 1.66 | 1.73 |
| Tl7–Br4 | 3.393 | 1 | 0.099 | 1.66 | 1.73 |
| Tl1–Br12 | 3.405 | 1 | 0.097 | 1.67 | 1.74 |
| Tl14–Br8 | 3.408 | 1 | 0.098 | 1.67 | 1.74 |
| Tl5–Br8 | 3.411 | 1 | 0.096 | 1.67 | 1.74 |
| Tl4–Br9 | 3.415 | 1 | 0.095 | 1.67 | 1.74 |
| Tl14–Br5 | 3.415 | 1 | 0.097 | 1.67 | 1.74 |
| Tl16–Br9 | 3.427 | 1 | 0.094 | 1.68 | 1.75 |
| Tl6–Br7 | 3.438 | 1 | 0.092 | 1.68 | 1.75 |
| Tl16–Br22 | 3.441 | 1 | 0.092 | 1.69 | 1.75 |
| Tl13–Br13 | 3.443 | 1 | 0.087 | 1.69 | 1.76 |
| Tl14–Br2 | 3.456 | 1 | 0.087 | 1.69 | 1.76 |
| Tl8–Br5 | 3.458 | 1 | 0.088 | 1.69 | 1.76 |
| Tl14–Br14 | 3.472 | 1 | 0.085 | 1.70 | 1.77 |
| Tl16–Br1 | 3.478 | 1 | 0.084 | 1.70 | 1.77 |
| Tl3–Br14 | 3.479 | 1 | 0.084 | 1.70 | 1.77 |
| Tl11–Br10 | 3.482 | 1 | 0.079 | 1.71 | 1.78 |
| Tl14–Br17 | 3.482 | 1 | 0.083 | 1.71 | 1.78 |
| Tl12–Br12 | 3.486 | 1 | 0.080 | 1.71 | 1.78 |
| Tl15–Br16 | 3.488 | 1 | 0.080 | 1.74 | 1.74 |
| Tl6–Br19 | 3.498 | 1 | 0.083 | 1.71 | 1.78 |
| Tl16–Br3 | 3.499 | 1 | 0.081 | 1.71 | 1.78 |
| Tl1–Br20 | 3.510 | 1 | 0.080 | 1.72 | 1.79 |
| Tl10–Br5 | 3.517 | 1 | 0.076 | 1.72 | 1.79 |
| Tl15–Br19 | 3.520 | 1 | 0.075 | 1.76 | 1.76 |
| Tl14–Br24 | 3.521 | 1 | 0.080 | 1.73 | 1.80 |
| Tl7–Br16 | 3.522 | 1 | 0.079 | 1.73 | 1.80 |
| Tl14–Br4 | 3.532 | 1 | 0.076 | 1.73 | 1.80 |
| Tl12–Br9 | 3.534 | 1 | 0.074 | 1.73 | 1.80 |
| Tl4–Br15 | 3.536 | 1 | 0.076 | 1.73 | 1.80 |
| Tl3–Br13 | 3.544 | 1 | 0.076 | 1.74 | 1.81 |
| Tl6–Br1 | 3.545 | 1 | 0.074 | 1.74 | 1.81 |
| Tl3–Br7 | 3.549 | 1 | 0.076 | 1.74 | 1.81 |
| Tl2–Br4 | 3.551 | 1 | 0.073 | 1.74 | 1.81 |
| Tl9–Br4 | 3.598 | 1 | 0.063 | 1.76 | 1.83 |
| Tl5–Br18 | 3.604 | 1 | 0.068 | 1.77 | 1.84 |
| Tl6–Br10 | 3.605 | 1 | 0.070 | 1.77 | 1.84 |
| Tl9–Br14 | 3.608 | 1 | 0.062 | 1.77 | 1.84 |
| Tl11–Br1 | 3.651 | 1 | 0.057 | 1.79 | 1.86 |
| Tl2–Br6 | 3.653 | 1 | 0.064 | 1.79 | 1.86 |
| Tl10–Br8 | 3.658 | 1 | 0.059 | 1.79 | 1.87 |
| Tl7–Br11 | 3.720 | 1 | 0.057 | 1.82 | 1.90 |
| Tl4–Br17 | 3.813 | 1 | 0.045 | 1.87 | 1.94 |
| Tl1–Br5 | 3.817 | 1 | 0.047 | 1.87 | 1.95 |
| Tl5–Br9 | 3.832 | 1 | 0.046 | 1.88 | 1.95 |
| Tl8–Br12 | 3.839 | 1 | 0.045 | 1.88 | 1.96 |
| Tl8–Cl3 | 3.145 | 1 | 0.129 | 1.57 | 1.57 |
| Tl13–Cl4 | 3.156 | 1 | 0.127 | 1.58 | 1.58 |
| Tl8–Cl2 | 3.175 | 1 | 0.123 | 1.59 | 1.59 |
| Tl2–Cl1 | 3.195 | 1 | 0.119 | 1.60 | 1.60 |
| Tl10–Cl4 | 3.247 | 1 | 0.105 | 1.62 | 1.62 |
| Tl11–Cl1 | 3.260 | 1 | 0.099 | 1.63 | 1.63 |
| Tl10–Cl2 | 3.272 | 1 | 0.102 | 1.64 | 1.64 |
| Tl7–Cl1 | 3.292 | 1 | 0.098 | 1.65 | 1.65 |
| Tl1–Cl4 | 3.297 | 1 | 0.098 | 1.65 | 1.65 |
| Tl2–Cl3 | 3.331 | 1 | 0.092 | 1.67 | 1.67 |
| Tl13–Cl2 | 3.397 | 1 | 0.079 | 1.70 | 1.70 |
| Tl8–Cl4 | 3.462 | 1 | 0.072 | 1.73 | 1.73 |
| Tl16–Cl3 | 3.464 | 1 | 0.070 | 1.73 | 1.73 |
| Tl16–Cl1 | 3.514 | 1 | 0.064 | 1.76 | 1.76 |
| Tl2–Cl2 | 3.545 | 1 | 0.062 | 1.77 | 1.77 |
| Tl11–Cl3 | 3.598 | 1 | 0.051 | 1.80 | 1.80 |
| Sc1–Tl5 | 4.200 | 1 | 0.040 | 2.14 | 2.06 |
| Sc1–Tl6 | 4.242 | 1 | 0.041 | 2.16 | 2.08 |
| Tl13–Tl2 | 3.845 | 1 | 0.044 | 1.92 | 1.92 |
| Tl15–Tl6 | 3.894 | 1 | 0.040 | 1.95 | 1.95 |
| Tl15–Tl7 | 3.901 | 1 | 0.040 | 1.95 | 1.95 |
| Tl1–Tl8 | 3.981 | 1 | 0.035 | 1.99 | 1.99 |
| Tl14–Tl9 | 3.995 | 1 | 0.033 | 2.00 | 2.00 |
| Tl13–Tl3 | 4.027 | 1 | 0.033 | 2.01 | 2.01 |
| Tl11–Tl16 | 4.050 | 1 | 0.030 | 2.02 | 2.02 |
| Tl2–Tl7 | 4.055 | 1 | 0.030 | 2.03 | 2.03 |
| Tl3–Tl6 | 4.080 | 1 | 0.029 | 2.04 | 2.04 |
| Tl4–Tl5 | 4.122 | 1 | 0.028 | 2.06 | 2.06 |
| Tl1–Tl10 | 4.134 | 1 | 0.028 | 2.07 | 2.07 |
| Tl12–Tl5 | 4.171 | 1 | 0.027 | 2.09 | 2.09 |
| Tl11–Tl16 | 4.259 | 1 | 0.021 | 2.13 | 2.13 |
| Tl12–Tl16 | 4.261 | 1 | 0.023 | 2.13 | 2.13 |
| Tl14–Tl9 | 4.265 | 1 | 0.022 | 2.13 | 2.13 |
| Tl12–Tl8 | 4.266 | 1 | 0.025 | 2.13 | 2.13 |

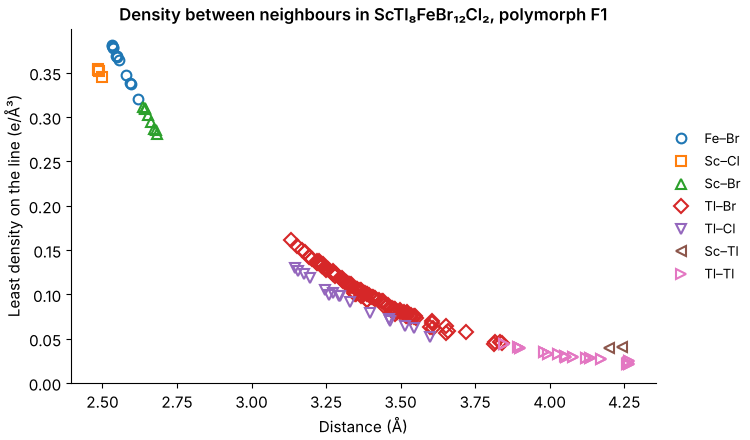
Ordering F1-131 (P1). The least electron density on the straight line between each pair of neighbours, against their distance.

This is the density in e/Å³ along the densest contact of each pair of elements, against the share of the way from the first atom to the second.

| Share | Fe–Br, 2.53 Å | Sc–Cl, 2.48 Å | Sc–Br, 2.64 Å | Tl–Br, 3.13 Å | Tl–Cl, 3.14 Å | Sc–Tl, 4.24 Å | Tl–Tl, 3.85 Å |
| --- | --- | --- | --- | --- | --- | --- | --- |
| 0.15 | 17.9 | 8.24 | 7.76 | 16.2 | 16 | 2.64 | 8.54 |
| 0.20 | 7.59 | 5.57 | 4.9 | 6.3 | 6.19 | 0.695 | 2.62 |
| 0.25 | 2.93 | 3.05 | 2.48 | 2.41 | 2.36 | 0.195 | 0.911 |
| 0.30 | 1.22 | 1.5 | 1.15 | 1.01 | 0.985 | 0.0873 | 0.374 |
| 0.35 | 0.612 | 0.74 | 0.563 | 0.482 | 0.464 | 0.062 | 0.173 |
| 0.40 | 0.417 | 0.436 | 0.353 | 0.265 | 0.245 | 0.0521 | 0.0886 |
| 0.45 | 0.383 | 0.355 | 0.312 | 0.178 | 0.154 | 0.0451 | 0.0534 |
| 0.50 | 0.429 | 0.389 | 0.357 | 0.163 | 0.129 | 0.041 | 0.0436 |
| 0.55 | 0.535 | 0.504 | 0.462 | 0.201 | 0.153 | 0.0428 | 0.053 |
| 0.60 | 0.712 | 0.701 | 0.636 | 0.296 | 0.231 | 0.0574 | 0.0878 |
| 0.65 | 0.97 | 0.996 | 0.891 | 0.471 | 0.391 | 0.101 | 0.172 |
| 0.70 | 1.34 | 1.39 | 1.25 | 0.765 | 0.681 | 0.219 | 0.374 |
| 0.75 | 2.05 | 1.83 | 1.86 | 1.22 | 1.15 | 0.551 | 0.913 |
| 0.80 | 4.83 | 2.32 | 4.03 | 2.12 | 1.73 | 1.64 | 2.62 |
| 0.85 | 19.8 | 5.48 | 16.4 | 6.99 | 2.48 | 5.91 | 8.54 |

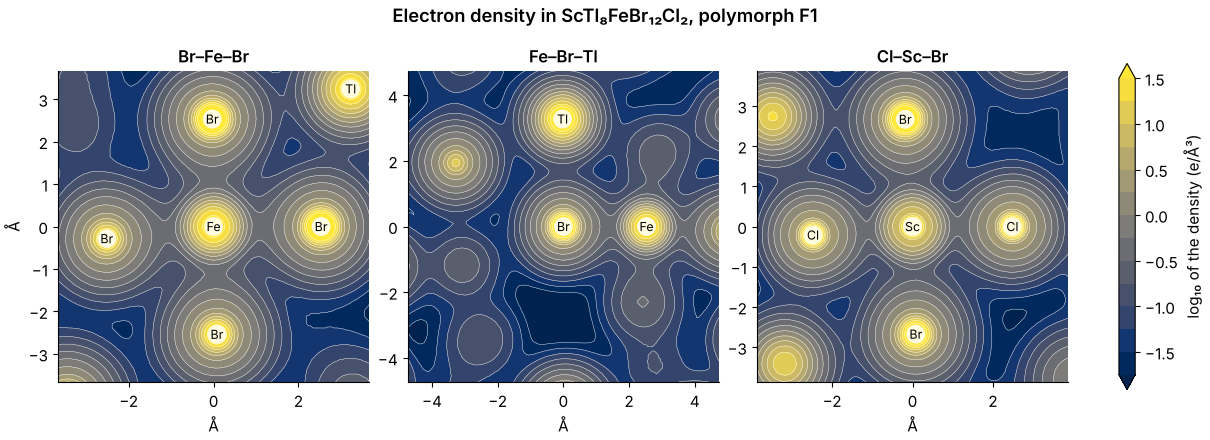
Ordering F1-131 (P1). The density of all electrons in planes through Br–Fe–Br, Fe–Br–Tl and Cl–Sc–Br, with contours a quarter of a decade apart. Atoms within 0.35 Å of a plane are labelled.

The electron localisation function, ELF, is near 1 where electrons pair, 0.5 in a uniform gas, and near 0 between closed shells. It was found from the smooth valence orbitals, as the mean of the two spins', on a grid of 48×80×96 points, so it is only qualitative near a nucleus, and means nothing inside the cores. These are its values along the same lines.

| Share | Fe–Br | Sc–Cl | Sc–Br | Tl–Br | Tl–Cl | Sc–Tl | Tl–Tl |
| --- | --- | --- | --- | --- | --- | --- | --- |
| 0.25 | 0.52 | 0.86 | 0.84 | 0.26 | 0.26 | 0.07 | 0.41 |
| 0.30 | 0.31 | 0.73 | 0.65 | 0.38 | 0.38 | 0.02 | 0.41 |
| 0.35 | 0.18 | 0.40 | 0.31 | 0.36 | 0.37 | 0.03 | 0.35 |
| 0.40 | 0.22 | 0.17 | 0.15 | 0.23 | 0.24 | 0.04 | 0.21 |
| 0.45 | 0.38 | 0.17 | 0.21 | 0.14 | 0.12 | 0.04 | 0.07 |
| 0.50 | 0.58 | 0.38 | 0.50 | 0.15 | 0.09 | 0.03 | 0.04 |
| 0.55 | 0.75 | 0.68 | 0.76 | 0.34 | 0.20 | 0.03 | 0.06 |
| 0.60 | 0.84 | 0.83 | 0.84 | 0.65 | 0.53 | 0.06 | 0.21 |
| 0.65 | 0.86 | 0.87 | 0.87 | 0.81 | 0.77 | 0.17 | 0.35 |
| 0.70 | 0.85 | 0.87 | 0.87 | 0.87 | 0.85 | 0.31 | 0.41 |
| 0.75 | 0.82 | 0.84 | 0.84 | 0.88 | 0.88 | 0.40 | 0.41 |

| Pair | Mean ELF where the density is least |
| --- | --- |
| Fe–Br | 0.34 |
| Sc–Cl | 0.19 |
| Sc–Br | 0.18 |
| Tl–Br | 0.09 |
| Tl–Cl | 0.07 |
| Sc–Tl | 0.03 |
| Tl–Tl | 0.02 |

Its maxima above 0.6 that lie over 0.45 Å from every nucleus mark bonding pairs, lone pairs, or the closed outer shell of an anion or a cation. One this close to a heavy atom can lie inside its core. In a void with almost no density the function is unreliable. Those over 0.5 Å beyond the nearest atom's covalent radius aren't listed. This is the highest beside each site.

| Nearest site | ELF | Fractional position | Distance (Å) | Next nearest | Its distance (Å) |
| --- | --- | --- | --- | --- | --- |
| Br10 | 0.90 | 0.833 0.100 0.854 | 0.85 | Fe2 | 2.91 |
| Br11 | 0.90 | 0.854 0.088 0.646 | 0.83 | Fe1 | 2.94 |
| Br5 | 0.90 | 0.833 0.462 0.458 | 0.83 | Tl8 | 2.66 |
| Br8 | 0.90 | 0.812 0.462 0.062 | 0.82 | Tl5 | 2.62 |
| Br7 | 0.90 | 0.188 0.912 0.167 | 0.85 | Tl9 | 3.02 |
| Br17 | 0.90 | 0.125 0.175 0.083 | 0.82 | Br14 | 2.91 |
| Br2 | 0.90 | 0.125 0.175 0.427 | 0.86 | Br4 | 2.88 |
| Br6 | 0.90 | 0.167 0.925 0.354 | 0.82 | Tl9 | 2.98 |
| Br15 | 0.90 | 0.542 0.388 0.917 | 0.81 | Tl4 | 2.78 |
| Br16 | 0.90 | 0.188 0.312 0.583 | 0.81 | Tl1 | 2.51 |
| Br20 | 0.90 | 0.542 0.400 0.604 | 0.84 | Tl1 | 2.82 |
| Br4 | 0.90 | 0.562 0.200 0.396 | 0.80 | Tl14 | 2.77 |
| Br19 | 0.90 | 0.167 0.325 0.927 | 0.85 | Tl4 | 2.47 |
| Br14 | 0.90 | 0.562 0.200 0.125 | 0.87 | Tl14 | 2.66 |
| Br9 | 0.90 | 0.208 0.538 0.948 | 0.80 | Tl4 | 2.65 |
| Br12 | 0.90 | 0.208 0.538 0.573 | 0.82 | Tl1 | 2.66 |
| Br18 | 0.90 | 0.479 0.600 0.115 | 0.84 | Tl5 | 2.94 |
| Br3 | 0.89 | 0.875 0.825 0.927 | 0.82 | Br1 | 2.82 |
| Br1 | 0.89 | 0.479 0.800 0.885 | 0.84 | Tl16 | 2.79 |
| Br13 | 0.89 | 0.812 0.675 0.094 | 0.85 | Tl5 | 2.54 |
| Cl4 | 0.89 | 0.458 0.612 0.406 | 0.79 | Tl8 | 2.82 |
| Cl1 | 0.89 | 0.875 0.838 0.583 | 0.80 | Tl2 | 2.80 |
| Cl3 | 0.89 | 0.458 0.788 0.615 | 0.75 | Tl16 | 2.81 |
| Cl2 | 0.89 | 0.896 0.675 0.365 | 0.76 | Tl10 | 2.56 |
| Br23 | 0.89 | 0.833 0.025 0.260 | 0.86 | Tl14 | 3.23 |
| Br21 | 0.89 | 0.167 0.975 0.750 | 0.88 | Tl7 | 3.12 |
| Br24 | 0.89 | 0.417 0.375 0.260 | 0.86 | Tl14 | 2.92 |
| Br22 | 0.89 | 0.583 0.625 0.760 | 0.85 | Tl16 | 2.88 |
| Sc1 | 0.88 | 0.188 0.712 0.010 | 0.53 | Br9 | 2.15 |
| Sc2 | 0.88 | 0.250 0.750 0.500 | 0.53 | Cl3 | 2.00 |

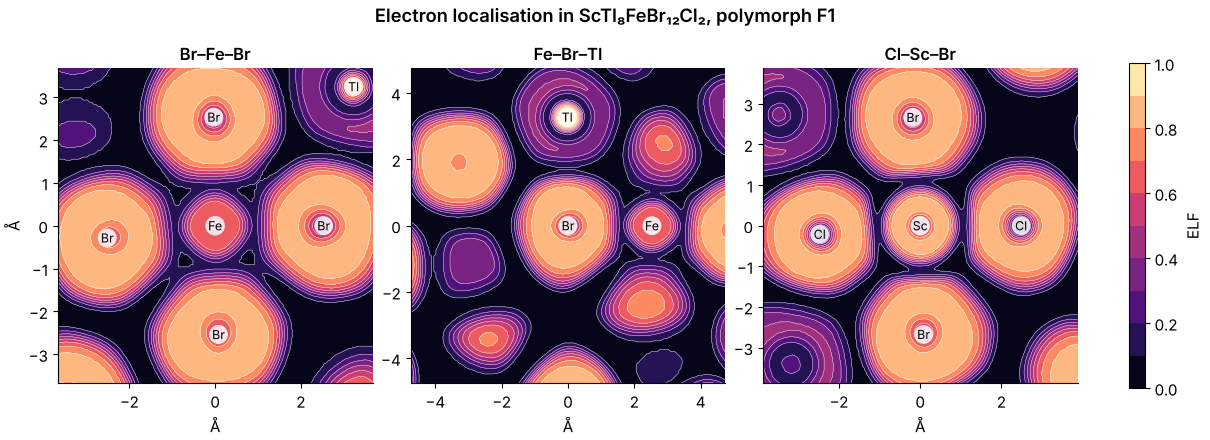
Ordering F1-131 (P1). The electron localisation function of the valence electrons in planes through Br–Fe–Br, Fe–Br–Tl and Cl–Sc–Br. Atoms within 0.35 Å of a plane are labelled, and values inside their cores mean nothing. Any specks or ragged edges where the density is low are numerical noise.

VASP averages an electron's electrostatic energy in the smooth density over a small sphere round each nucleus. Between atoms of one element, a lower energy tends to bind the core electrons more tightly. It isn't a core level, which also feels exchange and correlation, and the true shape of the atom's own shells inside its sphere. So calculated core levels can split by more or less. These are VASP's values in eV, with the atoms in order of atomic number.

```
 average (electrostatic) potential at core
       1-152.0752       2-152.0681       3-152.0580       4-152.2060       5-107.4435
       6-107.4034       7 -97.9112       8 -97.8898       9 -68.6281      10 -68.7555
      11 -68.6199      12 -68.7457      13 -68.7284      14 -68.6302      15 -68.6363
      16 -68.6741      17 -68.6500      18 -68.6595      19 -68.7092      20 -68.6204
      21 -68.6642      22 -68.7521      23 -68.8748      24 -68.7512      25 -68.7256
      26 -68.7683      27 -68.7309      28 -68.8747      29 -68.2356      30 -68.1490
      31 -68.1926      32 -68.1283      33 -56.9610      34 -57.1260      35 -57.0001
      36 -56.8844      37 -56.9839      38 -57.0490      39 -57.0835      40 -56.9729
      41 -57.2125      42 -57.2889      43 -57.2191      44 -57.2107      45 -57.1726
      46 -57.1270      47 -57.1791      48 -57.0985
```

| Site | Energy at the core (eV) | Below the element's mean (eV) | Madelung potential of the Bader charges (V) | Of the nominal charges (V) |
| --- | --- | --- | --- | --- |
| Sc1 | -107.444 | +0.02 | -13.49 | -21.04 |
| Sc2 | -107.403 | -0.02 | -14.83 | -21.86 |
| Tl1 | -56.961 | -0.14 | -5.32 | -7.54 |
| Tl2 | -57.126 | +0.03 | -5.30 | -7.52 |
| Tl3 | -57.000 | -0.10 | -5.18 | -7.73 |
| Tl4 | -56.884 | -0.21 | -5.28 | -7.61 |
| Tl5 | -56.984 | -0.11 | -5.06 | -7.42 |
| Tl6 | -57.049 | -0.05 | -5.14 | -7.64 |
| Tl7 | -57.084 | -0.01 | -5.24 | -7.58 |
| Tl8 | -56.973 | -0.13 | -5.41 | -7.48 |
| Tl9 | -57.212 | +0.11 | -6.21 | -9.49 |
| Tl10 | -57.289 | +0.19 | -5.45 | -7.72 |
| Tl11 | -57.219 | +0.12 | -6.36 | -9.35 |
| Tl12 | -57.211 | +0.11 | -5.39 | -7.90 |
| Tl13 | -57.173 | +0.07 | -5.47 | -7.89 |
| Tl14 | -57.127 | +0.03 | -5.40 | -8.03 |
| Tl15 | -57.179 | +0.08 | -5.29 | -7.91 |
| Tl16 | -57.099 | 0.00 | -5.48 | -8.06 |
| Fe1 | -97.911 | +0.01 | -11.92 | -22.01 |
| Fe2 | -97.890 | -0.01 | -11.92 | -21.98 |
| Br1 | -68.628 | +0.01 | +6.07 | +8.97 |
| Br2 | -68.755 | +0.13 | +5.11 | +9.00 |
| Br3 | -68.620 | 0.00 | +5.94 | +8.77 |
| Br4 | -68.746 | +0.12 | +5.27 | +9.23 |
| Br5 | -68.728 | +0.11 | +5.50 | +9.62 |
| Br6 | -68.630 | +0.01 | +5.88 | +8.66 |
| Br7 | -68.636 | +0.02 | +6.04 | +8.79 |
| Br8 | -68.674 | +0.05 | +5.47 | +9.51 |
| Br9 | -68.650 | +0.03 | +6.34 | +9.41 |
| Br10 | -68.659 | +0.04 | +5.12 | +8.90 |
| Br11 | -68.709 | +0.09 | +5.19 | +8.99 |
| Br12 | -68.620 | 0.00 | +6.14 | +9.21 |
| Br13 | -68.664 | +0.04 | +6.19 | +9.27 |
| Br14 | -68.752 | +0.13 | +5.29 | +9.30 |
| Br15 | -68.875 | +0.25 | +5.33 | +9.59 |
| Br16 | -68.751 | +0.13 | +5.20 | +9.38 |
| Br17 | -68.726 | +0.10 | +5.15 | +9.03 |
| Br18 | -68.768 | +0.15 | +6.14 | +9.27 |
| Br19 | -68.731 | +0.11 | +5.23 | +9.45 |
| Br20 | -68.875 | +0.25 | +5.29 | +9.48 |
| Br21 | -68.236 | -0.39 | +4.32 | +6.21 |
| Br22 | -68.149 | -0.47 | +4.37 | +6.14 |
| Br23 | -68.193 | -0.43 | +4.32 | +6.03 |
| Br24 | -68.128 | -0.49 | +4.42 | +6.18 |
| Cl1 | -152.075 | -0.03 | +6.72 | +9.63 |
| Cl2 | -152.068 | -0.03 | +6.88 | +10.00 |
| Cl3 | -152.058 | -0.04 | +6.86 | +9.81 |
| Cl4 | -152.206 | +0.10 | +6.99 | +10.16 |

The Madelung potentials are Ewald sums over point charges at the other nuclei. A higher one binds electrons more tightly, but it leaves out the atom's own charge and the shapes of its neighbours, so it need not follow small shifts. Their energy, E = ½ Σ qV, is -2.65 eV per atom with the Bader charges and -6.62 with the nominal ones.

### Ordering F1-833 (P1)

The cell has 48 atoms, and these vectors in Å, which fix the axes x, y and z and all fractional coordinates: a₁ = (7.1334, 0.0005, 0.0004); a₂ = (0.2115, 13.3370, -0.0058); a₃ = (0.0548, 0.0432, 15.7911). The density is that of r²SCAN+rVV10 in VASP at 600 eV, on a 3×2×1 mesh of k-points, and is tabulated on a grid of 120×240×270 points. A Hubbard U − J of 2.5 eV on the d shell of Fe is added, as calculated in VASP for this composition, chosen within the range tried to match HSE06's moment, and the structure is kept as it was relaxed, without a U and with the relaxation's own spins. The spins are parallel, as in the relaxation, which need not be the lowest order.

```
       N       E                     dE             d eps       ncg     rms          rms(c)
DAV:   1     0.917898633454E+04    0.91790E+04   -0.22341E+05  5072   0.209E+03
DAV:   2     0.100152603390E+04   -0.81775E+04   -0.79305E+04  5272   0.814E+02
DAV:   3    -0.920216325572E+03   -0.19217E+04   -0.17946E+04  9240   0.567E+02
DAV:   4    -0.135373659736E+04   -0.43352E+03   -0.41267E+03  9472   0.247E+02
DAV:   5    -0.142453437754E+04   -0.70798E+02   -0.69190E+02  9472   0.974E+01
DAV:   6    -0.143747413847E+04   -0.12940E+02   -0.12718E+02  9472   0.447E+01    0.294E+01
DAV:   7    -0.129416883822E+04    0.14331E+03   -0.11151E+02  8080   0.905E+01    0.149E+01
DAV:   8    -0.128868762002E+04    0.54812E+01   -0.25474E+01  9472   0.619E+01    0.110E+01
DAV:   9    -0.128825428326E+04    0.43334E+00   -0.11238E+01  9096   0.114E+01    0.106E+01
DAV:  10    -0.128934384204E+04   -0.10896E+01   -0.69619E+00  8928   0.387E+01    0.973E+00
DAV:  11    -0.128832924959E+04    0.10146E+01   -0.23870E+00  8232   0.196E+01    0.504E+00
DAV:  12    -0.128834831923E+04   -0.19070E-01   -0.22148E+00  9424   0.155E+01    0.338E+00
DAV:  13    -0.128837174587E+04   -0.23427E-01   -0.32157E-01  8840   0.506E+00    0.195E+00
DAV:  14    -0.128841157102E+04   -0.39825E-01   -0.89528E-02  8568   0.353E+00    0.148E+00
DAV:  15    -0.128839342947E+04    0.18142E-01   -0.67256E-02  9104   0.405E+00    0.859E-01
DAV:  16    -0.128839484731E+04   -0.14178E-02   -0.19197E-02  8832   0.136E+00    0.184E-01
DAV:  17    -0.128839541052E+04   -0.56320E-03   -0.71002E-03  8872   0.475E-01    0.123E-01
DAV:  18    -0.128839525022E+04    0.16030E-03   -0.91152E-04  8040   0.222E-01    0.109E-01
DAV:  19    -0.128839506750E+04    0.18273E-03   -0.79410E-04  7280   0.214E-01    0.753E-02
DAV:  20    -0.128839505638E+04    0.11112E-04   -0.39366E-04  7424   0.182E-01    0.334E-02
DAV:  21    -0.128839507037E+04   -0.13987E-04   -0.98933E-05  5008   0.889E-02
   1 F= -.12883951E+04 E0= -.12883951E+04  d E =-.286307E-15  mag=    10.0000
```

This is critic2's table, with the atoms in order of atomic number. Volumes are in bohr³, each of 0.14818 Å³. The last column has the valence electrons in each basin, and the columns cp, ncp and mult, which label the sites, aren't used. Nor are Pop and Lap, the sums of the whole density and its Laplacian, which the cusps spoil.

```
* Integrated atomic properties
# Integrable properties 1 to 4
# Id   cp   ncp   Name  Z   mult     Volume            Pop             Lap          electrons
  1    1    1      Cl   17  --   1.91287668E+02  1.75875033E+01  2.79492786E-02  7.72411142E+00
  2    2    2      Cl   17  --   2.15185691E+02  1.77078157E+01  4.97097531E-03  7.71801548E+00
  3    3    3      Cl   17  --   2.06961868E+02  1.82069554E+01 -1.35203944E-01  7.66607114E+00
  4    4    4      Cl   17  --   2.16700504E+02  1.73487745E+01  1.36243336E-02  7.72178946E+00
  5    5    5      Sc   21  --   7.08909967E+01  1.96352247E+01  1.43343189E-02  9.09863041E+00
  6    6    6      Sc   21  --   6.85032585E+01  1.85812703E+01  2.78175558E-02  9.04558319E+00
  7    7    7      Fe   26  --   7.01810064E+01  2.53901344E+01 -9.61809065E-03  1.44918941E+01
  8    8    8      Fe   26  --   6.88034465E+01  2.34185818E+01 -9.54500006E-04  1.44568626E+01
  9    9    9      Br   35  --   2.13051521E+02  3.44025173E+01 -4.03104592E-02  7.60254892E+00
  10   10   10     Br   35  --   2.16862165E+02  3.44083031E+01  2.31111478E-01  7.66472195E+00
  11   11   11     Br   35  --   2.10428574E+02  3.53617771E+01  9.17037466E-02  7.60187363E+00
  12   12   12     Br   35  --   2.20163650E+02  3.56505859E+01 -2.21274307E-01  7.67009135E+00
  13   13   13     Br   35  --   2.50132966E+02  3.46187888E+01  2.31912118E-02  7.68266835E+00
  14   14   14     Br   35  --   2.47488890E+02  3.41199002E+01 -4.06273430E-02  7.67648406E+00
  15   15   15     Br   35  --   2.38182275E+02  3.43020058E+01  1.02210607E+00  7.61683156E+00
  16   16   16     Br   35  --   2.41897165E+02  3.44563839E+01 -3.50272078E-01  7.61950147E+00
  17   17   17     Br   35  --   2.39889563E+02  3.42465545E+01 -2.35934778E-01  7.61766053E+00
  18   18   18     Br   35  --   2.44246983E+02  3.45737192E+01  1.64306157E-01  7.61839907E+00
  19   19   19     Br   35  --   2.45250140E+02  3.45832330E+01 -3.42567987E-01  7.67952371E+00
  20   20   20     Br   35  --   2.47057318E+02  3.41569416E+01 -2.61848010E-01  7.67934242E+00
  21   21   21     Br   35  --   2.42216707E+02  3.46327781E+01  1.52163394E-01  7.60277469E+00
  22   22   22     Br   35  --   2.13146368E+02  3.42825963E+01 -4.80142058E-01  7.61084712E+00
  23   23   23     Br   35  --   2.40086652E+02  3.49735820E+01  1.92578593E-02  7.59460823E+00
  24   24   24     Br   35  --   2.49634001E+02  3.53225730E+01  1.55257542E-02  7.67205287E+00
  25   25   25     Br   35  --   2.10793495E+02  3.53212800E+01 -8.38695485E-02  7.60219840E+00
  26   26   26     Br   35  --   2.41544826E+02  3.49477540E+01 -1.91489399E-01  7.59673914E+00
  27   27   27     Br   35  --   2.20484902E+02  3.46347271E+01  1.11493165E-01  7.67189637E+00
  28   28   28     Br   35  --   2.48758136E+02  3.51341398E+01  1.97261669E-01  7.66560885E+00
  29   29   29     Br   35  --   2.42159058E+02  3.43821853E+01  1.80295939E-01  7.64789629E+00
  30   30   30     Br   35  --   2.64392318E+02  3.52393359E+01 -7.85315052E-01  7.66834841E+00
  31   31   31     Br   35  --   2.42258693E+02  3.48649474E+01 -7.96169861E-01  7.64683933E+00
  32   32   32     Br   35  --   2.67152435E+02  3.51062649E+01 -1.60792232E+00  7.66904272E+00
  33   33   33     Tl   81  --   2.02674893E+02  7.85609206E+01  4.86512058E-01  1.42987372E+01
  34   34   34     Tl   81  --   2.00776486E+02  7.39332278E+01  1.72039669E-01  1.42930320E+01
  35   35   35     Tl   81  --   1.99247697E+02  9.41477483E+01  3.65080655E-01  1.43112902E+01
  36   36   36     Tl   81  --   1.99381476E+02  8.00061517E+01  1.05619898E+00  1.42982413E+01
  37   37   37     Tl   81  --   1.99754848E+02  8.02415620E+01  2.90212322E-01  1.43078256E+01
  38   38   38     Tl   81  --   2.01180491E+02  7.61441691E+01 -1.80208753E-01  1.43051062E+01
  39   39   39     Tl   81  --   2.00241847E+02  7.70647022E+01  3.47467679E-01  1.43005010E+01
  40   40   40     Tl   81  --   2.01625016E+02  8.93361725E+01  1.24589928E+00  1.42937145E+01
  41   41   41     Tl   81  --   2.04575063E+02  7.71154438E+01  3.65376089E-01  1.42814218E+01
  42   42   42     Tl   81  --   2.31502878E+02  7.51706101E+01  1.48833421E-02  1.42758687E+01
  43   43   43     Tl   81  --   2.08081497E+02  7.46600910E+01 -2.06766730E-01  1.42696283E+01
  44   44   44     Tl   81  --   2.29842345E+02  7.67489579E+01 -9.60915734E-02  1.42844828E+01
  45   45   45     Tl   81  --   2.15179907E+02  7.65981342E+01 -3.28570123E-02  1.42884862E+01
  46   46   46     Tl   81  --   2.11230452E+02  7.76441776E+01 -2.78784950E-01  1.42954147E+01
  47   47   47     Tl   81  --   2.14473777E+02  8.00782407E+01  5.48946350E-02  1.43018122E+01
  48   48   48     Tl   81  --   2.12633823E+02  7.48941829E+01 -3.17448862E-01  1.42929805E+01
------------------------------------------------------------------------------------------------
  Sum                            1.01381957E+04  2.25394363E+03 -1.43604018E-11  4.90000001E+02
```

critic2 took 41.2 s, reading the grids included, with 16 threads (AMD EPYC).

The basins hold 490.000 of the cell's 490 valence electrons, and fill 1502.33 of its 1502.33 Å³. An atom's charge is the valence count that the calculation gives it, less the electrons N in its basin. Its radius is that of a sphere of the basin's volume.

The moments are sums of VASP's spin density in soft-edged spheres round the atoms, as large as can be without overlapping (radii Cl 1.07 Å, Fe 1.07 Å, Br 1.15 Å). They miss the spin between the spheres, so they can lie below VASP's projected moments.

| Site | Atoms | Fractional position | Valence | N | Charge (e) | Volume (Å³) | Radius (Å) | Moment in a sphere (μB) |
| --- | --- | --- | --- | --- | --- | --- | --- | --- |
| Sc1 | 1 | 0.191 0.255 0.471 | 11 | 9.099 | +1.901 | 10.50 | 1.36 | 0.00 |
| Sc2 | 1 | 0.824 0.744 0.517 | 11 | 9.046 | +1.954 | 10.15 | 1.34 | 0.00 |
| Tl1 | 1 | 0.687 0.405 0.545 | 15 | 14.299 | +0.701 | 30.03 | 1.93 | 0.00 |
| Tl2 | 1 | 0.254 0.952 0.554 | 15 | 14.293 | +0.707 | 29.75 | 1.92 | 0.00 |
| Tl3 | 1 | 0.266 0.959 0.937 | 15 | 14.311 | +0.689 | 29.53 | 1.92 | +0.01 |
| Tl4 | 1 | 0.693 0.399 0.945 | 15 | 14.298 | +0.702 | 29.55 | 1.92 | +0.01 |
| Tl5 | 1 | 0.306 0.601 0.041 | 15 | 14.308 | +0.692 | 29.60 | 1.92 | +0.01 |
| Tl6 | 1 | 0.743 0.043 0.054 | 15 | 14.305 | +0.695 | 29.81 | 1.92 | 0.00 |
| Tl7 | 1 | 0.741 0.040 0.435 | 15 | 14.300 | +0.700 | 29.67 | 1.92 | 0.00 |
| Tl8 | 1 | 0.318 0.600 0.445 | 15 | 14.294 | +0.706 | 29.88 | 1.92 | 0.00 |
| Tl9 | 1 | 0.712 0.105 0.748 | 15 | 14.281 | +0.719 | 30.31 | 1.93 | +0.01 |
| Tl10 | 1 | 0.953 0.551 0.742 | 15 | 14.276 | +0.724 | 34.31 | 2.02 | +0.01 |
| Tl11 | 1 | 0.271 0.893 0.247 | 15 | 14.270 | +0.730 | 30.83 | 1.95 | +0.01 |
| Tl12 | 1 | 0.039 0.451 0.238 | 15 | 14.284 | +0.716 | 34.06 | 2.01 | +0.01 |
| Tl13 | 1 | 0.444 0.792 0.739 | 15 | 14.289 | +0.711 | 31.89 | 1.97 | +0.01 |
| Tl14 | 1 | 0.236 0.262 0.747 | 15 | 14.295 | +0.705 | 31.30 | 1.96 | 0.00 |
| Tl15 | 1 | 0.558 0.202 0.238 | 15 | 14.302 | +0.698 | 31.78 | 1.97 | 0.00 |
| Tl16 | 1 | 0.761 0.735 0.243 | 15 | 14.293 | +0.707 | 31.51 | 1.96 | 0.00 |
| Fe1 | 1 | 0.808 0.746 0.971 | 16 | 14.492 | +1.508 | 10.40 | 1.35 | +4.01 |
| Fe2 | 1 | 0.181 0.257 0.017 | 16 | 14.457 | +1.543 | 10.20 | 1.35 | +4.03 |
| Br1 | 1 | 0.528 0.805 0.060 | 7 | 7.603 | -0.603 | 31.57 | 1.96 | +0.10 |
| Br2 | 1 | 0.987 0.156 0.582 | 7 | 7.665 | -0.665 | 32.14 | 1.97 | 0.00 |
| Br3 | 1 | 0.010 0.842 0.076 | 7 | 7.602 | -0.602 | 31.18 | 1.95 | +0.10 |
| Br4 | 1 | 0.481 0.192 0.562 | 7 | 7.670 | -0.670 | 32.62 | 1.98 | 0.00 |
| Br5 | 1 | 0.156 0.414 0.573 | 7 | 7.683 | -0.683 | 37.07 | 2.07 | 0.00 |
| Br6 | 1 | 0.755 0.902 0.617 | 7 | 7.676 | -0.676 | 36.67 | 2.06 | 0.00 |
| Br7 | 1 | 0.737 0.901 0.877 | 7 | 7.617 | -0.617 | 35.29 | 2.03 | +0.09 |
| Br8 | 1 | 0.153 0.411 0.916 | 7 | 7.620 | -0.620 | 35.85 | 2.05 | +0.09 |
| Br9 | 1 | 0.846 0.591 0.069 | 7 | 7.618 | -0.618 | 35.55 | 2.04 | +0.09 |
| Br10 | 1 | 0.240 0.102 0.114 | 7 | 7.618 | -0.618 | 36.19 | 2.05 | +0.09 |
| Br11 | 1 | 0.264 0.094 0.375 | 7 | 7.679 | -0.679 | 36.34 | 2.05 | 0.00 |
| Br12 | 1 | 0.854 0.586 0.413 | 7 | 7.679 | -0.679 | 36.61 | 2.06 | 0.00 |
| Br13 | 1 | 0.102 0.716 0.883 | 7 | 7.603 | -0.603 | 35.89 | 2.05 | +0.10 |
| Br14 | 1 | 0.467 0.194 0.931 | 7 | 7.611 | -0.611 | 31.58 | 1.96 | +0.09 |
| Br15 | 1 | 0.377 0.367 0.113 | 7 | 7.595 | -0.595 | 35.58 | 2.04 | +0.09 |
| Br16 | 1 | 0.884 0.285 0.381 | 7 | 7.672 | -0.672 | 36.99 | 2.07 | 0.00 |
| Br17 | 1 | 0.985 0.160 0.910 | 7 | 7.602 | -0.602 | 31.24 | 1.95 | +0.09 |
| Br18 | 1 | 0.623 0.634 0.873 | 7 | 7.597 | -0.597 | 35.79 | 2.04 | +0.09 |
| Br19 | 1 | 0.526 0.810 0.427 | 7 | 7.672 | -0.672 | 32.67 | 1.98 | 0.00 |
| Br20 | 1 | 0.380 0.370 0.366 | 7 | 7.666 | -0.666 | 36.86 | 2.06 | 0.00 |
| Br21 | 1 | 0.712 0.973 0.244 | 7 | 7.648 | -0.648 | 35.88 | 2.05 | +0.01 |
| Br22 | 1 | 0.299 0.648 0.244 | 7 | 7.668 | -0.668 | 39.18 | 2.11 | +0.01 |
| Br23 | 1 | 0.286 0.019 0.745 | 7 | 7.647 | -0.647 | 35.90 | 2.05 | +0.01 |
| Br24 | 1 | 0.697 0.354 0.744 | 7 | 7.669 | -0.669 | 39.59 | 2.11 | +0.01 |
| Cl1 | 1 | 0.011 0.841 0.414 | 7 | 7.724 | -0.724 | 28.35 | 1.89 | 0.00 |
| Cl2 | 1 | 0.111 0.710 0.600 | 7 | 7.718 | -0.718 | 31.89 | 1.97 | 0.00 |
| Cl3 | 1 | 0.907 0.291 0.096 | 7 | 7.666 | -0.666 | 30.67 | 1.94 | +0.10 |
| Cl4 | 1 | 0.636 0.636 0.613 | 7 | 7.722 | -0.722 | 32.11 | 1.97 | 0.00 |

For an error bar the charges were found again in r²SCAN+U with lighter settings: 500 eV, a 2×1×1 mesh, a grid of 100×192×240 points and no rVV10.

```
* Integrated atomic properties
# Integrable properties 1 to 4
# Id   cp   ncp   Name  Z   mult     Volume            Pop             Lap          electrons
  1    1    1      Cl   17  --   1.91192667E+02  1.73873201E+01  3.81030872E-02  7.72445896E+00
  2    2    2      Cl   17  --   2.14977531E+02  1.85376363E+01 -6.06388985E-02  7.71847604E+00
  3    3    3      Cl   17  --   2.06895489E+02  1.82924786E+01 -1.09148214E-01  7.66936470E+00
  4    4    4      Cl   17  --   2.16602759E+02  1.77469020E+01 -2.36325529E-01  7.72285607E+00
  5    5    5      Sc   21  --   7.10668633E+01  2.26089266E+01 -4.74360667E-02  9.09675861E+00
  6    6    6      Sc   21  --   6.86266264E+01  1.89481126E+01 -6.25173478E-02  9.04380477E+00
  7    7    7      Fe   26  --   6.99798369E+01  2.46874057E+01  5.13878045E-02  1.44820049E+01
  8    8    8      Fe   26  --   6.85857916E+01  2.60209800E+01  9.85630340E-03  1.44473670E+01
  9    9    9      Br   35  --   2.13047140E+02  3.40794600E+01 -1.78737962E-01  7.60578703E+00
  10   10   10     Br   35  --   2.16794177E+02  3.43448305E+01 -8.71383863E-01  7.66544951E+00
  11   11   11     Br   35  --   2.10488219E+02  3.42873746E+01 -5.28491278E-02  7.60542260E+00
  12   12   12     Br   35  --   2.20031889E+02  3.91525755E+01  6.31766649E-01  7.67034460E+00
  13   13   13     Br   35  --   2.49793563E+02  3.40635217E+01  2.60480072E-01  7.68415167E+00
  14   14   14     Br   35  --   2.47539408E+02  3.43344858E+01  6.69414579E-03  7.67774755E+00
  15   15   15     Br   35  --   2.38244820E+02  3.43271241E+01 -1.72519149E-01  7.62053999E+00
  16   16   16     Br   35  --   2.41630654E+02  3.52775357E+01  2.28982170E-01  7.62350118E+00
  17   17   17     Br   35  --   2.39652889E+02  3.40150996E+01  2.31727939E-01  7.62178511E+00
  18   18   18     Br   35  --   2.44402231E+02  3.42674071E+01 -1.06846759E-01  7.62251408E+00
  19   19   19     Br   35  --   2.45248308E+02  3.49829526E+01  3.73390903E-01  7.68066918E+00
  20   20   20     Br   35  --   2.46755027E+02  3.41406220E+01 -1.29949248E-01  7.68064711E+00
  21   21   21     Br   35  --   2.42140387E+02  3.43878563E+01 -2.75821772E-01  7.60673242E+00
  22   22   22     Br   35  --   2.13062770E+02  3.41176974E+01 -2.67118267E-01  7.61371665E+00
  23   23   23     Br   35  --   2.40197381E+02  3.42529651E+01  7.29369961E-01  7.59885873E+00
  24   24   24     Br   35  --   2.49390511E+02  3.40832149E+01 -5.61409623E-01  7.67286857E+00
  25   25   25     Br   35  --   2.10841119E+02  3.39837278E+01 -7.61879793E-02  7.60574386E+00
  26   26   26     Br   35  --   2.41502188E+02  3.43032900E+01 -1.53930461E-02  7.60078865E+00
  27   27   27     Br   35  --   2.20333650E+02  3.40584664E+01 -2.00465887E-01  7.67216696E+00
  28   28   28     Br   35  --   2.48686424E+02  4.54560083E+01  3.71529584E-02  7.66700549E+00
  29   29   29     Br   35  --   2.42427361E+02  3.51703323E+01  2.84002328E+00  7.65213514E+00
  30   30   30     Br   35  --   2.64585595E+02  3.42154624E+01  1.32030361E+00  7.67224262E+00
  31   31   31     Br   35  --   2.42478946E+02  3.42636814E+01  1.08649185E+00  7.65043973E+00
  32   32   32     Br   35  --   2.67398089E+02  3.43254186E+01 -3.44471055E-01  7.67280668E+00
  33   33   33     Tl   81  --   2.02378519E+02  7.56589078E+01 -3.39780352E-01  1.42940069E+01
  34   34   34     Tl   81  --   2.00638170E+02  7.95276159E+01  7.95879171E-02  1.42894977E+01
  35   35   35     Tl   81  --   1.99080318E+02  7.65856714E+01 -8.71919827E-02  1.43085850E+01
  36   36   36     Tl   81  --   1.99086864E+02  7.51213302E+01 -3.47431254E-01  1.42942444E+01
  37   37   37     Tl   81  --   1.99479806E+02  7.51587482E+01 -2.34574771E-01  1.43040492E+01
  38   38   38     Tl   81  --   2.01095458E+02  7.81121317E+01  4.77170588E-01  1.43025634E+01
  39   39   39     Tl   81  --   2.00065156E+02  7.79389569E+01 -3.07380568E-01  1.42970530E+01
  40   40   40     Tl   81  --   2.01299039E+02  8.41297897E+01 -3.34216856E-01  1.42887989E+01
  41   41   41     Tl   81  --   2.04688502E+02  7.65973425E+01  6.49750323E-01  1.42792596E+01
  42   42   42     Tl   81  --   2.32003612E+02  7.81575298E+01  8.75521500E-02  1.42740636E+01
  43   43   43     Tl   81  --   2.08119496E+02  7.61814604E+01 -4.37336822E-01  1.42670043E+01
  44   44   44     Tl   81  --   2.30304450E+02  7.93044702E+01 -1.42103511E-01  1.42825714E+01
  45   45   45     Tl   81  --   2.15620679E+02  7.43516583E+01 -6.11422111E-02  1.42856659E+01
  46   46   46     Tl   81  --   2.11797542E+02  7.38018080E+01 -3.09746944E-01  1.42938677E+01
  47   47   47     Tl   81  --   2.14792239E+02  9.35560126E+01 -4.20813756E-01  1.42985565E+01
  48   48   48     Tl   81  --   2.13145574E+02  8.89261117E+01 -2.34885289E+00  1.42910568E+01
------------------------------------------------------------------------------------------------
  Sum                            1.01381957E+04  2.26723042E+03  3.54916097E-11  4.90000000E+02
```

critic2 took 15.8 s, reading the grids included, with 16 threads (AMD EPYC).

Then they were found with those settings in the hybrid HSE06, with no U.

```
       N       E                     dE             d eps       ncg     rms          rms(c)
DAV:   1    -0.202371313080E+03   -0.20237E+03   -0.92776E+00  3360   0.134E+01    0.194E+00
DAV:   2    -0.202462485664E+03   -0.91173E-01   -0.71093E-01  4320   0.496E+00    0.190E+00
DAV:   3    -0.202452841525E+03    0.96441E-02   -0.46788E-02  3648   0.137E+00    0.149E+00
DAV:   4    -0.202447136527E+03    0.57050E-02   -0.13714E-02  2864   0.643E-01    0.114E+00
DAV:   5    -0.202444976972E+03    0.21596E-02   -0.70647E-03  2416   0.443E-01    0.866E-01
DAV:   6    -0.202444039690E+03    0.93728E-03   -0.29997E-03  1680   0.341E-01    0.650E-01
DAV:   7    -0.202443441471E+03    0.59822E-03   -0.13947E-03  1504   0.334E-01    0.488E-01
DAV:   8    -0.202443081019E+03    0.36045E-03   -0.11321E-03  1504   0.310E-01    0.365E-01
DAV:   9    -0.202442867885E+03    0.21313E-03   -0.93497E-04  1472   0.320E-01    0.274E-01
DAV:  10    -0.202442743899E+03    0.12399E-03   -0.83266E-04  1472   0.303E-01    0.207E-01
DAV:  11    -0.202442684069E+03    0.59831E-04   -0.81474E-04  1392   0.291E-01    0.155E-01
DAV:  12    -0.202442654818E+03    0.29251E-04   -0.68583E-04  1280   0.291E-01    0.117E-01
DAV:  13    -0.202442648525E+03    0.62933E-05   -0.65995E-04  1280   0.262E-01    0.883E-02
DAV:  14    -0.202442651387E+03   -0.28623E-05   -0.55492E-04  1280   0.265E-01
   1 F= -.20244265E+03 E0= -.20244265E+03  d E =-.102740E-46  mag=    10.0000
```

```
* Integrated atomic properties
# Integrable properties 1 to 4
# Id   cp   ncp   Name  Z   mult     Volume            Pop             Lap          electrons
  1    1    1      Cl   17  --   1.91583412E+02  1.74045406E+01  3.03803036E-02  7.74338103E+00
  2    2    2      Cl   17  --   2.15426764E+02  1.85557894E+01 -2.87084849E-02  7.73836581E+00
  3    3    3      Cl   17  --   2.06844532E+02  1.82995485E+01 -1.65975168E-01  7.67363675E+00
  4    4    4      Cl   17  --   2.17097487E+02  1.77643944E+01 -2.09890629E-01  7.74163120E+00
  5    5    5      Sc   21  --   7.05271573E+01  2.25606206E+01 -4.34672614E-02  9.04990189E+00
  6    6    6      Sc   21  --   6.81134090E+01  1.88999011E+01 -6.37281196E-02  8.99735691E+00
  7    7    7      Fe   26  --   7.08176224E+01  2.47036268E+01  5.44728319E-02  1.45000986E+01
  8    8    8      Fe   26  --   6.93893181E+01  2.60362167E+01  1.18272785E-02  1.44644620E+01
  9    9    9      Br   35  --   2.13217578E+02  3.40868915E+01 -2.26577990E-01  7.61012580E+00
  10   10   10     Br   35  --   2.17369632E+02  3.43622485E+01 -9.25568451E-01  7.68426075E+00
  11   11   11     Br   35  --   2.10691986E+02  3.42954086E+01 -3.26580306E-02  7.61048547E+00
  12   12   12     Br   35  --   2.20588044E+02  3.91695244E+01  6.61205228E-01  7.68884777E+00
  13   13   13     Br   35  --   2.50501080E+02  3.40811919E+01  3.39720613E-01  7.70369704E+00
  14   14   14     Br   35  --   2.48312651E+02  3.43518712E+01  5.59063686E-02  7.69684727E+00
  15   15   15     Br   35  --   2.38479824E+02  3.43352286E+01 -1.62617581E-01  7.62566516E+00
  16   16   16     Br   35  --   2.41882551E+02  3.52864834E+01  2.48189660E-01  7.62869273E+00
  17   17   17     Br   35  --   2.39917724E+02  3.40240210E+01  1.87986033E-01  7.62711148E+00
  18   18   18     Br   35  --   2.44692872E+02  3.42753338E+01  6.15538338E-02  7.62747746E+00
  19   19   19     Br   35  --   2.45931580E+02  3.50001706E+01  3.06384923E-01  7.69949392E+00
  20   20   20     Br   35  --   2.47461549E+02  3.41580294E+01 -5.98628613E-02  7.70021754E+00
  21   21   21     Br   35  --   2.42304797E+02  3.43954245E+01 -2.81867002E-01  7.61086084E+00
  22   22   22     Br   35  --   2.13280674E+02  3.41263956E+01 -2.25711852E-01  7.61927336E+00
  23   23   23     Br   35  --   2.40462063E+02  3.42611467E+01  7.41793376E-01  7.60358620E+00
  24   24   24     Br   35  --   2.50046950E+02  3.41007991E+01 -5.77654896E-01  7.69211706E+00
  25   25   25     Br   35  --   2.11063177E+02  3.39918360E+01 -7.13588243E-02  7.61083537E+00
  26   26   26     Br   35  --   2.41775702E+02  3.43116367E+01 -3.35868967E-02  7.60559765E+00
  27   27   27     Br   35  --   2.20956692E+02  3.40748640E+01 -1.08342728E-01  7.69046977E+00
  28   28   28     Br   35  --   2.49289006E+02  4.54730433E+01  6.57496626E-02  7.68519093E+00
  29   29   29     Br   35  --   2.43265917E+02  3.51876329E+01  2.78102109E+00  7.66940696E+00
  30   30   30     Br   35  --   2.65472974E+02  3.42334556E+01  1.40487908E+00  7.68994378E+00
  31   31   31     Br   35  --   2.43302329E+02  3.42808516E+01  1.05340089E+00  7.66753344E+00
  32   32   32     Br   35  --   2.68281598E+02  3.43435217E+01 -3.10436678E-01  7.69027401E+00
  33   33   33     Tl   81  --   2.01490121E+02  7.56386061E+01 -4.13535851E-01  1.42769743E+01
  34   34   34     Tl   81  --   1.99808442E+02  7.95066086E+01  4.82855441E-02  1.42719619E+01
  35   35   35     Tl   81  --   1.98181728E+02  7.65670740E+01 -1.25587517E-01  1.42884547E+01
  36   36   36     Tl   81  --   1.98165540E+02  7.51032171E+01 -3.91632596E-01  1.42742045E+01
  37   37   37     Tl   81  --   1.98550408E+02  7.51407793E+01 -2.53784948E-01  1.42842529E+01
  38   38   38     Tl   81  --   2.00223059E+02  7.80933569E+01  3.74888816E-01  1.42824059E+01
  39   39   39     Tl   81  --   1.99207237E+02  7.79181974E+01 -2.19189595E-01  1.42796423E+01
  40   40   40     Tl   81  --   2.00442813E+02  8.41094717E+01 -4.10062269E-01  1.42720088E+01
  41   41   41     Tl   81  --   2.03886965E+02  7.65784051E+01  6.06200935E-01  1.42610910E+01
  42   42   42     Tl   81  --   2.31313535E+02  7.81379864E+01  1.13899488E-01  1.42549777E+01
  43   43   43     Tl   81  --   2.07333326E+02  7.61620437E+01 -4.42252212E-01  1.42485555E+01
  44   44   44     Tl   81  --   2.29630523E+02  7.92853745E+01 -2.12930241E-01  1.42641599E+01
  45   45   45     Tl   81  --   2.14700578E+02  7.43325374E+01 -5.00907392E-02  1.42673735E+01
  46   46   46     Tl   81  --   2.10823974E+02  7.37817450E+01 -2.95188015E-01  1.42744810E+01
  47   47   47     Tl   81  --   2.13890627E+02  9.35374656E+01 -3.79407246E-01  1.42808609E+01
  48   48   48     Tl   81  --   2.12198204E+02  8.89058956E+01 -2.42607128E+00  1.42717497E+01
------------------------------------------------------------------------------------------------
  Sum                            1.01381957E+04  2.26723041E+03 -2.34612330E-12  4.90000000E+02
```

The error bar is the root of the sum of the squares of the two changes in each element's mean. It covers the settings and the choice between these two functionals, and not the choice of how to divide space.

| Element | First run (e) | Lighter settings (e) | HSE06 (e) | ± |
| --- | --- | --- | --- | --- |
| Sc | +1.928 | +1.930 | +1.976 | 0.047 |
| Tl | +0.706 | +0.709 | +0.728 | 0.019 |
| Fe | +1.526 | +1.535 | +1.518 | 0.020 |
| Br | -0.641 | -0.643 | -0.656 | 0.013 |
| Cl | -0.708 | -0.709 | -0.724 | 0.015 |

Hirshfeld's rule divides space otherwise. It shares the density at each point among the atoms in proportion to their free, neutral densities, and usually gives smaller charges. Here it was applied to the smooth valence density of the first run.

```
* Integrated atomic properties
# Integrable properties 1 to 4
# Id   cp   ncp   Name  Z   mult     Volume            Pop             Lap          electrons
  1    1    1      Cl   17  --   1.51364311E+02  1.70693668E+01 -1.14976417E+00  7.20961256E+00
  2    2    2      Cl   17  --   1.64937300E+02  1.71951838E+01 -1.12913717E+00  7.20919118E+00
  3    3    3      Cl   17  --   1.63791658E+02  1.77375221E+01 -9.55005446E-01  7.20073813E+00
  4    4    4      Cl   17  --   1.65017365E+02  1.68283139E+01 -1.14590077E+00  7.20489523E+00
  5    5    5      Sc   21  --   1.79348895E+02  2.12789804E+01  2.99771128E+00  1.06886409E+01
  6    6    6      Sc   21  --   1.79040223E+02  2.02544021E+01  3.19779361E+00  1.06811807E+01
  7    7    7      Fe   26  --   1.33089293E+02  2.65951470E+01  1.62745433E+00  1.56542383E+01
  8    8    8      Fe   26  --   1.32734636E+02  2.46493436E+01  1.71660112E+00  1.56489985E+01
  9    9    9      Br   35  --   1.80417730E+02  3.39607253E+01 -7.98819251E-01  7.17132649E+00
  10   10   10     Br   35  --   1.80665069E+02  3.39135473E+01 -9.68165417E-01  7.18220303E+00
  11   11   11     Br   35  --   1.79211294E+02  3.49218576E+01 -7.94013809E-01  7.17257844E+00
  12   12   12     Br   35  --   1.81782046E+02  3.51505353E+01 -9.86409973E-01  7.18209461E+00
  13   13   13     Br   35  --   1.99823666E+02  3.41116154E+01 -1.00150388E+00  7.18689754E+00
  14   14   14     Br   35  --   1.99754833E+02  3.36224080E+01 -9.76487091E-01  7.19042596E+00
  15   15   15     Br   35  --   1.97739987E+02  3.38636127E+01 -8.03170984E-01  7.18800112E+00
  16   16   16     Br   35  --   1.98714965E+02  3.40149336E+01 -8.13199228E-01  7.18737187E+00
  17   17   17     Br   35  --   1.97270129E+02  3.38033827E+01 -8.12493808E-01  7.18404801E+00
  18   18   18     Br   35  --   2.01629198E+02  3.41388696E+01 -7.96838994E-01  7.19295112E+00
  19   19   19     Br   35  --   1.98138836E+02  3.40819701E+01 -9.89061532E-01  7.18959642E+00
  20   20   20     Br   35  --   1.98497550E+02  3.36537808E+01 -9.89806063E-01  7.18760040E+00
  21   21   21     Br   35  --   2.00226343E+02  3.41990483E+01 -7.76242257E-01  7.17928624E+00
  22   22   22     Br   35  --   1.80053191E+02  3.38373383E+01 -8.13001728E-01  7.17587267E+00
  23   23   23     Br   35  --   1.98645127E+02  3.45309155E+01 -7.88534328E-01  7.16244184E+00
  24   24   24     Br   35  --   2.00886940E+02  3.48275072E+01 -9.72249014E-01  7.18869459E+00
  25   25   25     Br   35  --   1.79306547E+02  3.48809809E+01 -7.94580824E-01  7.17254580E+00
  26   26   26     Br   35  --   1.99304988E+02  3.45041930E+01 -7.93327739E-01  7.16358460E+00
  27   27   27     Br   35  --   1.81594741E+02  3.41335572E+01 -9.83056315E-01  7.18234959E+00
  28   28   28     Br   35  --   2.00621148E+02  3.46337221E+01 -9.76457132E-01  7.17687263E+00
  29   29   29     Br   35  --   1.98542821E+02  3.39801456E+01 -7.90129157E-01  7.25061685E+00
  30   30   30     Br   35  --   2.11554844E+02  3.48368110E+01 -8.06724576E-01  7.27019201E+00
  31   31   31     Br   35  --   1.98982878E+02  3.44634010E+01 -7.90029772E-01  7.25000706E+00
  32   32   32     Br   35  --   2.12886704E+02  3.47044072E+01 -8.04784409E-01  7.27151997E+00
  33   33   33     Tl   81  --   2.55623018E+02  7.90084844E+01  9.50258083E-01  1.47418721E+01
  34   34   34     Tl   81  --   2.47138802E+02  7.43760846E+01  9.52974180E-01  1.47319804E+01
  35   35   35     Tl   81  --   2.46780549E+02  9.46123811E+01  9.92900299E-01  1.47700406E+01
  36   36   36     Tl   81  --   2.54666105E+02  8.04879538E+01  1.05914760E+00  1.47750786E+01
  37   37   37     Tl   81  --   2.53696360E+02  8.07158601E+01  1.02073679E+00  1.47763204E+01
  38   38   38     Tl   81  --   2.48687379E+02  7.66015694E+01  9.91327738E-01  1.47571811E+01
  39   39   39     Tl   81  --   2.46528675E+02  7.75103712E+01  9.44592395E-01  1.47415171E+01
  40   40   40     Tl   81  --   2.55230647E+02  8.97894567E+01  9.77708162E-01  1.47432986E+01
  41   41   41     Tl   81  --   2.56088566E+02  7.75677921E+01  9.86584745E-01  1.47277949E+01
  42   42   42     Tl   81  --   2.95096036E+02  7.56074939E+01  9.74645995E-01  1.47091944E+01
  43   43   43     Tl   81  --   2.61402725E+02  7.51125834E+01  1.00922668E+00  1.47169584E+01
  44   44   44     Tl   81  --   2.91541190E+02  7.71868084E+01  9.60530600E-01  1.47179626E+01
  45   45   45     Tl   81  --   2.77104146E+02  7.70440932E+01  9.85243998E-01  1.47305401E+01
  46   46   46     Tl   81  --   2.63729058E+02  7.80887296E+01  9.48838317E-01  1.47346340E+01
  47   47   47     Tl   81  --   2.74319604E+02  8.05181376E+01  9.47055055E-01  1.47368486E+01
  48   48   48     Tl   81  --   2.64987620E+02  7.53383017E+01  9.57563866E-01  1.47322044E+01
------------------------------------------------------------------------------------------------
  Sum                            1.01381957E+04  2.25394363E+03  1.71272829E-09  4.90000001E+02
```

critic2 took 54.1 s, reading the grids included, with 16 threads (AMD EPYC).

| Element | Valence | Mean N | Hirshfeld charge (e) | Bader charge (e) |
| --- | --- | --- | --- | --- |
| Sc | 11 | 10.685 | +0.315 | +1.928 |
| Tl | 15 | 14.740 | +0.260 | +0.706 |
| Fe | 16 | 15.652 | +0.348 | +1.526 |
| Br | 7 | 7.194 | -0.194 | -0.641 |
| Cl | 7 | 7.206 | -0.206 | -0.708 |

The nominal charges are oxidation states that were assumed with the composition, and not calculated, so they need not be this structure's. Against them the mean Bader charges are Sc +1.93 for +3 (64%), Tl +0.71 for +1 (71%), Fe +1.53 for +3 (51%), Br -0.64 for -1 (64%) and Cl -0.71 for -1 (71%).

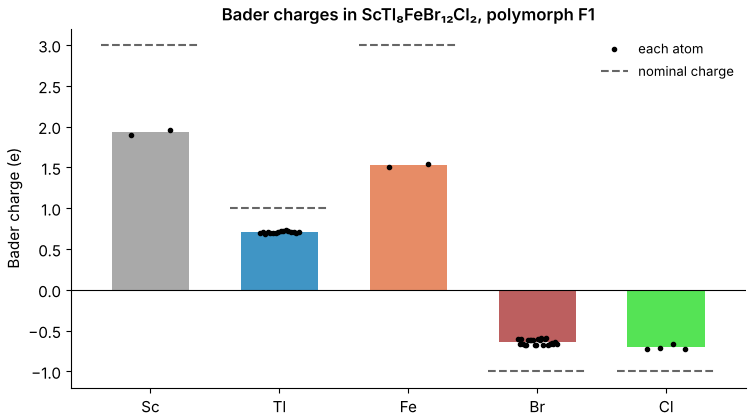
Ordering F1-833 (P1). The Bader charge of each atom (dots) and each element's mean (bars), with the assumed nominal charges (dashed).

Neighbours are pairs with no third atom in the sphere that they span, and within 1.2 times either atom's nearest distance, with each distance scaled by the two covalent radii. A contact with under a fifth of the density of the densest one between the same elements is left out, as is one whose line dips twice. Along each pair's straight line the density of all electrons was interpolated, and its least value found. That lies close to the bond critical point of an unbent bond. It is low where closed shells touch, and higher where electrons are shared. Its place divides the distance into two radii.

| Pair | Distance (Å) | In the cell | Least density (e/Å³) | First radius (Å) | Second radius (Å) |
| --- | --- | --- | --- | --- | --- |
| Fe2–Cl3 | 2.347 | 1 | 0.463 | 1.06 | 1.29 |
| Sc2–Cl2 | 2.465 | 1 | 0.372 | 1.13 | 1.33 |
| Sc2–Cl1 | 2.479 | 1 | 0.359 | 1.14 | 1.34 |
| Sc2–Cl4 | 2.487 | 1 | 0.353 | 1.14 | 1.34 |
| Fe1–Br13 | 2.543 | 1 | 0.374 | 1.12 | 1.42 |
| Fe1–Br18 | 2.545 | 1 | 0.371 | 1.12 | 1.43 |
| Fe2–Br15 | 2.546 | 1 | 0.370 | 1.12 | 1.43 |
| Fe1–Br3 | 2.551 | 1 | 0.367 | 1.12 | 1.43 |
| Fe1–Br1 | 2.554 | 1 | 0.366 | 1.12 | 1.43 |
| Fe2–Br17 | 2.556 | 1 | 0.363 | 1.12 | 1.43 |
| Fe2–Br14 | 2.574 | 1 | 0.351 | 1.13 | 1.44 |
| Fe1–Br7 | 2.591 | 1 | 0.340 | 1.14 | 1.45 |
| Fe1–Br9 | 2.596 | 1 | 0.337 | 1.14 | 1.45 |
| Fe2–Br10 | 2.600 | 1 | 0.334 | 1.14 | 1.46 |
| Fe2–Br8 | 2.608 | 1 | 0.329 | 1.15 | 1.46 |
| Sc1–Br2 | 2.631 | 1 | 0.315 | 1.16 | 1.47 |
| Sc1–Br16 | 2.638 | 1 | 0.312 | 1.16 | 1.48 |
| Sc1–Br4 | 2.645 | 1 | 0.308 | 1.16 | 1.48 |
| Sc1–Br20 | 2.647 | 1 | 0.306 | 1.16 | 1.48 |
| Sc2–Br6 | 2.672 | 1 | 0.288 | 1.18 | 1.50 |
| Sc1–Br5 | 2.674 | 1 | 0.288 | 1.18 | 1.50 |
| Sc1–Br11 | 2.676 | 1 | 0.286 | 1.18 | 1.50 |
| Sc2–Br12 | 2.679 | 1 | 0.284 | 1.18 | 1.50 |
| Sc2–Br19 | 2.691 | 1 | 0.277 | 1.18 | 1.51 |
| Tl3–Br23 | 3.134 | 1 | 0.161 | 1.54 | 1.60 |
| Tl7–Br21 | 3.143 | 1 | 0.158 | 1.54 | 1.60 |
| Tl6–Br21 | 3.161 | 1 | 0.153 | 1.55 | 1.61 |
| Tl2–Br23 | 3.165 | 1 | 0.152 | 1.55 | 1.61 |
| Tl5–Br1 | 3.196 | 1 | 0.142 | 1.57 | 1.63 |
| Tl16–Br21 | 3.199 | 1 | 0.141 | 1.57 | 1.63 |
| Tl8–Br19 | 3.201 | 1 | 0.140 | 1.57 | 1.63 |
| Tl4–Br14 | 3.206 | 1 | 0.139 | 1.57 | 1.64 |
| Tl15–Br15 | 3.208 | 1 | 0.139 | 1.57 | 1.64 |
| Tl1–Br24 | 3.226 | 1 | 0.136 | 1.58 | 1.65 |
| Tl13–Br18 | 3.226 | 1 | 0.135 | 1.58 | 1.65 |
| Tl13–Br23 | 3.228 | 1 | 0.137 | 1.58 | 1.65 |
| Tl10–Br24 | 3.230 | 1 | 0.136 | 1.58 | 1.65 |
| Tl15–Br21 | 3.230 | 1 | 0.137 | 1.58 | 1.65 |
| Tl1–Br4 | 3.231 | 1 | 0.132 | 1.58 | 1.65 |
| Tl4–Br24 | 3.233 | 1 | 0.134 | 1.58 | 1.65 |
| Tl8–Br22 | 3.238 | 1 | 0.133 | 1.59 | 1.65 |
| Tl12–Br22 | 3.241 | 1 | 0.133 | 1.59 | 1.65 |
| Tl6–Br17 | 3.248 | 1 | 0.130 | 1.59 | 1.66 |
| Tl14–Br23 | 3.256 | 1 | 0.128 | 1.60 | 1.66 |
| Tl15–Br20 | 3.264 | 1 | 0.124 | 1.60 | 1.66 |
| Tl5–Br22 | 3.267 | 1 | 0.126 | 1.60 | 1.67 |
| Tl9–Br23 | 3.267 | 1 | 0.128 | 1.60 | 1.67 |
| Tl5–Br13 | 3.268 | 1 | 0.125 | 1.60 | 1.67 |
| Tl3–Br3 | 3.269 | 1 | 0.125 | 1.60 | 1.67 |
| Tl11–Br22 | 3.271 | 1 | 0.126 | 1.60 | 1.67 |
| Tl6–Br3 | 3.289 | 1 | 0.120 | 1.61 | 1.68 |
| Tl13–Br6 | 3.300 | 1 | 0.117 | 1.62 | 1.68 |
| Tl12–Br15 | 3.301 | 1 | 0.117 | 1.62 | 1.68 |
| Tl15–Br10 | 3.308 | 1 | 0.116 | 1.62 | 1.69 |
| Tl5–Br9 | 3.311 | 1 | 0.115 | 1.62 | 1.69 |
| Tl7–Br2 | 3.311 | 1 | 0.116 | 1.62 | 1.69 |
| Tl10–Br18 | 3.313 | 1 | 0.114 | 1.62 | 1.69 |
| Tl9–Br24 | 3.315 | 1 | 0.116 | 1.62 | 1.69 |
| Tl4–Br8 | 3.316 | 1 | 0.114 | 1.62 | 1.69 |
| Tl2–Br2 | 3.318 | 1 | 0.114 | 1.63 | 1.69 |
| Tl9–Br17 | 3.320 | 1 | 0.106 | 1.63 | 1.69 |
| Tl10–Br13 | 3.326 | 1 | 0.113 | 1.63 | 1.70 |
| Tl8–Br20 | 3.329 | 1 | 0.111 | 1.63 | 1.70 |
| Tl12–Br20 | 3.331 | 1 | 0.109 | 1.63 | 1.70 |
| Tl1–Br16 | 3.332 | 1 | 0.111 | 1.63 | 1.70 |
| Tl11–Br21 | 3.340 | 1 | 0.112 | 1.64 | 1.70 |
| Tl9–Br2 | 3.341 | 1 | 0.102 | 1.64 | 1.70 |
| Tl3–Br17 | 3.344 | 1 | 0.108 | 1.64 | 1.71 |
| Tl5–Br15 | 3.345 | 1 | 0.108 | 1.64 | 1.71 |
| Tl15–Br11 | 3.350 | 1 | 0.106 | 1.64 | 1.71 |
| Tl2–Br19 | 3.354 | 1 | 0.106 | 1.64 | 1.71 |
| Tl12–Br16 | 3.357 | 1 | 0.106 | 1.64 | 1.71 |
| Tl8–Br12 | 3.358 | 1 | 0.105 | 1.65 | 1.71 |
| Tl11–Br3 | 3.359 | 1 | 0.099 | 1.65 | 1.71 |
| Tl11–Br11 | 3.363 | 1 | 0.098 | 1.65 | 1.72 |
| Tl4–Br18 | 3.369 | 1 | 0.103 | 1.65 | 1.72 |
| Tl14–Br8 | 3.369 | 1 | 0.104 | 1.65 | 1.72 |
| Tl13–Br7 | 3.371 | 1 | 0.102 | 1.65 | 1.72 |
| Tl3–Br1 | 3.374 | 1 | 0.103 | 1.65 | 1.72 |
| Tl6–Br7 | 3.376 | 1 | 0.103 | 1.65 | 1.72 |
| Tl7–Br4 | 3.381 | 1 | 0.101 | 1.66 | 1.72 |
| Tl1–Br5 | 3.382 | 1 | 0.101 | 1.66 | 1.72 |
| Tl3–Br10 | 3.392 | 1 | 0.101 | 1.66 | 1.73 |
| Tl6–Br14 | 3.394 | 1 | 0.099 | 1.66 | 1.73 |
| Tl2–Br11 | 3.397 | 1 | 0.099 | 1.66 | 1.73 |
| Tl16–Br9 | 3.397 | 1 | 0.100 | 1.66 | 1.73 |
| Tl9–Br7 | 3.399 | 1 | 0.092 | 1.70 | 1.70 |
| Tl16–Br12 | 3.400 | 1 | 0.099 | 1.67 | 1.73 |
| Tl7–Br6 | 3.405 | 1 | 0.098 | 1.67 | 1.74 |
| Tl1–Br12 | 3.406 | 1 | 0.097 | 1.67 | 1.74 |
| Tl8–Br5 | 3.409 | 1 | 0.096 | 1.67 | 1.74 |
| Tl5–Br8 | 3.415 | 1 | 0.095 | 1.67 | 1.74 |
| Tl9–Br6 | 3.418 | 1 | 0.088 | 1.67 | 1.74 |
| Tl4–Br9 | 3.419 | 1 | 0.095 | 1.68 | 1.74 |
| Tl14–Br17 | 3.434 | 1 | 0.091 | 1.68 | 1.75 |
| Tl14–Br5 | 3.444 | 1 | 0.091 | 1.69 | 1.76 |
| Tl15–Br16 | 3.451 | 1 | 0.086 | 1.69 | 1.76 |
| Tl16–Br1 | 3.453 | 1 | 0.088 | 1.69 | 1.76 |
| Tl7–Br19 | 3.461 | 1 | 0.087 | 1.70 | 1.77 |
| Tl14–Br14 | 3.468 | 1 | 0.086 | 1.70 | 1.77 |
| Tl3–Br14 | 3.473 | 1 | 0.085 | 1.70 | 1.77 |
| Tl14–Br2 | 3.479 | 1 | 0.084 | 1.70 | 1.77 |
| Tl16–Br3 | 3.479 | 1 | 0.084 | 1.70 | 1.77 |
| Tl13–Br13 | 3.485 | 1 | 0.080 | 1.74 | 1.74 |
| Tl11–Br10 | 3.487 | 1 | 0.078 | 1.74 | 1.74 |
| Tl4–Br15 | 3.499 | 1 | 0.082 | 1.71 | 1.78 |
| Tl16–Br19 | 3.499 | 1 | 0.081 | 1.71 | 1.78 |
| Tl16–Br22 | 3.506 | 1 | 0.082 | 1.72 | 1.79 |
| Tl5–Br18 | 3.513 | 1 | 0.079 | 1.72 | 1.79 |
| Tl14–Br4 | 3.521 | 1 | 0.078 | 1.73 | 1.80 |
| Tl12–Br9 | 3.522 | 1 | 0.075 | 1.73 | 1.80 |
| Tl14–Br24 | 3.523 | 1 | 0.080 | 1.73 | 1.80 |
| Tl10–Br5 | 3.530 | 1 | 0.074 | 1.73 | 1.80 |
| Tl7–Br16 | 3.539 | 1 | 0.077 | 1.73 | 1.80 |
| Tl12–Br12 | 3.542 | 1 | 0.072 | 1.74 | 1.81 |
| Tl6–Br1 | 3.546 | 1 | 0.074 | 1.74 | 1.81 |
| Tl9–Br4 | 3.551 | 1 | 0.069 | 1.74 | 1.81 |
| Tl11–Br19 | 3.554 | 1 | 0.068 | 1.74 | 1.81 |
| Tl3–Br13 | 3.555 | 1 | 0.074 | 1.74 | 1.81 |
| Tl3–Br7 | 3.562 | 1 | 0.075 | 1.75 | 1.82 |
| Tl9–Br14 | 3.578 | 1 | 0.066 | 1.75 | 1.82 |
| Tl10–Br8 | 3.594 | 1 | 0.066 | 1.76 | 1.83 |
| Tl7–Br11 | 3.598 | 1 | 0.069 | 1.76 | 1.83 |
| Tl2–Br4 | 3.607 | 1 | 0.066 | 1.77 | 1.84 |
| Tl1–Br20 | 3.609 | 1 | 0.067 | 1.77 | 1.84 |
| Tl11–Br1 | 3.646 | 1 | 0.057 | 1.79 | 1.86 |
| Tl2–Br6 | 3.761 | 1 | 0.050 | 1.84 | 1.92 |
| Tl2–Br6 | 3.763 | 1 | 0.053 | 1.84 | 1.92 |
| Tl6–Br10 | 3.769 | 1 | 0.049 | 1.85 | 1.92 |
| Tl6–Br10 | 3.776 | 1 | 0.052 | 1.85 | 1.93 |
| Tl1–Br5 | 3.813 | 1 | 0.048 | 1.87 | 1.94 |
| Tl4–Br17 | 3.824 | 1 | 0.044 | 1.87 | 1.95 |
| Tl4–Cl3 | 3.157 | 1 | 0.127 | 1.58 | 1.58 |
| Tl13–Cl4 | 3.175 | 1 | 0.122 | 1.59 | 1.59 |
| Tl2–Cl1 | 3.193 | 1 | 0.119 | 1.60 | 1.60 |
| Tl8–Cl2 | 3.196 | 1 | 0.118 | 1.60 | 1.60 |
| Tl10–Cl4 | 3.246 | 1 | 0.106 | 1.62 | 1.62 |
| Tl12–Cl3 | 3.259 | 1 | 0.105 | 1.63 | 1.63 |
| Tl7–Cl1 | 3.275 | 1 | 0.101 | 1.64 | 1.64 |
| Tl1–Cl4 | 3.280 | 1 | 0.101 | 1.64 | 1.64 |
| Tl10–Cl2 | 3.295 | 1 | 0.098 | 1.65 | 1.65 |
| Tl11–Cl1 | 3.300 | 1 | 0.091 | 1.65 | 1.65 |
| Tl13–Cl2 | 3.445 | 1 | 0.072 | 1.76 | 1.69 |
| Tl2–Cl2 | 3.485 | 1 | 0.069 | 1.74 | 1.74 |
| Tl8–Cl4 | 3.533 | 1 | 0.064 | 1.77 | 1.77 |
| Tl16–Cl1 | 3.554 | 1 | 0.060 | 1.78 | 1.78 |
| Tl15–Cl3 | 3.560 | 1 | 0.058 | 1.82 | 1.74 |
| Sc1–Tl1 | 4.246 | 1 | 0.039 | 2.17 | 2.08 |
| Tl15–Tl6 | 3.821 | 1 | 0.046 | 1.91 | 1.91 |
| Tl13–Tl2 | 3.868 | 1 | 0.042 | 1.93 | 1.93 |
| Tl14–Tl9 | 3.967 | 1 | 0.034 | 1.98 | 1.98 |
| Tl1–Tl8 | 3.992 | 1 | 0.035 | 2.00 | 2.00 |
| Tl15–Tl7 | 3.997 | 1 | 0.035 | 2.00 | 2.00 |
| Tl13–Tl3 | 4.027 | 1 | 0.033 | 2.01 | 2.01 |
| Tl11–Tl16 | 4.053 | 1 | 0.030 | 2.03 | 2.03 |
| Tl3–Tl6 | 4.056 | 1 | 0.030 | 2.03 | 2.03 |
| Tl4–Tl5 | 4.115 | 1 | 0.029 | 2.06 | 2.06 |
| Tl2–Tl7 | 4.129 | 1 | 0.027 | 2.06 | 2.06 |
| Tl12–Tl5 | 4.160 | 1 | 0.028 | 2.08 | 2.08 |
| Tl1–Tl10 | 4.164 | 1 | 0.027 | 2.08 | 2.08 |
| Tl10–Tl4 | 4.228 | 1 | 0.026 | 2.11 | 2.11 |
| Tl11–Tl16 | 4.239 | 1 | 0.022 | 2.12 | 2.12 |
| Tl12–Tl16 | 4.243 | 1 | 0.023 | 2.12 | 2.12 |

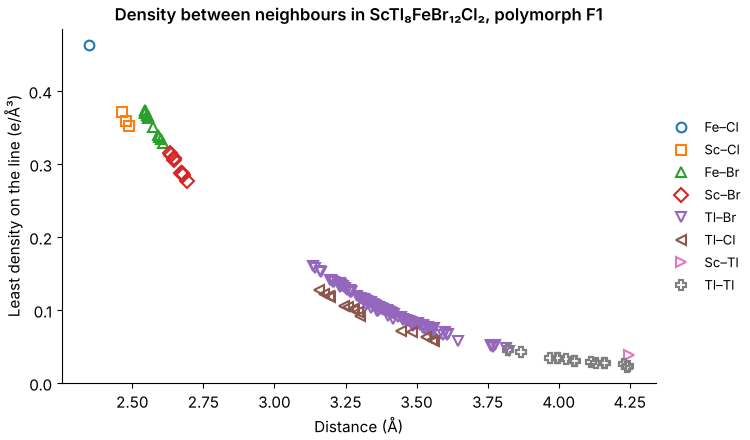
Ordering F1-833 (P1). The least electron density on the straight line between each pair of neighbours, against their distance.

This is the density in e/Å³ along the densest contact of each pair of elements, against the share of the way from the first atom to the second.

| Share | Fe–Cl, 2.35 Å | Sc–Cl, 2.46 Å | Fe–Br, 2.54 Å | Sc–Br, 2.63 Å | Tl–Br, 3.13 Å | Tl–Cl, 3.16 Å | Sc–Tl, 4.25 Å | Tl–Tl, 3.82 Å |
| --- | --- | --- | --- | --- | --- | --- | --- | --- |
| 0.15 | 20.8 | 8.27 | 17.7 | 7.78 | 16.2 | 15.8 | 2.65 | 8.72 |
| 0.20 | 9.91 | 5.63 | 7.47 | 4.92 | 6.28 | 6.1 | 0.695 | 2.69 |
| 0.25 | 4.12 | 3.11 | 2.87 | 2.49 | 2.4 | 2.32 | 0.193 | 0.939 |
| 0.30 | 1.75 | 1.54 | 1.19 | 1.16 | 1 | 0.966 | 0.0835 | 0.388 |
| 0.35 | 0.853 | 0.77 | 0.598 | 0.569 | 0.478 | 0.454 | 0.0583 | 0.179 |
| 0.40 | 0.539 | 0.457 | 0.407 | 0.357 | 0.263 | 0.24 | 0.0489 | 0.0928 |
| 0.45 | 0.463 | 0.372 | 0.375 | 0.315 | 0.177 | 0.151 | 0.0425 | 0.0562 |
| 0.50 | 0.507 | 0.406 | 0.42 | 0.36 | 0.162 | 0.127 | 0.039 | 0.0459 |
| 0.55 | 0.634 | 0.524 | 0.525 | 0.466 | 0.2 | 0.151 | 0.0411 | 0.0556 |
| 0.60 | 0.843 | 0.725 | 0.702 | 0.64 | 0.294 | 0.229 | 0.0556 | 0.0916 |
| 0.65 | 1.14 | 1.02 | 0.958 | 0.896 | 0.469 | 0.389 | 0.0992 | 0.178 |
| 0.70 | 1.53 | 1.42 | 1.32 | 1.25 | 0.762 | 0.68 | 0.216 | 0.386 |
| 0.75 | 1.92 | 1.85 | 2.02 | 1.87 | 1.22 | 1.15 | 0.546 | 0.941 |
| 0.80 | 2.53 | 2.35 | 4.73 | 4.06 | 2.12 | 1.75 | 1.64 | 2.7 |
| 0.85 | 7.11 | 5.67 | 19.4 | 16.5 | 6.95 | 2.49 | 5.89 | 8.73 |

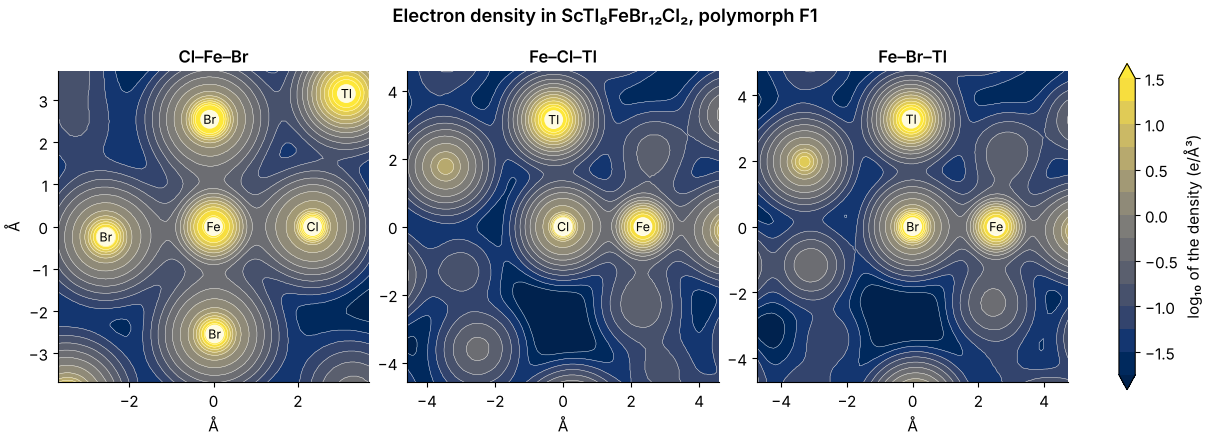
Ordering F1-833 (P1). The density of all electrons in planes through Cl–Fe–Br, Fe–Cl–Tl and Fe–Br–Tl, with contours a quarter of a decade apart. Atoms within 0.35 Å of a plane are labelled.

The electron localisation function, ELF, is near 1 where electrons pair, 0.5 in a uniform gas, and near 0 between closed shells. It was found from the smooth valence orbitals, as the mean of the two spins', on a grid of 48×80×96 points, so it is only qualitative near a nucleus, and means nothing inside the cores. These are its values along the same lines.

| Share | Fe–Cl | Sc–Cl | Fe–Br | Sc–Br | Tl–Br | Tl–Cl | Sc–Tl | Tl–Tl |
| --- | --- | --- | --- | --- | --- | --- | --- | --- |
| 0.25 | 0.58 | 0.85 | 0.52 | 0.84 | 0.26 | 0.26 | 0.08 | 0.41 |
| 0.30 | 0.38 | 0.73 | 0.31 | 0.65 | 0.38 | 0.38 | 0.02 | 0.41 |
| 0.35 | 0.21 | 0.41 | 0.18 | 0.31 | 0.36 | 0.37 | 0.03 | 0.35 |
| 0.40 | 0.17 | 0.18 | 0.22 | 0.15 | 0.23 | 0.24 | 0.04 | 0.23 |
| 0.45 | 0.30 | 0.17 | 0.38 | 0.22 | 0.14 | 0.12 | 0.04 | 0.07 |
| 0.50 | 0.51 | 0.39 | 0.58 | 0.50 | 0.15 | 0.09 | 0.03 | 0.04 |
| 0.55 | 0.71 | 0.69 | 0.75 | 0.76 | 0.34 | 0.20 | 0.03 | 0.07 |
| 0.60 | 0.82 | 0.83 | 0.84 | 0.84 | 0.65 | 0.54 | 0.06 | 0.21 |
| 0.65 | 0.86 | 0.87 | 0.86 | 0.87 | 0.81 | 0.78 | 0.17 | 0.35 |
| 0.70 | 0.85 | 0.87 | 0.86 | 0.87 | 0.87 | 0.86 | 0.31 | 0.41 |
| 0.75 | 0.81 | 0.84 | 0.82 | 0.84 | 0.88 | 0.89 | 0.40 | 0.41 |

| Pair | Mean ELF where the density is least |
| --- | --- |
| Fe–Cl | 0.30 |
| Sc–Cl | 0.19 |
| Fe–Br | 0.34 |
| Sc–Br | 0.18 |
| Tl–Br | 0.09 |
| Tl–Cl | 0.07 |
| Sc–Tl | 0.03 |
| Tl–Tl | 0.02 |

Its maxima above 0.6 that lie over 0.45 Å from every nucleus mark bonding pairs, lone pairs, or the closed outer shell of an anion or a cation. One this close to a heavy atom can lie inside its core. In a void with almost no density the function is unreliable. Those over 0.5 Å beyond the nearest atom's covalent radius aren't listed. This is the highest beside each site.

| Nearest site | ELF | Fractional position | Distance (Å) | Next nearest | Its distance (Å) |
| --- | --- | --- | --- | --- | --- |
| Br10 | 0.90 | 0.146 0.100 0.146 | 0.84 | Fe2 | 2.93 |
| Br7 | 0.90 | 0.833 0.912 0.844 | 0.88 | Fe1 | 3.00 |
| Br9 | 0.90 | 0.771 0.550 0.052 | 0.82 | Tl4 | 2.70 |
| Br8 | 0.90 | 0.188 0.462 0.938 | 0.81 | Tl5 | 2.62 |
| Br17 | 0.90 | 0.875 0.175 0.917 | 0.82 | Fe2 | 2.92 |
| Br3 | 0.90 | 0.125 0.825 0.073 | 0.85 | Br1 | 2.89 |
| Br11 | 0.90 | 0.188 0.088 0.333 | 0.86 | Tl11 | 2.99 |
| Br6 | 0.90 | 0.833 0.912 0.656 | 0.86 | Tl9 | 3.06 |
| Br18 | 0.90 | 0.542 0.600 0.896 | 0.82 | Tl5 | 2.84 |
| Br15 | 0.90 | 0.458 0.388 0.083 | 0.79 | Tl4 | 2.75 |
| Br13 | 0.90 | 0.146 0.775 0.875 | 0.85 | Tl3 | 2.78 |
| Br1 | 0.90 | 0.542 0.800 0.115 | 0.87 | Tl16 | 2.70 |
| Br14 | 0.90 | 0.542 0.175 0.969 | 0.83 | Tl6 | 2.62 |
| Br5 | 0.90 | 0.208 0.462 0.552 | 0.82 | Tl8 | 2.62 |
| Br12 | 0.90 | 0.792 0.538 0.427 | 0.82 | Tl1 | 2.67 |
| Br20 | 0.90 | 0.479 0.400 0.375 | 0.83 | Tl1 | 3.07 |
| Br2 | 0.90 | 0.875 0.162 0.573 | 0.81 | Br4 | 2.84 |
| Cl3 | 0.90 | 0.854 0.238 0.104 | 0.83 | Fe2 | 2.72 |
| Br16 | 0.89 | 0.812 0.325 0.406 | 0.83 | Tl1 | 2.58 |
| Br4 | 0.89 | 0.479 0.200 0.615 | 0.84 | Tl14 | 2.83 |
| Br19 | 0.89 | 0.542 0.800 0.375 | 0.84 | Tl16 | 2.74 |
| Cl4 | 0.89 | 0.562 0.600 0.594 | 0.78 | Tl1 | 2.84 |
| Cl2 | 0.89 | 0.188 0.750 0.604 | 0.78 | Tl2 | 2.86 |
| Cl1 | 0.89 | 0.125 0.838 0.417 | 0.81 | Tl2 | 2.82 |
| Br23 | 0.89 | 0.167 0.025 0.750 | 0.86 | Tl3 | 3.15 |
| Br21 | 0.89 | 0.833 0.975 0.240 | 0.87 | Tl6 | 3.14 |
| Br24 | 0.89 | 0.583 0.375 0.750 | 0.86 | Tl14 | 2.92 |
| Br22 | 0.89 | 0.417 0.638 0.240 | 0.85 | Tl16 | 2.80 |
| Sc1 | 0.88 | 0.167 0.288 0.490 | 0.55 | Br5 | 2.14 |
| Sc2 | 0.88 | 0.854 0.712 0.500 | 0.54 | Br12 | 2.18 |

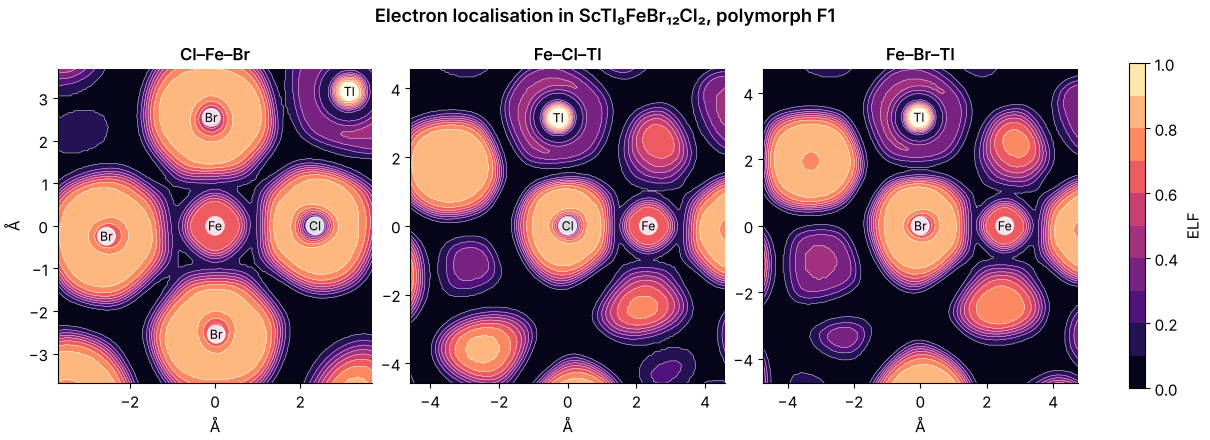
Ordering F1-833 (P1). The electron localisation function of the valence electrons in planes through Cl–Fe–Br, Fe–Cl–Tl and Fe–Br–Tl. Atoms within 0.35 Å of a plane are labelled, and values inside their cores mean nothing. Any specks or ragged edges where the density is low are numerical noise.

VASP averages an electron's electrostatic energy in the smooth density over a small sphere round each nucleus. Between atoms of one element, a lower energy tends to bind the core electrons more tightly. It isn't a core level, which also feels exchange and correlation, and the true shape of the atom's own shells inside its sphere. So calculated core levels can split by more or less. These are VASP's values in eV, with the atoms in order of atomic number.

```
 average (electrostatic) potential at core
       1-152.0684       2-152.1291       3-152.2274       4-152.2137       5-107.4613
       6-107.4336       7 -97.9251       8 -97.9542       9 -68.7560      10 -68.6429
      11 -68.7600      12 -68.6445      13 -68.6778      14 -68.6276      15 -68.7042
      16 -68.6821      17 -68.7201      18 -68.6601      19 -68.6768      20 -68.6355
      21 -68.7571      22 -68.7307      23 -68.8901      24 -68.6584      25 -68.7546
      26 -68.8922      27 -68.6205      28 -68.7783      29 -68.2219      30 -68.1377
      31 -68.2092      32 -68.1265      33 -57.0182      34 -57.1054      35 -57.0096
      36 -56.9030      37 -56.9343      38 -57.1153      39 -57.0500      40 -56.9662
      41 -57.2159      42 -57.2775      43 -57.2501      44 -57.2576      45 -57.2003
      46 -57.1214      47 -57.2187      48 -57.1230
```

| Site | Energy at the core (eV) | Below the element's mean (eV) | Madelung potential of the Bader charges (V) | Of the nominal charges (V) |
| --- | --- | --- | --- | --- |
| Sc1 | -107.461 | +0.01 | -13.52 | -21.07 |
| Sc2 | -107.434 | -0.01 | -14.51 | -21.67 |
| Tl1 | -57.018 | -0.09 | -5.11 | -7.37 |
| Tl2 | -57.105 | -0.01 | -5.21 | -7.61 |
| Tl3 | -57.010 | -0.10 | -5.22 | -7.74 |
| Tl4 | -56.903 | -0.21 | -5.41 | -7.62 |
| Tl5 | -56.934 | -0.18 | -5.29 | -7.58 |
| Tl6 | -57.115 | 0.00 | -5.15 | -7.48 |
| Tl7 | -57.050 | -0.06 | -5.21 | -7.71 |
| Tl8 | -56.966 | -0.14 | -5.28 | -7.48 |
| Tl9 | -57.216 | +0.11 | -6.24 | -9.52 |
| Tl10 | -57.278 | +0.17 | -5.47 | -7.73 |
| Tl11 | -57.250 | +0.14 | -6.31 | -9.39 |
| Tl12 | -57.258 | +0.15 | -5.46 | -7.81 |
| Tl13 | -57.200 | +0.09 | -5.47 | -7.91 |
| Tl14 | -57.121 | +0.01 | -5.38 | -8.07 |
| Tl15 | -57.219 | +0.11 | -5.31 | -7.79 |
| Tl16 | -57.123 | +0.01 | -5.47 | -8.09 |
| Fe1 | -97.925 | -0.01 | -11.91 | -21.97 |
| Fe2 | -97.954 | +0.01 | -12.33 | -22.13 |
| Br1 | -68.756 | +0.13 | +5.25 | +9.24 |
| Br2 | -68.643 | +0.02 | +5.92 | +8.71 |
| Br3 | -68.760 | +0.14 | +5.13 | +9.05 |
| Br4 | -68.644 | +0.02 | +6.10 | +8.95 |
| Br5 | -68.678 | +0.05 | +6.38 | +9.48 |
| Br6 | -68.628 | 0.00 | +5.88 | +8.62 |
| Br7 | -68.704 | +0.08 | +5.14 | +8.90 |
| Br8 | -68.682 | +0.06 | +5.42 | +9.42 |
| Br9 | -68.720 | +0.10 | +5.43 | +9.54 |
| Br10 | -68.660 | +0.04 | +5.16 | +8.95 |
| Br11 | -68.677 | +0.05 | +6.01 | +8.82 |
| Br12 | -68.635 | +0.01 | +6.23 | +9.28 |
| Br13 | -68.757 | +0.13 | +5.25 | +9.43 |
| Br14 | -68.731 | +0.11 | +5.36 | +9.26 |
| Br15 | -68.890 | +0.27 | +5.30 | +9.59 |
| Br16 | -68.658 | +0.03 | +6.15 | +9.24 |
| Br17 | -68.755 | +0.13 | +5.15 | +9.03 |
| Br18 | -68.892 | +0.27 | +5.32 | +9.57 |
| Br19 | -68.621 | 0.00 | +5.97 | +8.84 |
| Br20 | -68.778 | +0.15 | +6.12 | +9.23 |
| Br21 | -68.222 | -0.40 | +4.33 | +6.16 |
| Br22 | -68.138 | -0.49 | +4.35 | +6.08 |
| Br23 | -68.209 | -0.41 | +4.31 | +6.03 |
| Br24 | -68.126 | -0.50 | +4.41 | +6.14 |
| Cl1 | -152.068 | -0.09 | +6.73 | +9.54 |
| Cl2 | -152.129 | -0.03 | +6.90 | +10.10 |
| Cl3 | -152.227 | +0.07 | +6.15 | +10.55 |
| Cl4 | -152.214 | +0.05 | +7.02 | +10.19 |

The Madelung potentials are Ewald sums over point charges at the other nuclei. A higher one binds electrons more tightly, but it leaves out the atom's own charge and the shapes of its neighbours, so it need not follow small shifts. Their energy, E = ½ Σ qV, is -2.66 eV per atom with the Bader charges and -6.62 with the nominal ones.

### Ordering F1-1 (P21)

The cell has 48 atoms, and these vectors in Å, which fix the axes x, y and z and all fractional coordinates: a₁ = (-7.1051, 0.0000, -0.0039); a₂ = (0.1031, 0.0000, -13.3459); a₃ = (0.0000, -15.8204, 0.0000). The density is that of r²SCAN+rVV10 in VASP at 600 eV, on a 3×2×1 mesh of k-points, and is tabulated on a grid of 120×240×270 points. A Hubbard U − J of 2.5 eV on the d shell of Fe is added, as calculated in VASP for this composition, chosen within the range tried to match HSE06's moment, and the structure is kept as it was relaxed, without a U and with the relaxation's own spins. The spins are in the lowest collinear order that was found for a cell of 48 atoms, with opposed sublattices.

```
       N       E                     dE             d eps       ncg     rms          rms(c)
DAV:   1     0.928867124388E+04    0.92887E+04   -0.22345E+05  4992   0.211E+03
DAV:   2     0.104184784676E+04   -0.82468E+04   -0.80340E+04  5184   0.836E+02
DAV:   3    -0.898903576331E+03   -0.19408E+04   -0.18202E+04  9184   0.579E+02
DAV:   4    -0.134376739294E+04   -0.44486E+03   -0.42221E+03  9344   0.253E+02
DAV:   5    -0.142139847820E+04   -0.77631E+02   -0.75866E+02  9344   0.978E+01
DAV:   6    -0.143666886836E+04   -0.15270E+02   -0.15014E+02  9344   0.455E+01    0.296E+01
DAV:   7    -0.129396791879E+04    0.14270E+03   -0.12274E+02  7960   0.946E+01    0.148E+01
DAV:   8    -0.128874505850E+04    0.52229E+01   -0.27492E+01  9304   0.737E+01    0.109E+01
DAV:   9    -0.128832541430E+04    0.41964E+00   -0.13716E+01  8760   0.129E+01    0.107E+01
DAV:  10    -0.128981188775E+04   -0.14865E+01   -0.92608E+00  8992   0.430E+01    0.106E+01
DAV:  11    -0.128874315709E+04    0.10687E+01   -0.20676E+00  8136   0.177E+01    0.669E+00
DAV:  12    -0.128844458059E+04    0.29858E+00   -0.37151E+00  9256   0.245E+01    0.341E+00
DAV:  13    -0.128850923671E+04   -0.64656E-01   -0.65254E-01  9088   0.477E+00    0.251E+00
DAV:  14    -0.128858724465E+04   -0.78008E-01   -0.18830E-01  8304   0.450E+00    0.225E+00
DAV:  15    -0.128854023219E+04    0.47012E-01   -0.15398E-01  8896   0.574E+00    0.126E+00
DAV:  16    -0.128854343498E+04   -0.32028E-02   -0.27343E-02  9040   0.909E-01    0.396E-01
DAV:  17    -0.128854541664E+04   -0.19817E-02   -0.75873E-03  8960   0.531E-01    0.224E-01
DAV:  18    -0.128854492261E+04    0.49403E-03   -0.27463E-03  7528   0.657E-01    0.127E-01
DAV:  19    -0.128854513211E+04   -0.20950E-03   -0.10596E-03  7168   0.123E-01    0.884E-02
DAV:  20    -0.128854506842E+04    0.63687E-04   -0.36612E-04  6760   0.226E-01    0.197E-02
DAV:  21    -0.128854508538E+04   -0.16957E-04   -0.57211E-05  4376   0.789E-02    0.174E-02
DAV:  22    -0.128854508743E+04   -0.20530E-05   -0.15703E-05  3584   0.571E-02
   1 F= -.12885451E+04 E0= -.12885451E+04  d E =-.648925-108  mag=     0.0000
```

This is critic2's table, with the atoms in order of atomic number. Volumes are in bohr³, each of 0.14818 Å³. The last column has the valence electrons in each basin, and the columns cp, ncp and mult, which label the sites, aren't used. Nor are Pop and Lap, the sums of the whole density and its Laplacian, which the cusps spoil.

```
* Integrated atomic properties
# Integrable properties 1 to 4
# Id   cp   ncp   Name  Z   mult     Volume            Pop             Lap          electrons
  1    1    1      Cl   17  --   1.94694091E+02  1.78929523E+01  1.86572319E-01  7.72304773E+00
  2    2    2      Cl   17  --   1.92304391E+02  1.76606019E+01 -1.23646042E-01  7.71881153E+00
  3    3    2      Cl   17  --   1.92304510E+02  1.76606033E+01 -1.23646732E-01  7.71881168E+00
  4    4    1      Cl   17  --   1.94694025E+02  1.78929507E+01  1.86575654E-01  7.72304652E+00
  5    5    3      Sc   21  --   6.93676599E+01  1.84996230E+01  4.83476409E-02  9.06183558E+00
  6    6    3      Sc   21  --   6.93678471E+01  1.84996341E+01  4.83499877E-02  9.06183797E+00
  7    7    4      Fe   26  --   7.03115359E+01  2.35843741E+01 -1.14691086E-03  1.44936147E+01
  8    8    4      Fe   26  --   7.03115763E+01  2.35843844E+01 -1.14569939E-03  1.44936132E+01
  9    9    5      Br   35  --   2.49347997E+02  3.52463351E+01  3.92254932E-01  7.68146455E+00
  10   10   6      Br   35  --   2.40013467E+02  3.51381481E+01 -1.06124378E-01  7.62039872E+00
  11   11   7      Br   35  --   2.43516313E+02  3.44405397E+01  9.12026095E-01  7.67492140E+00
  12   12   8      Br   35  --   2.40500259E+02  3.44335540E+01 -1.67231596E-01  7.61813675E+00
  13   13   5      Br   35  --   2.49348358E+02  3.52463334E+01  3.92230356E-01  7.68146804E+00
  14   14   6      Br   35  --   2.40013414E+02  3.51381494E+01 -1.06121270E-01  7.62039574E+00
  15   15   7      Br   35  --   2.43515968E+02  3.44405379E+01  9.12008103E-01  7.67491931E+00
  16   16   8      Br   35  --   2.40499951E+02  3.44335522E+01 -1.67190457E-01  7.61813587E+00
  17   17   9      Br   35  --   2.48537185E+02  3.73497991E+01  3.71818327E-02  7.67362901E+00
  18   18   10     Br   35  --   2.12766339E+02  3.43559938E+01 -7.66628812E-02  7.59943558E+00
  19   19   11     Br   35  --   2.38877293E+02  3.44116289E+01  4.04613840E-02  7.59607855E+00
  20   20   9      Br   35  --   2.48537185E+02  3.73498001E+01  3.71864154E-02  7.67363174E+00
  21   21   12     Br   35  --   2.11397546E+02  3.40828040E+01  1.77203372E-02  7.60204214E+00
  22   22   13     Br   35  --   2.35793864E+02  3.43072756E+01 -5.16910648E-02  7.60045798E+00
  23   23   12     Br   35  --   2.11397674E+02  3.40828079E+01  1.77256582E-02  7.60204210E+00
  24   24   14     Br   35  --   2.47809378E+02  3.54357898E+01 -9.76269106E-02  7.66829207E+00
  25   25   13     Br   35  --   2.35793813E+02  3.43072764E+01 -5.16830570E-02  7.60045569E+00
  26   26   10     Br   35  --   2.12766598E+02  3.43559926E+01 -7.66776103E-02  7.59943786E+00
  27   27   14     Br   35  --   2.47809490E+02  3.54357832E+01 -9.76126130E-02  7.66829280E+00
  28   28   11     Br   35  --   2.38877176E+02  3.44116259E+01  4.04666036E-02  7.59607561E+00
  29   29   15     Br   35  --   2.43784567E+02  3.50146778E+01 -5.02623391E-01  7.64653166E+00
  30   30   16     Br   35  --   2.63985682E+02  3.46703864E+01  7.31217205E-02  7.66513594E+00
  31   31   15     Br   35  --   2.43784400E+02  3.50146789E+01 -5.02615197E-01  7.64653145E+00
  32   32   16     Br   35  --   2.63985239E+02  3.46703885E+01  7.31511009E-02  7.66512867E+00
  33   33   17     Tl   81  --   2.01562237E+02  7.84636387E+01 -6.93318265E-02  1.42973635E+01
  34   34   18     Tl   81  --   1.99337570E+02  7.61779527E+01  1.13136609E-01  1.42973726E+01
  35   35   19     Tl   81  --   2.00053437E+02  8.35581987E+01 -2.60021063E-01  1.42913832E+01
  36   36   20     Tl   81  --   1.98880009E+02  8.08081071E+01  7.55868338E-02  1.43075780E+01
  37   37   17     Tl   81  --   2.01562240E+02  7.84636380E+01 -6.92957106E-02  1.42973646E+01
  38   38   18     Tl   81  --   1.99337347E+02  7.61779527E+01  1.13136672E-01  1.42973704E+01
  39   39   19     Tl   81  --   2.00053625E+02  8.35581993E+01 -2.59987312E-01  1.42913860E+01
  40   40   20     Tl   81  --   1.98880023E+02  8.08081057E+01  7.55602946E-02  1.43075771E+01
  41   41   21     Tl   81  --   2.08904849E+02  7.62032778E+01  6.97746305E-02  1.42667331E+01
  42   42   22     Tl   81  --   2.28800774E+02  7.78867550E+01 -6.92411863E-02  1.42942948E+01
  43   43   21     Tl   81  --   2.08904941E+02  7.62032783E+01  6.97740466E-02  1.42667359E+01
  44   44   22     Tl   81  --   2.28800920E+02  7.78867544E+01 -6.92505300E-02  1.42942970E+01
  45   45   23     Tl   81  --   2.09184631E+02  7.72093300E+01 -8.63387677E-02  1.43108109E+01
  46   46   24     Tl   81  --   2.12065655E+02  7.81139328E+01 -3.54552110E-01  1.42906307E+01
  47   47   23     Tl   81  --   2.09184626E+02  7.72093289E+01 -8.63427836E-02  1.43108109E+01
  48   48   24     Tl   81  --   2.12065801E+02  7.81139321E+01 -3.54542127E-01  1.42906336E+01
------------------------------------------------------------------------------------------------
  Sum                            1.01235935E+04  2.24989136E+03 -5.88317173E-11  4.90000000E+02
```

critic2 took 49.2 s, reading the grids included, with 16 threads (Intel(R) Xeon(R) Processor).

The basins hold 490.000 of the cell's 490 valence electrons, and fill 1500.16 of its 1500.16 Å³. An atom's charge is the valence count that the calculation gives it, less the electrons N in its basin. Its radius is that of a sphere of the basin's volume.

The moments are sums of VASP's spin density in soft-edged spheres round the atoms, as large as can be without overlapping (radii Fe 1.15 Å, Br 1.15 Å). They miss the spin between the spheres, so they can lie below VASP's projected moments.

| Site | Atoms | Fractional position | Valence | N | Charge (e) | Volume (Å³) | Radius (Å) | Moment in a sphere (μB) |
| --- | --- | --- | --- | --- | --- | --- | --- | --- |
| Sc | 2 | 0.803 0.249 0.025 | 11 | 9.062 | +1.938 | 10.28 | 1.35 | 0.00, 0.00 |
| Tl1 | 2 | 0.691 0.602 0.458 | 15 | 14.297 | +0.703 | 29.87 | 1.92 | 0.00, 0.00 |
| Tl2 | 2 | 0.254 0.047 0.445 | 15 | 14.297 | +0.703 | 29.54 | 1.92 | 0.00, 0.00 |
| Tl3 | 2 | 0.265 0.043 0.063 | 15 | 14.291 | +0.709 | 29.64 | 1.92 | 0.00, 0.00 |
| Tl4 | 2 | 0.691 0.599 0.057 | 15 | 14.308 | +0.692 | 29.47 | 1.92 | 0.00, 0.00 |
| Tl5 | 2 | 0.727 0.894 0.264 | 15 | 14.267 | +0.733 | 30.96 | 1.95 | 0.00, 0.00 |
| Tl6 | 2 | 0.956 0.452 0.256 | 15 | 14.294 | +0.706 | 33.90 | 2.01 | 0.00, 0.00 |
| Tl7 | 2 | 0.447 0.203 0.260 | 15 | 14.311 | +0.689 | 31.00 | 1.95 | -0.01, +0.01 |
| Tl8 | 2 | 0.242 0.736 0.254 | 15 | 14.291 | +0.709 | 31.42 | 1.96 | 0.00, 0.00 |
| Fe | 2 | 0.188 0.744 0.986 | 16 | 14.494 | +1.506 | 10.42 | 1.35 | +4.07, -4.07 |
| Br1 | 2 | 0.158 0.590 0.426 | 7 | 7.681 | -0.681 | 36.95 | 2.07 | 0.00, 0.00 |
| Br2 | 2 | 0.755 0.100 0.389 | 7 | 7.620 | -0.620 | 35.57 | 2.04 | -0.08, +0.08 |
| Br3 | 2 | 0.731 0.091 0.124 | 7 | 7.675 | -0.675 | 36.09 | 2.05 | 0.00, 0.00 |
| Br4 | 2 | 0.155 0.589 0.084 | 7 | 7.618 | -0.618 | 35.64 | 2.04 | +0.09, -0.09 |
| Br5 | 2 | 0.109 0.280 0.118 | 7 | 7.674 | -0.674 | 36.83 | 2.06 | 0.00, 0.00 |
| Br6 | 2 | 0.471 0.806 0.070 | 7 | 7.599 | -0.599 | 31.53 | 1.96 | +0.10, -0.10 |
| Br7 | 2 | 0.376 0.632 0.887 | 7 | 7.596 | -0.596 | 35.40 | 2.04 | +0.09, -0.09 |
| Br8 | 2 | 0.013 0.160 0.591 | 7 | 7.602 | -0.602 | 31.33 | 1.96 | -0.09, +0.09 |
| Br9 | 2 | 0.106 0.289 0.398 | 7 | 7.601 | -0.601 | 34.94 | 2.03 | -0.09, +0.09 |
| Br10 | 2 | 0.615 0.368 0.130 | 7 | 7.668 | -0.668 | 36.72 | 2.06 | 0.00, 0.00 |
| Br11 | 2 | 0.712 0.025 0.756 | 7 | 7.646 | -0.646 | 36.13 | 2.05 | 0.00, 0.00 |
| Br12 | 2 | 0.306 0.349 0.758 | 7 | 7.665 | -0.665 | 39.12 | 2.11 | 0.00, 0.00 |
| Cl1 | 2 | 0.527 0.193 0.941 | 7 | 7.723 | -0.723 | 28.85 | 1.90 | 0.00, 0.00 |
| Cl2 | 2 | 0.997 0.845 0.426 | 7 | 7.719 | -0.719 | 28.50 | 1.89 | 0.00, 0.00 |

For an error bar the charges were found again in r²SCAN+U with lighter settings: 500 eV, a 2×1×1 mesh, a grid of 100×192×240 points and no rVV10.

```
* Integrated atomic properties
# Integrable properties 1 to 4
# Id   cp   ncp   Name  Z   mult     Volume            Pop             Lap          electrons
  1    1    1      Cl   17  --   1.94541767E+02  1.78078115E+01  4.00353030E-02  7.72313300E+00
  2    2    2      Cl   17  --   1.92248016E+02  1.76304004E+01  4.99236410E-02  7.71950622E+00
  3    3    2      Cl   17  --   1.92248016E+02  1.76304004E+01  4.99236411E-02  7.71950622E+00
  4    4    1      Cl   17  --   1.94541767E+02  1.78078115E+01  4.00353030E-02  7.72313300E+00
  5    5    3      Sc   21  --   6.95012888E+01  1.91782696E+01 -1.93292438E-02  9.06091442E+00
  6    6    3      Sc   21  --   6.95012888E+01  1.91782696E+01 -1.93292438E-02  9.06091442E+00
  7    7    4      Fe   26  --   7.01048435E+01  2.38929618E+01  7.56998779E-02  1.44857415E+01
  8    8    4      Fe   26  --   7.01048435E+01  2.38929618E+01  7.56998779E-02  1.44857415E+01
  9    9    5      Br   35  --   2.49054817E+02  3.57580372E+01  1.10519275E-02  7.68346078E+00
  10   10   6      Br   35  --   2.40106880E+02  3.41046292E+01  9.38617536E-02  7.62349769E+00
  11   11   7      Br   35  --   2.43516178E+02  3.44750637E+01 -3.23342939E-02  7.67635977E+00
  12   12   8      Br   35  --   2.40218325E+02  3.43254692E+01  4.97285617E-01  7.62100464E+00
  13   13   5      Br   35  --   2.49054817E+02  3.57580372E+01  1.10519274E-02  7.68346078E+00
  14   14   6      Br   35  --   2.40106880E+02  3.41046292E+01  9.38617537E-02  7.62349769E+00
  15   15   7      Br   35  --   2.43516178E+02  3.44750637E+01 -3.23342938E-02  7.67635977E+00
  16   16   8      Br   35  --   2.40218325E+02  3.43254692E+01  4.97285617E-01  7.62100464E+00
  17   17   9      Br   35  --   2.48400193E+02  3.48378833E+01 -5.76238369E-02  7.67493371E+00
  18   18   10     Br   35  --   2.12699369E+02  3.48919090E+01 -1.00078100E-01  7.60127118E+00
  19   19   11     Br   35  --   2.38905834E+02  3.41558301E+01 -8.21036082E-02  7.59882657E+00
  20   20   9      Br   35  --   2.48400193E+02  3.48378833E+01 -5.76238375E-02  7.67493371E+00
  21   21   12     Br   35  --   2.11478749E+02  3.44424218E+01  1.04081052E-01  7.60488535E+00
  22   22   13     Br   35  --   2.35688797E+02  3.40007984E+01  9.69185511E-02  7.60316186E+00
  23   23   12     Br   35  --   2.11478749E+02  3.44424218E+01  1.04081052E-01  7.60488535E+00
  24   24   14     Br   35  --   2.47745354E+02  3.41119537E+01 -2.42842288E-01  7.66993979E+00
  25   25   13     Br   35  --   2.35688797E+02  3.40007984E+01  9.69185512E-02  7.60316186E+00
  26   26   10     Br   35  --   2.12699369E+02  3.48919090E+01 -1.00078100E-01  7.60127118E+00
  27   27   14     Br   35  --   2.47745354E+02  3.41119537E+01 -2.42842287E-01  7.66993979E+00
  28   28   11     Br   35  --   2.38905834E+02  3.41558301E+01 -8.21036084E-02  7.59882657E+00
  29   29   15     Br   35  --   2.44071986E+02  3.44274374E+01  9.60540020E-01  7.65055709E+00
  30   30   16     Br   35  --   2.64223146E+02  3.49707435E+01  1.61084839E+00  7.66892585E+00
  31   31   15     Br   35  --   2.44071986E+02  3.44274374E+01  9.60540020E-01  7.65055709E+00
  32   32   16     Br   35  --   2.64223146E+02  3.49707435E+01  1.61084839E+00  7.66892585E+00
  33   33   17     Tl   81  --   2.01328601E+02  7.98945129E+01 -7.79895788E-01  1.42935340E+01
  34   34   18     Tl   81  --   1.99242812E+02  7.86283614E+01 -5.09791657E-01  1.42947934E+01
  35   35   19     Tl   81  --   1.99836271E+02  7.61287289E+01 -7.48442819E-02  1.42883842E+01
  36   36   20     Tl   81  --   1.98614740E+02  8.06417741E+01 -6.45953545E-01  1.43036192E+01
  37   37   17     Tl   81  --   2.01328601E+02  7.98945129E+01 -7.79895788E-01  1.42935340E+01
  38   38   18     Tl   81  --   1.99242812E+02  7.86283614E+01 -5.09791657E-01  1.42947934E+01
  39   39   19     Tl   81  --   1.99836271E+02  7.61287289E+01 -7.48442819E-02  1.42883842E+01
  40   40   20     Tl   81  --   1.98614740E+02  8.06417741E+01 -6.45953545E-01  1.43036192E+01
  41   41   21     Tl   81  --   2.08915470E+02  7.43557303E+01  6.33778169E-02  1.42640686E+01
  42   42   22     Tl   81  --   2.29204599E+02  7.47370133E+01  6.77364913E-05  1.42924413E+01
  43   43   21     Tl   81  --   2.08915470E+02  7.43557303E+01  6.33778169E-02  1.42640686E+01
  44   44   22     Tl   81  --   2.29204599E+02  7.47370133E+01  6.77363107E-05  1.42924413E+01
  45   45   23     Tl   81  --   2.09560095E+02  7.77973173E+01 -1.56050808E-01  1.43081139E+01
  46   46   24     Tl   81  --   2.12588610E+02  7.92541484E+01 -9.02844232E-01  1.42889253E+01
  47   47   23     Tl   81  --   2.09560095E+02  7.77973173E+01 -1.56050808E-01  1.43081139E+01
  48   48   24     Tl   81  --   2.12588610E+02  7.92541484E+01 -9.02844232E-01  1.42889253E+01
------------------------------------------------------------------------------------------------
  Sum                            1.01235935E+04  2.22889841E+03 -2.29096742E-11  4.89999998E+02
```

critic2 took 16.3 s, reading the grids included, with 16 threads (AMD EPYC).

Then they were found with those settings in the hybrid HSE06, with no U.

```
       N       E                     dE             d eps       ncg     rms          rms(c)
DAV:   1    -0.202495096297E+03   -0.20250E+03   -0.92882E+00  3216   0.139E+01    0.206E+00
DAV:   2    -0.202582957809E+03   -0.87862E-01   -0.69961E-01  4288   0.556E+00    0.190E+00
DAV:   3    -0.202574874458E+03    0.80834E-02   -0.47259E-02  3648   0.155E+00    0.149E+00
DAV:   4    -0.202569562310E+03    0.53121E-02   -0.14435E-02  2768   0.689E-01    0.114E+00
DAV:   5    -0.202567783342E+03    0.17790E-02   -0.63913E-03  2208   0.488E-01    0.859E-01
DAV:   6    -0.202567217179E+03    0.56616E-03   -0.35301E-03  1792   0.343E-01    0.645E-01
DAV:   7    -0.202566895403E+03    0.32178E-03   -0.17079E-03  1600   0.335E-01    0.484E-01
DAV:   8    -0.202566711980E+03    0.18342E-03   -0.77148E-04  1472   0.271E-01    0.363E-01
DAV:   9    -0.202566624750E+03    0.87230E-04   -0.61401E-04  1472   0.282E-01    0.272E-01
DAV:  10    -0.202566596107E+03    0.28642E-04   -0.56647E-04  1472   0.242E-01    0.204E-01
DAV:  11    -0.202566599780E+03   -0.36723E-05   -0.47882E-04  1472   0.260E-01    0.153E-01
DAV:  12    -0.202566619178E+03   -0.19398E-04   -0.41702E-04  1472   0.220E-01    0.115E-01
DAV:  13    -0.202566645755E+03   -0.26576E-04   -0.36196E-04  1472   0.226E-01    0.861E-02
DAV:  14    -0.202566673136E+03   -0.27382E-04   -0.30899E-04  1408   0.197E-01
   1 F= -.20256667E+03 E0= -.20256667E+03  d E =-.214873E-68  mag=     0.0000
```

```
* Integrated atomic properties
# Integrable properties 1 to 4
# Id   cp   ncp   Name  Z   mult     Volume            Pop             Lap          electrons
  1    1    1      Cl   17  --   1.94889494E+02  1.78255956E+01  3.32925032E-02  7.74112269E+00
  2    2    2      Cl   17  --   1.92607022E+02  1.76485317E+01  9.10445080E-03  7.73775929E+00
  3    3    2      Cl   17  --   1.92607188E+02  1.76485398E+01  9.11210729E-03  7.73776685E+00
  4    4    1      Cl   17  --   1.94889446E+02  1.78255950E+01  3.33088381E-02  7.74111949E+00
  5    5    3      Sc   21  --   6.89742809E+01  1.91304007E+01 -2.18763696E-02  9.01330141E+00
  6    6    3      Sc   21  --   6.89744823E+01  1.91304030E+01 -2.18733890E-02  9.01331237E+00
  7    7    4      Fe   26  --   7.09267240E+01  2.39060074E+01  8.08617345E-02  1.45015062E+01
  8    8    4      Fe   26  --   7.09267757E+01  2.39060122E+01  8.08625038E-02  1.45015064E+01
  9    9    5      Br   35  --   2.49672953E+02  3.57762791E+01  7.23797996E-02  7.70157245E+00
  10   10   6      Br   35  --   2.40532543E+02  3.41135899E+01  1.18807554E-01  7.63147917E+00
  11   11   7      Br   35  --   2.44130533E+02  3.44929691E+01 -2.89932215E-02  7.69417376E+00
  12   12   8      Br   35  --   2.40548681E+02  3.43339873E+01  5.77494949E-01  7.62835612E+00
  13   13   5      Br   35  --   2.49673066E+02  3.57762769E+01  7.23750243E-02  7.70157312E+00
  14   14   6      Br   35  --   2.40532689E+02  3.41135896E+01  1.18812593E-01  7.63147874E+00
  15   15   7      Br   35  --   2.44130308E+02  3.44929763E+01 -2.89986859E-02  7.69417216E+00
  16   16   8      Br   35  --   2.40548787E+02  3.43339878E+01  5.77496776E-01  7.62835762E+00
  17   17   9      Br   35  --   2.48983900E+02  3.48557639E+01 -6.12186001E-02  7.69274374E+00
  18   18   10     Br   35  --   2.12904822E+02  3.48987221E+01 -1.35663786E-01  7.60693680E+00
  19   19   11     Br   35  --   2.39214036E+02  3.41634741E+01 -9.02050520E-02  7.60523060E+00
  20   20   9      Br   35  --   2.48983875E+02  3.48557678E+01 -6.12093680E-02  7.69273971E+00
  21   21   12     Br   35  --   2.11733941E+02  3.44502250E+01  1.08502397E-01  7.61155389E+00
  22   22   13     Br   35  --   2.35899018E+02  3.40080353E+01  8.10858265E-02  7.60930010E+00
  23   23   12     Br   35  --   2.11733947E+02  3.44502261E+01  1.08495199E-01  7.61155576E+00
  24   24   14     Br   35  --   2.48323467E+02  3.41295620E+01 -2.14187447E-01  7.68722952E+00
  25   25   13     Br   35  --   2.35899081E+02  3.40080407E+01  8.10707831E-02  7.60930079E+00
  26   26   10     Br   35  --   2.12904912E+02  3.48987170E+01 -1.35672062E-01  7.60693837E+00
  27   27   14     Br   35  --   2.48323356E+02  3.41295621E+01 -2.14198634E-01  7.68722332E+00
  28   28   11     Br   35  --   2.39214001E+02  3.41634685E+01 -9.02115391E-02  7.60523094E+00
  29   29   15     Br   35  --   2.44927665E+02  3.44455014E+01  9.65903793E-01  7.66828318E+00
  30   30   16     Br   35  --   2.65119947E+02  3.49894462E+01  1.59694519E+00  7.68703778E+00
  31   31   15     Br   35  --   2.44927722E+02  3.44455010E+01  9.65924254E-01  7.66828627E+00
  32   32   16     Br   35  --   2.65119850E+02  3.49894452E+01  1.59688564E+00  7.68703863E+00
  33   33   17     Tl   81  --   2.00418529E+02  7.98750430E+01 -7.85745230E-01  1.42747716E+01
  34   34   18     Tl   81  --   1.98387529E+02  7.86083142E+01 -4.58359099E-01  1.42753196E+01
  35   35   19     Tl   81  --   1.98951975E+02  7.61083259E+01 -1.32134247E-01  1.42687768E+01
  36   36   20     Tl   81  --   1.97720408E+02  8.06224867E+01 -7.35397858E-01  1.42847558E+01
  37   37   17     Tl   81  --   2.00418598E+02  7.98750443E+01 -7.85793967E-01  1.42747720E+01
  38   38   18     Tl   81  --   1.98387449E+02  7.86083137E+01 -4.58355233E-01  1.42753181E+01
  39   39   19     Tl   81  --   1.98952088E+02  7.61083274E+01 -1.32135535E-01  1.42687783E+01
  40   40   20     Tl   81  --   1.97720310E+02  8.06224872E+01 -7.35403684E-01  1.42847555E+01
  41   41   21     Tl   81  --   2.08140213E+02  7.43362238E+01  4.94069167E-02  1.42452967E+01
  42   42   22     Tl   81  --   2.28499692E+02  7.47178732E+01 -1.10098408E-02  1.42739201E+01
  43   43   21     Tl   81  --   2.08140159E+02  7.43362280E+01  4.94099106E-02  1.42452966E+01
  44   44   22     Tl   81  --   2.28499235E+02  7.47178732E+01 -1.10009141E-02  1.42739159E+01
  45   45   23     Tl   81  --   2.08628480E+02  7.77788250E+01 -1.30901510E-01  1.42902397E+01
  46   46   24     Tl   81  --   2.11660961E+02  7.92338455E+01 -8.88043192E-01  1.42693276E+01
  47   47   23     Tl   81  --   2.08628338E+02  7.77788298E+01 -1.30903278E-01  1.42902387E+01
  48   48   24     Tl   81  --   2.11661003E+02  7.92338441E+01 -8.88047000E-01  1.42693282E+01
------------------------------------------------------------------------------------------------
  Sum                            1.01235935E+04  2.22889809E+03 -1.72067915E-11  4.89999998E+02
```

The error bar is the root of the sum of the squares of the two changes in each element's mean. It covers the settings and the choice between these two functionals, and not the choice of how to divide space.

| Element | First run (e) | Lighter settings (e) | HSE06 (e) | ± |
| --- | --- | --- | --- | --- |
| Sc | +1.938 | +1.939 | +1.987 | 0.048 |
| Tl | +0.705 | +0.708 | +0.727 | 0.019 |
| Fe | +1.506 | +1.514 | +1.498 | 0.018 |
| Br | -0.637 | -0.640 | -0.652 | 0.013 |
| Cl | -0.721 | -0.721 | -0.739 | 0.018 |

Hirshfeld's rule divides space otherwise. It shares the density at each point among the atoms in proportion to their free, neutral densities, and usually gives smaller charges. Here it was applied to the smooth valence density of the first run.

```
* Integrated atomic properties
# Integrable properties 1 to 4
# Id   cp   ncp   Name  Z   mult     Volume            Pop             Lap          electrons
  1    1    1      Cl   17  --   1.52695493E+02  1.73712098E+01 -1.15870383E+00  7.20508611E+00
  2    2    2      Cl   17  --   1.51947675E+02  1.71426705E+01 -1.14588369E+00  7.20466818E+00
  3    3    2      Cl   17  --   1.51947675E+02  1.71426699E+01 -1.14588661E+00  7.20466622E+00
  4    4    1      Cl   17  --   1.52695493E+02  1.73712090E+01 -1.15870224E+00  7.20508600E+00
  5    5    3      Sc   21  --   1.78939523E+02  2.01634624E+01  3.14092385E+00  1.06831759E+01
  6    6    3      Sc   21  --   1.78939523E+02  2.01634696E+01  3.14091728E+00  1.06831738E+01
  7    7    4      Fe   26  --   1.32708003E+02  2.47880088E+01  1.63393753E+00  1.56547111E+01
  8    8    4      Fe   26  --   1.32708003E+02  2.47880149E+01  1.63393415E+00  1.56547062E+01
  9    9    5      Br   35  --   2.00174947E+02  3.47436742E+01 -9.90626106E-01  7.19012033E+00
  10   10   6      Br   35  --   1.97983862E+02  3.46974427E+01 -8.16367189E-01  7.18893303E+00
  11   11   7      Br   35  --   1.97326685E+02  3.39421280E+01 -9.80302055E-01  7.18790974E+00
  12   12   8      Br   35  --   1.97565555E+02  3.39870907E+01 -8.23609680E-01  7.18126941E+00
  13   13   5      Br   35  --   2.00174947E+02  3.47436690E+01 -9.90629544E-01  7.19011960E+00
  14   14   6      Br   35  --   1.97983862E+02  3.46974436E+01 -8.16367570E-01  7.18893017E+00
  15   15   7      Br   35  --   1.97326685E+02  3.39421295E+01 -9.80298759E-01  7.18791060E+00
  16   16   8      Br   35  --   1.97565555E+02  3.39870917E+01 -8.23607338E-01  7.18127119E+00
  17   17   9      Br   35  --   2.00197060E+02  3.68562701E+01 -9.75274861E-01  7.19147454E+00
  18   18   10     Br   35  --   1.80479356E+02  3.39140992E+01 -7.95229375E-01  7.16831167E+00
  19   19   11     Br   35  --   1.98111843E+02  3.39693270E+01 -7.90893798E-01  7.16423665E+00
  20   20   9      Br   35  --   2.00197060E+02  3.68562712E+01 -9.75275065E-01  7.19147672E+00
  21   21   12     Br   35  --   1.80083477E+02  3.36440255E+01 -7.90675999E-01  7.17387929E+00
  22   22   13     Br   35  --   1.96319765E+02  3.38727402E+01 -7.77918083E-01  7.17625614E+00
  23   23   12     Br   35  --   1.80083477E+02  3.36440273E+01 -7.90678024E-01  7.17387756E+00
  24   24   14     Br   35  --   1.99684358E+02  3.49356658E+01 -9.79443768E-01  7.17950887E+00
  25   25   13     Br   35  --   1.96319765E+02  3.38727413E+01 -7.77917668E-01  7.17625442E+00
  26   26   10     Br   35  --   1.80479356E+02  3.39140960E+01 -7.95231633E-01  7.16831149E+00
  27   27   14     Br   35  --   1.99684358E+02  3.49356582E+01 -9.79442426E-01  7.17950834E+00
  28   28   11     Br   35  --   1.98111843E+02  3.39693276E+01 -7.90889764E-01  7.16423818E+00
  29   29   15     Br   35  --   1.99774086E+02  3.46131095E+01 -7.89554339E-01  7.24975235E+00
  30   30   16     Br   35  --   2.11224226E+02  3.42672065E+01 -8.05659156E-01  7.26640892E+00
  31   31   15     Br   35  --   1.99774086E+02  3.46131122E+01 -7.89553735E-01  7.24975403E+00
  32   32   16     Br   35  --   2.11224226E+02  3.42672113E+01 -8.05657620E-01  7.26640640E+00
  33   33   17     Tl   81  --   2.54918766E+02  7.89205505E+01  9.82684882E-01  1.47501256E+01
  34   34   18     Tl   81  --   2.46608990E+02  7.66323038E+01  9.87999431E-01  1.47473102E+01
  35   35   19     Tl   81  --   2.47783613E+02  8.40165189E+01  1.00521370E+00  1.47454627E+01
  36   36   20     Tl   81  --   2.51651880E+02  8.12792640E+01  1.00639109E+00  1.47729246E+01
  37   37   17     Tl   81  --   2.54918766E+02  7.89205496E+01  9.82684178E-01  1.47501269E+01
  38   38   18     Tl   81  --   2.46608990E+02  7.66323057E+01  9.88001562E-01  1.47473098E+01
  39   39   19     Tl   81  --   2.47783613E+02  8.40165178E+01  1.00521121E+00  1.47454642E+01
  40   40   20     Tl   81  --   2.51651880E+02  8.12792622E+01  1.00639022E+00  1.47729236E+01
  41   41   21     Tl   81  --   2.63084340E+02  7.66565900E+01  1.02365020E+00  1.47153893E+01
  42   42   22     Tl   81  --   2.89948136E+02  7.83194046E+01  9.28596859E-01  1.47218451E+01
  43   43   21     Tl   81  --   2.63084340E+02  7.66565899E+01  1.02364836E+00  1.47153917E+01
  44   44   22     Tl   81  --   2.89948136E+02  7.83194038E+01  9.28596092E-01  1.47218478E+01
  45   45   23     Tl   81  --   2.67693371E+02  7.76533543E+01  9.40007901E-01  1.47493974E+01
  46   46   24     Tl   81  --   2.64891730E+02  7.85595627E+01  9.70743229E-01  1.47318444E+01
  47   47   23     Tl   81  --   2.67693371E+02  7.76533532E+01  9.40008201E-01  1.47493977E+01
  48   48   24     Tl   81  --   2.64891730E+02  7.85595602E+01  9.70739982E-01  1.47318462E+01
------------------------------------------------------------------------------------------------
  Sum                            1.01235935E+04  2.24989136E+03 -7.96733457E-10  4.90000000E+02
```

critic2 took 85.3 s, reading the grids included, with 16 threads (Intel(R) Xeon(R) Processor).

| Element | Valence | Mean N | Hirshfeld charge (e) | Bader charge (e) |
| --- | --- | --- | --- | --- |
| Sc | 11 | 10.683 | +0.317 | +1.938 |
| Tl | 15 | 14.742 | +0.258 | +0.705 |
| Fe | 16 | 15.655 | +0.345 | +1.506 |
| Br | 7 | 7.193 | -0.193 | -0.637 |
| Cl | 7 | 7.205 | -0.205 | -0.721 |

The nominal charges are oxidation states that were assumed with the composition, and not calculated, so they need not be this structure's. Against them the mean Bader charges are Sc +1.94 for +3 (65%), Tl +0.71 for +1 (71%), Fe +1.51 for +3 (50%), Br -0.64 for -1 (64%) and Cl -0.72 for -1 (72%).

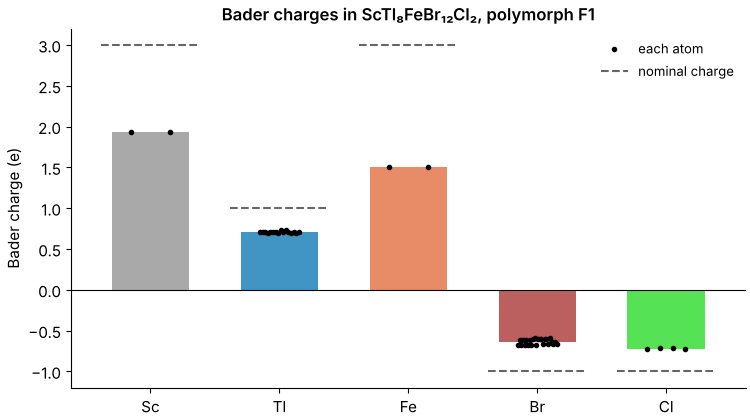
Ordering F1-1 (P21). The Bader charge of each atom (dots) and each element's mean (bars), with the assumed nominal charges (dashed).

Neighbours are pairs with no third atom in the sphere that they span, and within 1.2 times either atom's nearest distance, with each distance scaled by the two covalent radii. A contact with under a fifth of the density of the densest one between the same elements is left out, as is one whose line dips twice. Along each pair's straight line the density of all electrons was interpolated, and its least value found. That lies close to the bond critical point of an unbent bond. It is low where closed shells touch, and higher where electrons are shared. Its place divides the distance into two radii.

| Pair | Distance (Å) | In the cell | Least density (e/Å³) | First radius (Å) | Second radius (Å) |
| --- | --- | --- | --- | --- | --- |
| Sc–Cl2 | 2.461 | 2 | 0.374 | 1.13 | 1.33 |
| Sc–Cl1 | 2.475 | 2 | 0.364 | 1.14 | 1.34 |
| Fe–Br7 | 2.541 | 2 | 0.374 | 1.12 | 1.42 |
| Fe–Br6 | 2.543 | 2 | 0.375 | 1.12 | 1.42 |
| Fe–Br9 | 2.545 | 2 | 0.373 | 1.12 | 1.43 |
| Fe–Br8 | 2.550 | 2 | 0.368 | 1.12 | 1.43 |
| Fe–Br4 | 2.596 | 2 | 0.337 | 1.14 | 1.45 |
| Fe–Br2 | 2.621 | 2 | 0.320 | 1.15 | 1.47 |
| Sc–Br5 | 2.664 | 2 | 0.294 | 1.17 | 1.49 |
| Sc–Br10 | 2.672 | 2 | 0.288 | 1.18 | 1.50 |
| Sc–Br3 | 2.676 | 2 | 0.286 | 1.18 | 1.50 |
| Sc–Br1 | 2.678 | 2 | 0.286 | 1.18 | 1.50 |
| Tl2–Br11 | 3.156 | 2 | 0.155 | 1.55 | 1.61 |
| Tl3–Br11 | 3.185 | 2 | 0.146 | 1.56 | 1.62 |
| Tl4–Br6 | 3.185 | 2 | 0.145 | 1.56 | 1.62 |
| Tl8–Br11 | 3.202 | 2 | 0.141 | 1.57 | 1.63 |
| Tl7–Br10 | 3.232 | 2 | 0.133 | 1.58 | 1.65 |
| Tl1–Br12 | 3.235 | 2 | 0.134 | 1.59 | 1.65 |
| Tl7–Br11 | 3.235 | 2 | 0.136 | 1.59 | 1.65 |
| Tl7–Br7 | 3.239 | 2 | 0.131 | 1.59 | 1.65 |
| Tl4–Br9 | 3.247 | 2 | 0.129 | 1.59 | 1.66 |
| Tl2–Br8 | 3.249 | 2 | 0.130 | 1.59 | 1.66 |
| Tl6–Br12 | 3.255 | 2 | 0.129 | 1.59 | 1.66 |
| Tl5–Br12 | 3.256 | 2 | 0.129 | 1.60 | 1.66 |
| Tl4–Br12 | 3.262 | 2 | 0.127 | 1.60 | 1.66 |
| Tl1–Br5 | 3.295 | 2 | 0.119 | 1.61 | 1.68 |
| Tl7–Br2 | 3.299 | 2 | 0.118 | 1.62 | 1.68 |
| Tl5–Br11 | 3.309 | 2 | 0.118 | 1.62 | 1.69 |
| Tl7–Br3 | 3.312 | 2 | 0.114 | 1.62 | 1.69 |
| Tl6–Br9 | 3.320 | 2 | 0.113 | 1.63 | 1.69 |
| Tl6–Br10 | 3.321 | 2 | 0.112 | 1.63 | 1.69 |
| Tl4–Br4 | 3.329 | 2 | 0.111 | 1.63 | 1.70 |
| Tl6–Br7 | 3.333 | 2 | 0.110 | 1.63 | 1.70 |
| Tl4–Br10 | 3.337 | 2 | 0.110 | 1.64 | 1.70 |
| Tl6–Br5 | 3.341 | 2 | 0.109 | 1.64 | 1.70 |
| Tl1–Br7 | 3.350 | 2 | 0.107 | 1.64 | 1.71 |
| Tl3–Br2 | 3.351 | 2 | 0.108 | 1.64 | 1.71 |
| Tl1–Br1 | 3.361 | 2 | 0.105 | 1.65 | 1.71 |
| Tl3–Br8 | 3.367 | 2 | 0.104 | 1.65 | 1.72 |
| Tl2–Br3 | 3.373 | 2 | 0.104 | 1.65 | 1.72 |
| Tl5–Br2 | 3.382 | 2 | 0.095 | 1.69 | 1.69 |
| Tl8–Br4 | 3.386 | 2 | 0.101 | 1.66 | 1.73 |
| Tl5–Br8 | 3.388 | 2 | 0.093 | 1.66 | 1.73 |
| Tl2–Br6 | 3.394 | 2 | 0.099 | 1.66 | 1.73 |
| Tl8–Br1 | 3.396 | 2 | 0.100 | 1.66 | 1.73 |
| Tl8–Br12 | 3.416 | 2 | 0.096 | 1.67 | 1.74 |
| Tl1–Br4 | 3.418 | 2 | 0.095 | 1.67 | 1.74 |
| Tl5–Br3 | 3.434 | 2 | 0.086 | 1.68 | 1.75 |
| Tl4–Br1 | 3.440 | 2 | 0.091 | 1.69 | 1.75 |
| Tl7–Br5 | 3.449 | 2 | 0.086 | 1.69 | 1.76 |
| Tl8–Br8 | 3.451 | 2 | 0.088 | 1.69 | 1.76 |
| Tl8–Br6 | 3.462 | 2 | 0.086 | 1.70 | 1.77 |
| Tl7–Br9 | 3.468 | 2 | 0.083 | 1.73 | 1.73 |
| Tl2–Br9 | 3.483 | 2 | 0.085 | 1.71 | 1.78 |
| Tl3–Br5 | 3.483 | 2 | 0.085 | 1.71 | 1.78 |
| Tl3–Br6 | 3.498 | 2 | 0.081 | 1.71 | 1.78 |
| Tl1–Br10 | 3.504 | 2 | 0.081 | 1.72 | 1.79 |
| Tl3–Br3 | 3.505 | 2 | 0.082 | 1.72 | 1.79 |
| Tl4–Br7 | 3.525 | 2 | 0.078 | 1.73 | 1.80 |
| Tl6–Br1 | 3.554 | 2 | 0.071 | 1.74 | 1.81 |
| Tl6–Br4 | 3.555 | 2 | 0.071 | 1.74 | 1.81 |
| Tl2–Br2 | 3.729 | 2 | 0.057 | 1.83 | 1.90 |
| Tl2–Br2 | 3.732 | 2 | 0.052 | 1.83 | 1.90 |
| Tl5–Br6 | 3.761 | 2 | 0.046 | 1.84 | 1.92 |
| Tl1–Br1 | 3.828 | 2 | 0.046 | 1.88 | 1.95 |
| Tl1–Cl1 | 3.163 | 2 | 0.125 | 1.58 | 1.58 |
| Tl3–Cl2 | 3.237 | 2 | 0.110 | 1.62 | 1.62 |
| Tl2–Cl2 | 3.261 | 2 | 0.104 | 1.63 | 1.63 |
| Tl5–Cl2 | 3.264 | 2 | 0.098 | 1.63 | 1.63 |
| Tl3–Cl1 | 3.342 | 2 | 0.089 | 1.67 | 1.67 |
| Tl8–Cl1 | 3.506 | 2 | 0.065 | 1.75 | 1.75 |
| Tl5–Cl1 | 3.518 | 2 | 0.060 | 1.76 | 1.76 |
| Tl8–Cl2 | 3.541 | 2 | 0.061 | 1.77 | 1.77 |
| Sc–Tl1 | 4.231 | 2 | 0.039 | 2.16 | 2.07 |
| Tl2–Tl7 | 3.845 | 2 | 0.044 | 1.92 | 1.92 |
| Tl3–Tl7 | 3.985 | 2 | 0.035 | 1.99 | 1.99 |
| Tl5–Tl8 | 4.031 | 2 | 0.031 | 2.02 | 2.02 |
| Tl2–Tl3 | 4.077 | 2 | 0.029 | 2.04 | 2.04 |
| Tl1–Tl4 | 4.111 | 2 | 0.029 | 2.06 | 2.06 |
| Tl4–Tl6 | 4.165 | 2 | 0.027 | 2.08 | 2.08 |
| Tl1–Tl6 | 4.233 | 2 | 0.025 | 2.12 | 2.12 |
| Tl5–Tl8 | 4.241 | 2 | 0.022 | 2.12 | 2.12 |

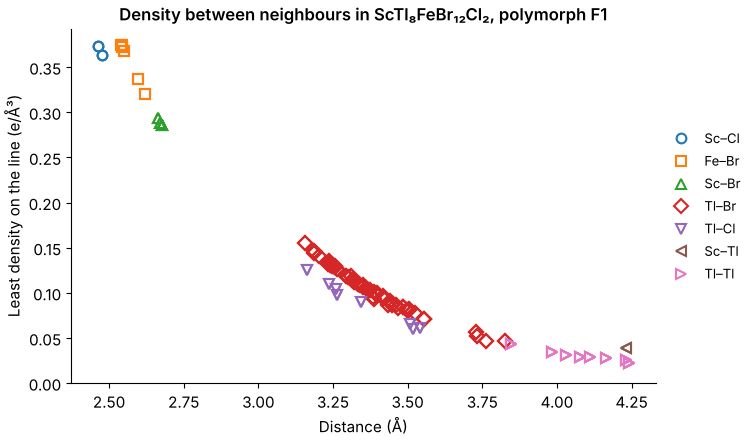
Ordering F1-1 (P21). The least electron density on the straight line between each pair of neighbours, against their distance.

This is the density in e/Å³ along the densest contact of each pair of elements, against the share of the way from the first atom to the second.

| Share | Sc–Cl, 2.46 Å | Fe–Br, 2.54 Å | Sc–Br, 2.66 Å | Tl–Br, 3.16 Å | Tl–Cl, 3.16 Å | Sc–Tl, 4.23 Å | Tl–Tl, 3.85 Å |
| --- | --- | --- | --- | --- | --- | --- | --- |
| 0.15 | 8.3 | 17.7 | 7.67 | 15.9 | 15.7 | 2.68 | 8.53 |
| 0.20 | 5.66 | 7.47 | 4.78 | 6.11 | 6.05 | 0.708 | 2.61 |
| 0.25 | 3.13 | 2.88 | 2.38 | 2.32 | 2.3 | 0.196 | 0.909 |
| 0.30 | 1.56 | 1.19 | 1.09 | 0.973 | 0.958 | 0.0838 | 0.372 |
| 0.35 | 0.778 | 0.599 | 0.528 | 0.464 | 0.451 | 0.0579 | 0.172 |
| 0.40 | 0.461 | 0.409 | 0.331 | 0.254 | 0.238 | 0.0486 | 0.0881 |
| 0.45 | 0.375 | 0.376 | 0.294 | 0.171 | 0.149 | 0.0426 | 0.0533 |
| 0.50 | 0.408 | 0.422 | 0.339 | 0.156 | 0.125 | 0.0394 | 0.0439 |
| 0.55 | 0.525 | 0.527 | 0.443 | 0.193 | 0.148 | 0.0419 | 0.0535 |
| 0.60 | 0.726 | 0.703 | 0.613 | 0.285 | 0.224 | 0.0571 | 0.0886 |
| 0.65 | 1.02 | 0.96 | 0.866 | 0.457 | 0.38 | 0.102 | 0.173 |
| 0.70 | 1.42 | 1.33 | 1.22 | 0.747 | 0.666 | 0.221 | 0.375 |
| 0.75 | 1.85 | 2.02 | 1.81 | 1.2 | 1.13 | 0.557 | 0.914 |
| 0.80 | 2.35 | 4.73 | 3.84 | 2.08 | 1.72 | 1.66 | 2.62 |
| 0.85 | 5.71 | 19.4 | 15.5 | 6.72 | 2.46 | 5.97 | 8.54 |

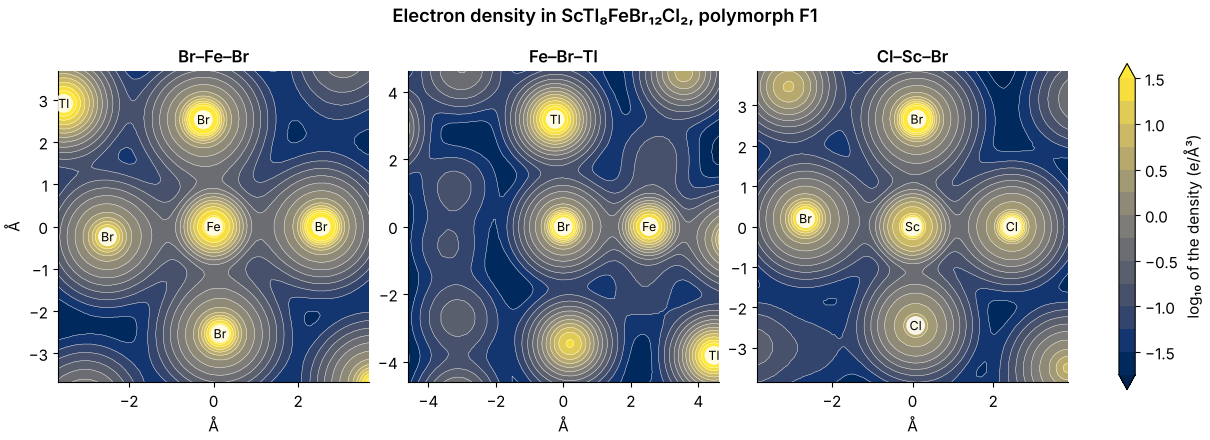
Ordering F1-1 (P21). The density of all electrons in planes through Br–Fe–Br, Fe–Br–Tl and Cl–Sc–Br, with contours a quarter of a decade apart. Atoms within 0.35 Å of a plane are labelled.

The electron localisation function, ELF, is near 1 where electrons pair, 0.5 in a uniform gas, and near 0 between closed shells. It was found from the smooth valence orbitals, as the mean of the two spins', on a grid of 48×80×96 points, so it is only qualitative near a nucleus, and means nothing inside the cores. These are its values along the same lines.

| Share | Sc–Cl | Fe–Br | Sc–Br | Tl–Br | Tl–Cl | Sc–Tl | Tl–Tl |
| --- | --- | --- | --- | --- | --- | --- | --- |
| 0.25 | 0.86 | 0.52 | 0.84 | 0.27 | 0.26 | 0.09 | 0.41 |
| 0.30 | 0.73 | 0.31 | 0.65 | 0.38 | 0.39 | 0.02 | 0.41 |
| 0.35 | 0.41 | 0.18 | 0.30 | 0.36 | 0.37 | 0.03 | 0.34 |
| 0.40 | 0.18 | 0.22 | 0.14 | 0.23 | 0.24 | 0.04 | 0.20 |
| 0.45 | 0.17 | 0.38 | 0.21 | 0.13 | 0.12 | 0.04 | 0.06 |
| 0.50 | 0.38 | 0.58 | 0.51 | 0.14 | 0.09 | 0.03 | 0.04 |
| 0.55 | 0.68 | 0.75 | 0.76 | 0.33 | 0.19 | 0.04 | 0.07 |
| 0.60 | 0.82 | 0.84 | 0.85 | 0.64 | 0.52 | 0.06 | 0.21 |
| 0.65 | 0.86 | 0.86 | 0.87 | 0.81 | 0.76 | 0.18 | 0.35 |
| 0.70 | 0.87 | 0.86 | 0.87 | 0.87 | 0.85 | 0.31 | 0.41 |
| 0.75 | 0.84 | 0.82 | 0.85 | 0.88 | 0.88 | 0.40 | 0.41 |

| Pair | Mean ELF where the density is least |
| --- | --- |
| Sc–Cl | 0.20 |
| Fe–Br | 0.34 |
| Sc–Br | 0.17 |
| Tl–Br | 0.09 |
| Tl–Cl | 0.06 |
| Sc–Tl | 0.03 |
| Tl–Tl | 0.02 |

Its maxima above 0.6 that lie over 0.45 Å from every nucleus mark bonding pairs, lone pairs, or the closed outer shell of an anion or a cation. One this close to a heavy atom can lie inside its core. In a void with almost no density the function is unreliable. Those over 0.5 Å beyond the nearest atom's covalent radius aren't listed. This is the highest beside each site.

| Nearest site | ELF | Fractional position | Distance (Å) | Next nearest | Its distance (Å) |
| --- | --- | --- | --- | --- | --- |
| Br2 | 0.90 | 0.854 0.088 0.365 | 0.82 | Fe | 2.98 |
| Br4 | 0.90 | 0.792 0.462 0.562 | 0.86 | Tl1 | 2.59 |
| Br8 | 0.90 | 0.875 0.825 0.083 | 0.83 | Br6 | 2.89 |
| Br3 | 0.90 | 0.188 0.925 0.656 | 0.80 | Tl5 | 3.01 |
| Br7 | 0.90 | 0.479 0.612 0.906 | 0.84 | Tl4 | 2.82 |
| Br9 | 0.90 | 0.188 0.312 0.427 | 0.80 | Tl4 | 2.51 |
| Br6 | 0.90 | 0.542 0.200 0.625 | 0.88 | Tl8 | 2.69 |
| Br1 | 0.90 | 0.812 0.462 0.948 | 0.81 | Tl4 | 2.65 |
| Br10 | 0.90 | 0.521 0.400 0.115 | 0.83 | Tl1 | 2.89 |
| Br5 | 0.89 | 0.188 0.312 0.094 | 0.80 | Tl1 | 2.57 |
| Cl2 | 0.89 | 0.104 0.175 0.927 | 0.76 | Sc | 2.82 |
| Cl1 | 0.89 | 0.479 0.788 0.396 | 0.76 | Tl8 | 2.88 |
| Br11 | 0.89 | 0.167 0.975 0.260 | 0.86 | Tl2 | 3.14 |
| Br12 | 0.89 | 0.583 0.625 0.260 | 0.86 | Tl8 | 2.85 |
| Sc | 0.88 | 0.792 0.212 0.042 | 0.56 | Br3 | 2.12 |

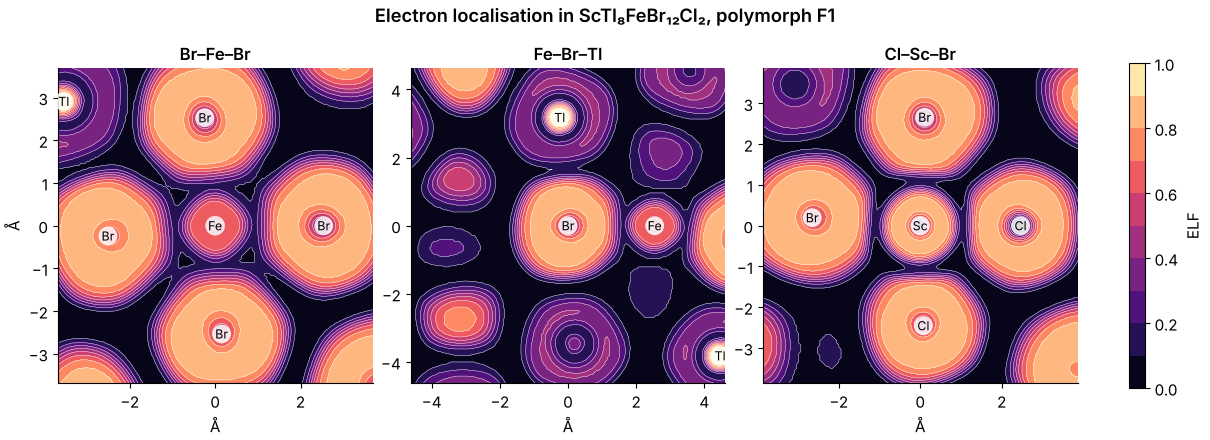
Ordering F1-1 (P21). The electron localisation function of the valence electrons in planes through Br–Fe–Br, Fe–Br–Tl and Cl–Sc–Br. Atoms within 0.35 Å of a plane are labelled, and values inside their cores mean nothing. Any specks or ragged edges where the density is low are numerical noise.

VASP averages an electron's electrostatic energy in the smooth density over a small sphere round each nucleus. Between atoms of one element, a lower energy tends to bind the core electrons more tightly. It isn't a core level, which also feels exchange and correlation, and the true shape of the atom's own shells inside its sphere. So calculated core levels can split by more or less. These are VASP's values in eV, with the atoms in order of atomic number.

```
 average (electrostatic) potential at core
       1-152.1052       2-152.1206       3-152.1207       4-152.1052       5-107.4415
       6-107.4416       7 -97.9201       8 -97.9201       9 -68.6345      10 -68.6997
      11 -68.6523      12 -68.7332      13 -68.6345      14 -68.6997      15 -68.6524
      16 -68.7332      17 -68.5932      18 -68.7674      19 -68.8706      20 -68.5932
      21 -68.7366      22 -68.7689      23 -68.7366      24 -68.7234      25 -68.7689
      26 -68.7674      27 -68.7233      28 -68.8705      29 -68.2084      30 -68.1555
      31 -68.2084      32 -68.1556      33 -56.9502      34 -57.0911      35 -57.0420
      36 -56.9269      37 -56.9502      38 -57.0911      39 -57.0420      40 -56.9269
      41 -57.2380      42 -57.2516      43 -57.2380      44 -57.2516      45 -57.1393
      46 -57.1042      47 -57.1393      48 -57.1042
```

| Site | Energy at the core (eV) | Below the element's mean (eV) | Madelung potential of the Bader charges (V) | Of the nominal charges (V) |
| --- | --- | --- | --- | --- |
| Sc | -107.442 | 0.00 | -14.20 | -21.48 |
| Tl1 | -56.950 | -0.14 | -5.24 | -7.49 |
| Tl2 | -57.091 | 0.00 | -5.20 | -7.52 |
| Tl3 | -57.042 | -0.05 | -5.32 | -7.64 |
| Tl4 | -56.927 | -0.17 | -5.25 | -7.58 |
| Tl5 | -57.238 | +0.15 | -6.31 | -9.31 |
| Tl6 | -57.252 | +0.16 | -5.37 | -7.89 |
| Tl7 | -57.139 | +0.05 | -5.32 | -7.98 |
| Tl8 | -57.104 | +0.01 | -5.46 | -8.00 |
| Fe | -97.920 | 0.00 | -11.82 | -21.88 |
| Br1 | -68.635 | +0.01 | +6.24 | +9.30 |
| Br2 | -68.700 | +0.07 | +5.22 | +9.02 |
| Br3 | -68.652 | +0.02 | +5.94 | +8.71 |
| Br4 | -68.733 | +0.10 | +5.51 | +9.55 |
| Br5 | -68.593 | -0.04 | +6.05 | +9.04 |
| Br6 | -68.767 | +0.14 | +5.26 | +9.28 |
| Br7 | -68.871 | +0.24 | +5.29 | +9.50 |
| Br8 | -68.737 | +0.11 | +5.13 | +9.00 |
| Br9 | -68.769 | +0.14 | +5.26 | +9.45 |
| Br10 | -68.723 | +0.09 | +6.08 | +9.11 |
| Br11 | -68.208 | -0.42 | +4.32 | +6.16 |
| Br12 | -68.156 | -0.47 | +4.39 | +6.20 |
| Cl1 | -152.105 | -0.01 | +6.90 | +9.93 |
| Cl2 | -152.121 | +0.01 | +6.79 | +9.78 |

The Madelung potentials are Ewald sums over point charges at the other nuclei. A higher one binds electrons more tightly, but it leaves out the atom's own charge and the shapes of its neighbours, so it need not follow small shifts. Their energy, E = ½ Σ qV, is -2.65 eV per atom with the Bader charges and -6.62 with the nominal ones.

### Means over the orderings

The weights are scaled to add to one: 0.515, 0.269 and 0.216. The spread is the weighted standard deviation.

| Element | Bader charge (e) | Spread between orderings (e) | Volume (Å³) |
| --- | --- | --- | --- |
| Sc | +1.934 | 0.004 | 10.29 |
| Tl | +0.706 | 0.000 | 30.80 |
| Fe | +1.512 | 0.008 | 10.36 |
| Br | -0.638 | 0.002 | 35.26 |
| Cl | -0.719 | 0.007 | 30.07 |

| Pair | Distance (Å) | Least density (e/Å³) | Orderings that have it |
| --- | --- | --- | --- |
| Fe–Br | 2.564 | 0.359 | F1-131 (P1), F1-833 (P1) and F1-1 (P21) |
| Sc–Cl | 2.481 | 0.358 | F1-131 (P1), F1-833 (P1) and F1-1 (P21) |
| Sc–Br | 2.663 | 0.295 | F1-131 (P1), F1-833 (P1) and F1-1 (P21) |
| Tl–Br | 3.395 | 0.102 | F1-131 (P1), F1-833 (P1) and F1-1 (P21) |
| Tl–Cl | 3.337 | 0.093 | F1-131 (P1), F1-833 (P1) and F1-1 (P21) |
| Sc–Tl | 4.230 | 0.040 | F1-131 (P1), F1-833 (P1) and F1-1 (P21) |
| Tl–Tl | 4.080 | 0.031 | F1-131 (P1), F1-833 (P1) and F1-1 (P21) |
| Fe–Cl | 2.347 | 0.463 | F1-833 (P1) |

## Elastic constants of ScTl8FeBr12Cl2, polymorph F1

The elastic tensor says how hard the crystal is to deform in each way, and so whether it is mechanically stable, how stiff a polycrystal or a film of it would be, and how fast sound travels in it. It is found here by straining the cell a little, relaxing the atoms and reading the stress.

This polymorph has several orderings, and the values are for one of them: F1-131, 48 atoms in P1, standing for 50% of the weight at 300 K.

### The set-up

The calculations are in VASP, with the projector augmented-wave method, plane waves up to 600 eV and r²SCAN+rVV10 with a Hubbard U of 2.5 eV on Fe's d shell (fitted to HSE06's moment). The cell has 48 atoms, and its k-mesh is 3×2×2, centred on Γ. There is no spin–orbit coupling. Every distorted cell keeps that mesh and the same Fourier grids, of which the finer is 144×270×320, so that the errors of the grids cancel between cells. VASP calculates one fixed geometry at a time, which is called a point, and a quasi-Newton optimiser outside it moves the atoms between points, with a first guess at the curvatures that it corrects as it goes. The U comes from a separate calculation on this compound, and is held fixed as the cell is strained. No error bar here covers its uncertainty. The spins are parallel, since no other order had been established for this structure in a cell of this size. The cell's moment is 10.00 μB, and the moments within the atoms' spheres are 4.07, 4.07 μB on Fe.

The U and these settings move the minimum a little, so the cell was relaxed again, from where an earlier relaxation had ended, and then the atoms alone. The points' volumes were 1499.79, 1528.85, 1501.50, 1499.17, 1504.30, 1499.88, 1501.61, 1501.61, 1501.61, 1501.61, 1501.61, 1501.61, 1501.61, 1501.61 and 1501.61 Å³. The second is a deliberate change, which tests the stress against the energy. A soft crystal's stress depends strongly on where its atoms sit, so the limit on forces is 3 meV/Å, or 6 after eight points. VASP's input for the last of these points was:

```
ENCUT = 600
PREC = Normal
LASPH = True
GGA_COMPAT = False
LMAXMIX = 6
LREAL = False
ISIF = 2
ALGO = Normal
EDIFF = 2.4e-06
NELM = 100
NELMIN = 5
NBANDS = 293
ISMEAR = 0
SIGMA = 0.03
NGXF = 144
NGYF = 270
NGZF = 320
NGX = 48
NGY = 90
NGZ = 100
AMIX = 0.2
AMIX_MAG = 0.6
BMIX_MAG = 0.3
AMIN = 0.03
ISPIN = 2
MAGMOM = 0.0 0.0 0.0 0.0 0.0 0.0 3.877 3.876 0.0 0.0 0.0 0.0 0.0 0.0 0.0 0.0 0.0 0.0 0.0 0.0 0.0 0.0 0.0 0.0 0.0 0.0 0.0 0.0 0.0 0.0 0.0 0.0 0.0 0.0 0.0 0.0 0.0 0.0 0.0 0.0 0.0 0.0 0.0 0.0 0.0 0.0 0.0 0.0
LDAU = True
LDAUTYPE = 2
LDAUL = -1 -1 2 -1 -1
LDAUU = 0.0 0.0 2.5 0.0 0.0
LDAUJ = 0 0 0 0 0
METAGGA = R2SCAN
LUSE_VDW = True
IVDW_NL = 2
BPARAM = 11.95
CPARAM = 0.0093
```

The run was last resumed at point 14, which starts the electrons afresh. There they settled in these cycles, whose columns are the step, the energy in eV, its change, the change of the band energy, the number of evaluations, and the residuals of the orbitals and of the density:

```
DAV:   1     0.901708964583E+04    0.90171E+04   -0.22681E+05 10245   0.205E+03
DAV:   2     0.782873136515E+03   -0.82342E+04   -0.79644E+04 13170   0.836E+02
DAV:   3    -0.104138976087E+04   -0.18243E+04   -0.16997E+04 18900   0.529E+02
DAV:   4    -0.140067933449E+04   -0.35929E+03   -0.34711E+03 19200   0.212E+02
DAV:   5    -0.143685774348E+04   -0.36178E+02   -0.35567E+02 19200   0.774E+01
DAV:   6    -0.144038224160E+04   -0.35245E+01   -0.34758E+01 19125   0.224E+01    0.307E+01
DAV:   7    -0.129266664693E+04    0.14772E+03   -0.11851E+02 15405   0.900E+01    0.161E+01
DAV:   8    -0.128952115413E+04    0.31455E+01   -0.17180E+01 19080   0.415E+01    0.122E+01
DAV:   9    -0.128857179241E+04    0.94936E+00   -0.56816E+00 16605   0.711E+00    0.101E+01
DAV:  10    -0.128836313996E+04    0.20865E+00   -0.37632E+00 16065   0.174E+01    0.542E+00
DAV:  11    -0.128853183998E+04   -0.16870E+00   -0.17401E+00 16770   0.966E+00    0.270E+00
DAV:  12    -0.128844737663E+04    0.84463E-01   -0.53792E-01 18015   0.468E+00    0.194E+00
DAV:  13    -0.128846816423E+04   -0.20788E-01   -0.12095E-01 18615   0.251E+00    0.105E+00
DAV:  14    -0.128847041862E+04   -0.22544E-02   -0.14170E-02 17760   0.646E-01    0.670E-01
DAV:  15    -0.128847450786E+04   -0.40892E-02   -0.14077E-02 18015   0.761E-01    0.181E-01
DAV:  16    -0.128847529916E+04   -0.79131E-03   -0.61220E-03 19020   0.562E-01    0.162E-01
DAV:  17    -0.128847505845E+04    0.24071E-03   -0.76604E-04 16665   0.262E-01    0.932E-02
DAV:  18    -0.128847500130E+04    0.57150E-04   -0.68841E-04 17115   0.165E-01    0.514E-02
DAV:  19    -0.128847505405E+04   -0.52744E-04   -0.23973E-04 16365   0.160E-01    0.258E-02
DAV:  20    -0.128847507200E+04   -0.17957E-04   -0.88058E-05 16845   0.447E-02    0.150E-02
DAV:  21    -0.128847503917E+04    0.32836E-04   -0.10428E-05 10365   0.324E-02    0.107E-02
DAV:  22    -0.128847503103E+04    0.81423E-05   -0.34495E-05 14175   0.240E-02    0.773E-03
DAV:  23    -0.128847503319E+04   -0.21677E-05   -0.50435E-06  8715   0.152E-02
```

For each point the next listing has VASP's last cycle, its energy in eV and its stress, and then the largest force. The stress is in kbar, in the order xx, yy, zz, xy, yz, zx, and is positive in compression. Below, stresses are multiplied by −0.1, to be in GPa and positive in tension, and are put in the order xx, yy, zz, yz, xz, xy.

```
point 1
DAV:  23    -0.128846165296E+04   -0.21153E-05   -0.45843E-06  8685   0.160E-02
   1 F= -.12884617E+04 E0= -.12884617E+04  d E =-.380565E-33  mag=    10.0000
  in kB      -1.11400     0.15298    -0.01523    -0.07573     0.02892    -0.04540
  largest force 83.1 meV/Å
point 2
DAV:  12    -0.128838455510E+04    0.10439E-06   -0.39873E-06  8145   0.144E-02
   1 F= -.12883846E+04 E0= -.12883846E+04  d E =-.124493E-14  mag=    10.0000
  in kB      -6.23890    -4.93640    -5.14372     0.03822    -0.00387    -0.03674
  largest force 353.3 meV/Å
point 3
DAV:  13    -0.128847161130E+04    0.75327E-06   -0.37234E-06  7680   0.132E-02
   1 F= -.12884716E+04 E0= -.12884716E+04  d E =-.310735E-28  mag=    10.0000
  in kB      -1.50909    -1.69281    -1.71172    -0.01443     0.02526     0.01760
  largest force 95.1 meV/Å
point 4
DAV:  11    -0.128847071950E+04   -0.20694E-05   -0.13445E-06  7005   0.152E-02
   1 F= -.12884707E+04 E0= -.12884707E+04  d E =-.270729E-28  mag=    10.0000
  in kB      -0.77656    -1.18387    -1.13845     0.01434    -0.02964     0.02164
  largest force 87.7 meV/Å
point 5
DAV:  11    -0.128847450754E+04   -0.20343E-05   -0.38911E-06  7065   0.182E-02
   1 F= -.12884745E+04 E0= -.12884745E+04  d E =-.100526E-23  mag=    10.0000
  in kB      -1.56390    -1.37261    -1.40062     0.00632     0.00175    -0.01266
  largest force 22.1 meV/Å
point 6
DAV:  11    -0.128847476680E+04   -0.15354E-06   -0.31816E-06  6555   0.207E-02
   1 F= -.12884748E+04 E0= -.12884748E+04  d E =-.123610E-25  mag=    10.0000
  in kB      -1.21015    -1.18854    -1.18485    -0.00439    -0.00771     0.00423
  largest force 18.0 meV/Å
point 7
DAV:  11    -0.128847502195E+04    0.78294E-06   -0.11331E-06  6165   0.127E-02
   1 F= -.12884750E+04 E0= -.12884750E+04  d E =-.296217E-25  mag=    10.0000
  in kB      -1.28858    -1.33035    -1.33372    -0.00053     0.00425     0.00320
  largest force 4.0 meV/Å
point 8
DAV:   5    -0.128847502240E+04   -0.57655E-07   -0.61183E-07  5520   0.842E-03
   1 F= -.12884750E+04 E0= -.12884750E+04  d E =-.366398E-25  mag=    10.0000
  in kB      -1.29330    -1.33791    -1.33704    -0.00033     0.00312     0.00143
  largest force 4.2 meV/Å
point 9
DAV:   8    -0.128847494168E+04    0.53216E-06   -0.20892E-06  6855   0.144E-02
   1 F= -.12884749E+04 E0= -.12884749E+04  d E =-.881760E-25  mag=    10.0000
  in kB      -1.34702    -1.42462    -1.38335     0.00532    -0.01579    -0.00259
  largest force 17.2 meV/Å
point 10
DAV:   8    -0.128847480466E+04   -0.18231E-05   -0.18006E-06  7260   0.132E-02
   1 F= -.12884748E+04 E0= -.12884748E+04  d E =-.170969E-24  mag=    10.0000
  in kB      -1.20710    -1.31077    -1.25749     0.00810    -0.01576    -0.01657
  largest force 20.2 meV/Å
point 11
DAV:   8    -0.128847502819E+04    0.83818E-06   -0.13603E-06  6570   0.137E-02
   1 F= -.12884750E+04 E0= -.12884750E+04  d E =-.894000E-25  mag=    10.0000
  in kB      -1.31721    -1.39090    -1.36037     0.01001    -0.00005    -0.00056
  largest force 4.9 meV/Å
point 12
DAV:  14    -0.128847496323E+04   -0.36671E-08   -0.21308E-07  5520   0.547E-03
   1 F= -.12884750E+04 E0= -.12884750E+04  d E =-.878698E-25  mag=    10.0000
  in kB      -1.26111    -1.30678    -1.30475    -0.00040     0.00548     0.00458
  largest force 13.5 meV/Å
point 13
DAV:  14    -0.128847504034E+04    0.32589E-07   -0.15905E-07  5520   0.432E-03
   1 F= -.12884750E+04 E0= -.12884750E+04  d E =-.101042E-24  mag=    10.0000
  in kB      -1.29379    -1.35071    -1.34200     0.00091    -0.00161     0.00421
  largest force 2.6 meV/Å
point 14
DAV:  23    -0.128847503319E+04   -0.21677E-05   -0.50435E-06  8715   0.152E-02
   1 F= -.12884750E+04 E0= -.12884750E+04  d E =-.236224E-15  mag=    10.0000
  in kB      -1.32154    -1.37843    -1.37144     0.00141    -0.00225     0.00427
  largest force 1.7 meV/Å
point 15
DAV:   5    -0.128847504085E+04   -0.40420E-06   -0.48825E-07  6765   0.739E-03
   1 F= -.12884750E+04 E0= -.12884750E+04  d E =-.114885E-38  mag=    10.0000
  in kB      -1.30320    -1.36105    -1.35165     0.00108    -0.00163     0.00396
  largest force 1.7 meV/Å
```

The last point's cell, and its atoms' positions in Å and forces in eV/Å, follow. The atoms are in the order 4 Cl, 2 Sc, 2 Fe, 24 Br and 16 Tl.

```
  volume of cell :     1501.61
      direct lattice vectors                 reciprocal lattice vectors
     7.079380100 -0.001280700 -0.002869100     0.141255966  0.002315482  0.000596328
    -0.219426200 13.385437500  0.002551000     0.000013580  0.074708247  0.000159453
    -0.066343100 -0.033809500 15.846383300     0.000025573 -0.000011608  0.063105965

 POSITION                                       TOTAL-FORCE (eV/Angst)
 -----------------------------------------------------------------------------------
      6.75156     11.21937      9.29130        -0.000432     -0.000828     -0.000398
      6.13115      9.49246      6.36343         0.000159     -0.000194     -0.000660
      3.06058     10.77767      9.01230        -0.000485     -0.000127     -0.000053
      2.43276      8.53830      6.15780         0.000115      0.000516     -0.000139
      1.20793      9.97148      0.49010        -0.000095      0.000841      0.000654
      1.09892      9.97587      7.69037        -0.000233      0.000264      0.000174
      5.65623      3.40158      8.37056         0.000130     -0.000763      0.000556
      5.62184      3.36017     15.58613         0.000632      0.000065     -0.000766
      3.16965     10.79763     14.88114         0.000656      0.000280     -0.000830
      0.00070      2.11921      6.70773         0.000542     -0.000600     -0.000766
      6.72215     11.22909     14.59702        -0.000456      0.000305     -0.000510
      3.63677      2.58802      7.03786        -0.001215     -0.000737     -0.000902
      5.85779      5.47747      6.83422        -0.000052      0.001221     -0.000431
      1.49405     12.11328      6.12930        -0.000151      0.000027     -0.000790
      1.65514     12.11263      2.01434         0.000188      0.000673      0.000602
      5.88641      5.47002      1.29037        -0.000001      0.000969      0.000721
      0.95402      7.80713     14.72341        -0.000067     -0.000124     -0.000337
      5.22010      1.27471     14.08674         0.000159     -0.000737      0.000152
      5.28641      1.30001      9.87957         0.000139     -0.001069      0.000674
      0.90190      7.83775      9.29441         0.000355     -0.000447      0.000341
      6.10955      9.53140      1.91252        -0.000711     -0.000296      0.000752
      3.70434      2.56438      1.12635        -0.000893     -0.000545      0.000776
      4.24759      4.83247     14.02385        -0.000204      0.000550     -0.000107
      0.67122      3.85730      9.73382         0.000543      0.000232      0.000117
      0.07379      2.13769      1.41419         0.000444     -0.000688      0.000536
      2.57309      8.41337      2.14264         0.000609     -0.000128      0.000664
      0.62279      3.81172     14.20526         0.000255      0.000139     -0.000017
      4.29442      4.87147      9.95179        -0.000608      0.001270      0.000385
      1.78400     12.97705     11.95004        -0.000300     -0.000449     -0.000243
      4.73477      8.70442     11.94736        -0.000014      0.000098     -0.000287
      5.03530      0.30732      4.10389         0.000212     -0.000627      0.000077
      2.00878      4.68860      4.08606        -0.000267      0.000396      0.000188
      2.12914      5.41509      7.22778        -0.000254     -0.001028     -0.000124
      4.95682     12.77213      7.14733         0.000371      0.000204      0.000628
      5.02256     12.83003      1.07664        -0.000286     -0.000670      0.000454
      2.11685      5.33381      0.92101        -0.000097      0.000239     -0.000475
      4.69699      7.96978     15.13527         0.000232      0.000431     -0.001513
      1.77078      0.54329     14.96787         0.000088     -0.000192     -0.000175
      1.74092      0.53084      8.96617         0.000461      0.000089      0.000159
      4.64035      8.06717      8.79074         0.000841      0.000236      0.000476
      1.96117      1.40759      4.08061        -0.000326     -0.000188      0.000579
      0.16997      7.35934      4.16658        -0.000132     -0.000075      0.000360
      4.92223     11.97035     11.87834         0.000293      0.000923     -0.000565
      6.62105      6.02969     11.97772        -0.000156     -0.000417     -0.000375
      3.77374     10.61909      4.20170        -0.000095     -0.000179     -0.000525
      5.36173      3.53532      4.05820        -0.000190     -0.000327      0.000337
      3.05964      2.65388     11.96620         0.000119      0.000480     -0.000080
      1.47483      9.79905     11.97937         0.000182      0.000985      0.000705
 -----------------------------------------------------------------------------------
    total drift:                               -0.005764      0.003349     -0.001013
```

This is the unstrained structure of polymorph F1. Reduced by its symmetry, with the conventional cell in Å and degrees and one atom of each site, it is:

```
P1; a 7.079, b 13.387, c 15.847, α 90.1, β 90.3, γ 90.9
Sc 0.194 0.745 0.031
Sc 0.183 0.747 0.485
Tl 0.318 0.406 0.456
Tl 0.734 0.955 0.451
Tl 0.740 0.959 0.068
Tl 0.312 0.399 0.058
Tl 0.691 0.598 0.955
Tl 0.260 0.043 0.945
Tl 0.252 0.041 0.566
Tl 0.679 0.604 0.555
Tl 0.283 0.106 0.258
Tl 0.044 0.550 0.263
Tl 0.730 0.896 0.750
Tl 0.956 0.452 0.756
Tl 0.560 0.794 0.265
Tl 0.768 0.265 0.256
Tl 0.445 0.200 0.755
Tl 0.238 0.734 0.756
Fe 0.812 0.256 0.528
Fe 0.811 0.254 0.984
Br 0.482 0.809 0.939
Br 0.009 0.159 0.423
Br 0.984 0.841 0.921
Br 0.524 0.195 0.444
Br 0.844 0.410 0.431
Br 0.243 0.906 0.387
Br 0.263 0.905 0.127
Br 0.845 0.409 0.082
Br 0.162 0.586 0.929
Br 0.749 0.098 0.889
Br 0.756 0.099 0.624
Br 0.151 0.587 0.586
Br 0.886 0.712 0.121
Br 0.530 0.192 0.071
Br 0.620 0.363 0.885
Br 0.110 0.290 0.614
Br 0.016 0.160 0.089
Br 0.384 0.629 0.135
Br 0.105 0.287 0.896
Br 0.624 0.366 0.628
Br 0.289 0.971 0.754
Br 0.696 0.652 0.754
Br 0.714 0.024 0.259
Br 0.297 0.351 0.258
Cl 0.985 0.840 0.586
Cl 0.892 0.710 0.402
Cl 0.463 0.807 0.569
Cl 0.367 0.639 0.389
Sc has 6 Br/Cl at 2.48–2.68 Å; Tl has 7 to 9 Br/Cl at 3.14–3.83 Å; Fe has 6 Br at 2.54–2.61 Å.
```

Tensors and directions refer to the frame that has x along a and y in the plane of a and b. In it the conventional cell's vectors, in Å, are:

```
a = 7.0794 -0.0013 -0.0029
b = -0.2194 13.3854 0.0026
c = -0.0663 -0.0338 15.8464
```

### The strained cells

Hooke's law in Voigt's notation is σ = C ε, where the indices 1 to 6 stand for xx, yy, zz, yz, xz and xy, and a shear is the engineering strain, twice the tensor's entry. The symmetry of this cell leaves 21 independent constants. Each strain gives six stresses, and 6 strains fix them all. Each is taken with both signs, and half the difference of the two stresses is used, which cancels the stress at rest and the term of second order. In each run the first point has the atoms carried along by the strain, and the later ones relax them at a fixed cell. The last geometry is calculated again, from its own orbitals, since the stress settles later than the energy. The forces' change between such repeats is their noise, and can take them a little over the limit.

Strain 1 is ε₁ = 1%.

```
point 1
DAV:  23    -0.128845532717E+04   -0.10974E-05   -0.34342E-06  8145   0.142E-02
   1 F= -.12884553E+04 E0= -.12884553E+04  d E =-.275449E-23  mag=    10.0000
  in kB      -5.73291    -3.34252    -3.43086     0.03472    -0.01835     0.03341
  largest force 96.0 meV/Å
point 2
DAV:  13    -0.128793214288E+04    0.21881E-06   -0.12978E-05 12315   0.220E-02
   1 F= -.12879321E+04 E0= -.12879321E+04  d E =-.725308E-18  mag=    10.0000
  in kB       4.07166     5.36561     5.06655    -0.05874     0.14104     0.00185
  largest force 963.9 meV/Å
point 3
DAV:  14    -0.128846342910E+04    0.50954E-07   -0.71513E-06  8505   0.188E-02
   1 F= -.12884634E+04 E0= -.12884634E+04  d E =-.510380E-20  mag=    10.0000
  in kB      -3.42658    -2.67289    -2.63068     0.05266     0.02289     0.07880
  largest force 45.3 meV/Å
point 4
DAV:  10    -0.128842260420E+04   -0.35433E-06   -0.27107E-06  8235   0.106E-02
   1 F= -.12884226E+04 E0= -.12884226E+04  d E =-.393854E-18  mag=    10.0000
  in kB      -2.82311    -2.34993    -2.24243     0.11895    -0.03506     0.12056
  largest force 259.1 meV/Å
point 5
DAV:  14    -0.128846456058E+04   -0.15842E-06   -0.70737E-07  6255   0.915E-03
   1 F= -.12884646E+04 E0= -.12884646E+04  d E =-.978365E-19  mag=    10.0000
  in kB      -3.78122    -2.63286    -2.61710     0.08267     0.01939     0.06839
  largest force 8.0 meV/Å
point 6
DAV:  14    -0.128846458681E+04    0.59983E-07   -0.59171E-07  5535   0.620E-03
   1 F= -.12884646E+04 E0= -.12884646E+04  d E =-.105210E-18  mag=    10.0000
  in kB      -3.70795    -2.62506    -2.58858     0.10324     0.02150     0.08168
  largest force 4.9 meV/Å
point 7
DAV:  25    -0.128846458732E+04   -0.16223E-05   -0.15563E-06  7200   0.106E-02
   1 F= -.12884646E+04 E0= -.12884646E+04  d E =-.733561E-30  mag=     9.9999
  in kB      -3.72655    -2.64303    -2.60767     0.10343     0.02151     0.08182
  largest force 5.3 meV/Å
point 8
DAV:   8    -0.128846458393E+04    0.79584E-06   -0.18912E-06  7005   0.134E-02
   1 F= -.12884646E+04 E0= -.12884646E+04  d E =-.717787E-24  mag=    10.0000
  in kB      -3.77350    -2.69786    -2.66791     0.09776     0.02206     0.07386
  largest force 13.5 meV/Å
point 9
DAV:   8    -0.128846415875E+04   -0.86723E-06   -0.48143E-06  8055   0.137E-02
   1 F= -.12884642E+04 E0= -.12884642E+04  d E =-.644846E-21  mag=    10.0000
  in kB      -3.57554    -2.51179    -2.47995     0.07091     0.02791     0.05861
  largest force 19.8 meV/Å
point 10
DAV:   8    -0.128846459398E+04    0.19090E-05   -0.50162E-06  8535   0.113E-02
   1 F= -.12884646E+04 E0= -.12884646E+04  d E =-.771178E-20  mag=    10.0000
  in kB      -3.72932    -2.64915    -2.61576     0.09143     0.02433     0.07389
  largest force 8.0 meV/Å
point 11
DAV:  14    -0.128846438045E+04   -0.10400E-06   -0.55809E-07  5565   0.627E-03
   1 F= -.12884644E+04 E0= -.12884644E+04  d E =-.596329E-19  mag=    10.0000
  in kB      -3.59761    -2.51735    -2.47710     0.09196     0.01296     0.07847
  largest force 26.2 meV/Å
point 12
DAV:  14    -0.128846462783E+04   -0.35914E-07   -0.33029E-07  5520   0.637E-03
   1 F= -.12884646E+04 E0= -.12884646E+04  d E =-.254973E-18  mag=    10.0000
  in kB      -3.69509    -2.61430    -2.58334     0.09303     0.02145     0.07472
  largest force 2.3 meV/Å
point 13
DAV:  14    -0.128846462817E+04   -0.17324E-07   -0.33791E-08  5520   0.196E-03
   1 F= -.12884646E+04 E0= -.12884646E+04  d E =-.433181E-18  mag=    10.0000
  in kB      -3.69649    -2.61571    -2.58493     0.09296     0.02147     0.07483
  largest force 1.4 meV/Å
```

The last point's cell, positions and forces are:

```
  volume of cell :     1516.62
      direct lattice vectors                 reciprocal lattice vectors
     7.150173900 -0.001280700 -0.002869100     0.139857392  0.002315482  0.000596328
    -0.221620500 13.385437500  0.002551000     0.000013445  0.074708247  0.000159453
    -0.067006500 -0.033809500 15.846383300     0.000025320 -0.000011608  0.063105965

 POSITION                                       TOTAL-FORCE (eV/Angst)
 -----------------------------------------------------------------------------------
      6.83691     11.23582      9.28787        -0.000043      0.000032      0.000469
      6.21769      9.49851      6.36157        -0.000173     -0.000287     -0.000270
      3.08381     10.76887      9.01679         0.000035      0.000058      0.000131
      2.45709      8.53600      6.17016         0.000105      0.000028     -0.000307
      1.22303      9.97562      0.48642         0.000136     -0.000181     -0.000049
      1.11441      9.97871      7.69386         0.000130     -0.000021      0.000031
      5.70591      3.39465      8.36562        -0.000233      0.000046     -0.001390
      5.67312      3.35953     15.58916         0.000336     -0.001208      0.000332
      3.19735     10.79333     14.87982        -0.000007      0.000017      0.000086
     -0.01322      2.10380      6.71102         0.000176     -0.000236     -0.000219
      6.80176     11.24568     14.60115        -0.000168     -0.000152      0.000202
      3.67811      2.58815      7.03009         0.000444      0.000070      0.000313
      5.92337      5.46785      6.83116         0.000350      0.000181     -0.000138
      1.53006     12.11128      6.13124        -0.000077     -0.000353     -0.000413
      1.68441     12.11053      2.01382         0.000287     -0.000166     -0.000541
      5.95478      5.46398      1.29177        -0.000172     -0.000048      0.000055
      0.95118      7.81479     14.71987         0.000118      0.000192      0.000293
      5.25597      1.28094     14.08945         0.000089      0.000096      0.000531
      5.32306      1.30278      9.87794         0.000213      0.000129      0.000469
      0.89593      7.84261      9.29720         0.000042      0.000435     -0.000074
      6.19522      9.53209      1.91531         0.000001      0.000301      0.000065
      3.74777      2.56974      1.13486        -0.000257     -0.000188     -0.000538
      4.28529      4.83444     14.03775        -0.000035      0.000002      0.000831
      0.65099      3.85284      9.73749         0.000007      0.000149      0.000080
      0.06189      2.12542      1.40940        -0.000469      0.000252     -0.000374
      2.60538      8.41506      2.12555         0.000425     -0.000059     -0.000530
      0.60371      3.81100     14.20096        -0.000637     -0.000146      0.000817
      4.33261      4.87031      9.93698         0.000146      0.000067      0.000141
      1.84261     12.98301     11.95106         0.000011     -0.000227      0.000946
      4.76710      8.70495     11.94334        -0.000471      0.000270      0.000357
      5.05530      0.30032      4.10603         0.000056     -0.000632     -0.000895
      2.03981      4.68964      4.08707         0.000156      0.000000     -0.000629
      2.12962      5.40164      7.24110         0.000045      0.000007      0.000123
      5.00160     12.76455      7.15387         0.000017      0.000008      0.000107
      5.06587     12.82588      1.07280        -0.000180      0.000310     -0.000203
      2.11935      5.32463      0.91122        -0.000102     -0.000180     -0.000008
      4.76094      7.98019     15.14452        -0.000003     -0.000301      0.000106
      1.79877      0.55069     14.97521         0.000040      0.000439      0.000163
      1.76333      0.53735      8.96231        -0.000087      0.000220      0.000111
      4.70157      8.07378      8.77659         0.000194      0.000385     -0.000060
      1.98119      1.41403      4.08090         0.000126      0.000155     -0.000042
      0.20450      7.36029      4.16906        -0.000508     -0.000221     -0.000176
      4.97547     11.96373     11.87998        -0.000257      0.000576      0.000139
      6.65556      6.03153     11.97558         0.000118     -0.000321      0.000164
      3.80856     10.60849      4.20069        -0.000009      0.000148     -0.000010
      5.40049      3.52443      4.05752         0.000226      0.000144     -0.000275
      3.09200      2.66641     11.96669        -0.000235      0.000098      0.000195
      1.51353      9.80760     11.97754         0.000089      0.000110     -0.000118
 -----------------------------------------------------------------------------------
    total drift:                               -0.015058     -0.002743     -0.008377
```

Strain 1 reversed is ε₁ = −1%.

```
point 1
DAV:  25    -0.128846091683E+04   -0.19323E-05   -0.14363E-06  7230   0.108E-02
   1 F= -.12884609E+04 E0= -.12884609E+04  d E =-.500216E-23  mag=     9.9999
  in kB       1.45140    -0.01876     0.00490    -0.06967    -0.03299    -0.07588
  largest force 5.8 meV/Å
point 2
DAV:   9    -0.128845950550E+04    0.13696E-05   -0.47821E-06  8085   0.146E-02
   1 F= -.12884595E+04 E0= -.12884595E+04  d E =-.294794E-18  mag=    10.0000
  in kB       1.34235    -0.15826    -0.12456    -0.07327    -0.01622    -0.09187
  largest force 60.5 meV/Å
point 3
DAV:   7    -0.128846082071E+04    0.43199E-06   -0.66618E-06  9405   0.158E-02
   1 F= -.12884608E+04 E0= -.12884608E+04  d E =-.185399E-16  mag=    10.0000
  in kB       1.32568    -0.16112    -0.13457    -0.06366    -0.03415    -0.07150
  largest force 21.4 meV/Å
point 4
DAV:   8    -0.128846082014E+04   -0.11991E-05   -0.15653E-06  6885   0.130E-02
   1 F= -.12884608E+04 E0= -.12884608E+04  d E =-.226427E-15  mag=    10.0000
  in kB       1.43896    -0.05506    -0.03461    -0.06291    -0.01240    -0.06997
  largest force 10.5 meV/Å
point 5
DAV:  14    -0.128846087328E+04    0.44383E-07   -0.41226E-07  5520   0.641E-03
   1 F= -.12884609E+04 E0= -.12884609E+04  d E =-.901165E-39  mag=    10.0000
  in kB       1.47222     0.01161     0.04694    -0.06536    -0.02616    -0.07036
  largest force 12.2 meV/Å
point 6
DAV:  14    -0.128846091765E+04    0.41968E-07   -0.19030E-07  5520   0.507E-03
   1 F= -.12884609E+04 E0= -.12884609E+04  d E =-.933846E-37  mag=    10.0000
  in kB       1.44914    -0.02555     0.00581    -0.06474    -0.03374    -0.07237
  largest force 5.8 meV/Å
point 7
DAV:  14    -0.128846092826E+04    0.97491E-07   -0.23382E-07  5520   0.577E-03
   1 F= -.12884609E+04 E0= -.12884609E+04  d E =-.183970E-35  mag=    10.0000
  in kB       1.44522    -0.03679    -0.01280    -0.06840    -0.02751    -0.08121
  largest force 4.0 meV/Å
point 8
DAV:  14    -0.128846091627E+04    0.15374E-07   -0.19397E-07  5520   0.477E-03
   1 F= -.12884609E+04 E0= -.12884609E+04  d E =-.141283E-34  mag=    10.0000
  in kB       1.46443    -0.01757    -0.00002    -0.06954    -0.02705    -0.07838
  largest force 4.3 meV/Å
point 9
DAV:  14    -0.128846093069E+04    0.17055E-07   -0.26313E-07  5505   0.498E-03
   1 F= -.12884609E+04 E0= -.12884609E+04  d E =-.114669E-33  mag=    10.0000
  in kB       1.44970    -0.02822    -0.00507    -0.06889    -0.02879    -0.07290
  largest force 4.7 meV/Å
point 10
DAV:  14    -0.128846093091E+04   -0.42055E-08   -0.39136E-08  5475   0.212E-03
   1 F= -.12884609E+04 E0= -.12884609E+04  d E =-.398810E-33  mag=    10.0000
  in kB       1.45002    -0.02768    -0.00466    -0.06891    -0.02896    -0.07295
  largest force 2.1 meV/Å
```

The last point's cell, positions and forces are:

```
  volume of cell :     1486.59
      direct lattice vectors                 reciprocal lattice vectors
     7.008586300 -0.001280700 -0.002869100     0.142682794  0.002315482  0.000596328
    -0.217231900 13.385437500  0.002551000     0.000013717  0.074708247  0.000159453
    -0.065679700 -0.033809500 15.846383300     0.000025832 -0.000011608  0.063105965

 POSITION                                       TOTAL-FORCE (eV/Angst)
 -----------------------------------------------------------------------------------
      6.66441     11.20232      9.29305         0.000049     -0.000045      0.000410
      6.04441      9.48545      6.36375         0.000243     -0.000295     -0.000300
      3.03453     10.78549      9.00783        -0.000374      0.000419      0.000473
      2.40693      8.53845      6.14586        -0.000063      0.000397      0.000149
      1.19430      9.96776      0.49401         0.000266      0.000007      0.000062
      1.08216      9.97173      7.68617        -0.000140     -0.000103     -0.001091
      5.60409      3.40862      8.37488         0.000984     -0.000443     -0.000878
      5.57249      3.36029     15.58389        -0.001478      0.001428     -0.000627
      3.14333     10.80095     14.88211        -0.000006      0.000065      0.000119
      0.01177      2.13260      6.70514        -0.000316     -0.000143      0.000024
      6.64576     11.21573     14.59365         0.000100      0.000020     -0.000171
      3.59370      2.58888      7.04437        -0.000242     -0.000401     -0.000114
      5.79156      5.48659      6.83671         0.000118     -0.000017     -0.000379
      1.45727     12.11382      6.12638         0.000086      0.000174      0.000147
      1.62876     12.11441      2.01570        -0.000177      0.000326     -0.000209
      5.82180      5.47569      1.28974         0.000249      0.000500     -0.000260
      0.95666      7.80071     14.72614         0.000005      0.000123     -0.000155
      5.18183      1.26878     14.08485         0.001209      0.000300      0.000183
      5.24454      1.29704      9.88078         0.000101     -0.000039      0.000108
      0.90558      7.83247      9.29213         0.000055     -0.000023      0.000437
      6.02510      9.53228      1.90914        -0.000111     -0.000156     -0.000293
      3.66241      2.56114      1.12004         0.000543     -0.000253     -0.000512
      4.21256      4.83160     14.01085         0.000143     -0.000181      0.000172
      0.68824      3.85905      9.73079         0.000216     -0.000220      0.000433
      0.08582      2.14703      1.41913         0.000165      0.000006     -0.000252
      2.54017      8.41102      2.16034         0.000084     -0.000102     -0.000359
      0.64272      3.81093     14.21031         0.000305     -0.000007     -0.000126
      4.25507      4.87497      9.96585        -0.000115     -0.000274      0.000646
      1.72685     12.97325     11.94842        -0.000411     -0.000068      0.000515
      4.70335      8.70462     11.95051         0.000059      0.000039      0.000603
      5.01372      0.31378      4.10250         0.000014      0.000137     -0.000201
      1.97913      4.68906      4.08548        -0.000293     -0.000298     -0.000418
      2.12402      5.42716      7.21585        -0.000642     -0.000458      0.000556
      4.90964     12.77941      7.14068         0.000186     -0.000111      0.000160
      4.97904     12.83307      1.08157        -0.000112     -0.000355     -0.000043
      2.11520      5.34432      0.93054         0.000108      0.000149      0.000073
      4.63737      7.95959     15.12326        -0.000663      0.001208      0.000444
      1.74837      0.53540     14.96237         0.000113     -0.000339      0.000086
      1.72041      0.52270      8.96902         0.000218      0.000598     -0.000191
      4.58098      8.06188      8.80438        -0.000193     -0.000959      0.000410
      1.94007      1.40177      4.08163        -0.000209     -0.000112      0.001004
      0.13442      7.35762      4.16354         0.000343      0.000264      0.000181
      4.87172     11.97958     11.87699         0.000195     -0.000285     -0.000481
      6.58621      6.02729     11.97905        -0.000362     -0.000256     -0.000311
      3.73774     10.62909      4.20336        -0.000171      0.000056      0.000242
      5.32257      3.54573      4.05777        -0.000100      0.000009      0.000427
      3.02754      2.64340     11.96640         0.000052     -0.000164     -0.000700
      1.43793      9.79292     11.98051        -0.000031     -0.000118      0.000003
 -----------------------------------------------------------------------------------
    total drift:                                0.003697      0.009496     -0.001083
```

Strain 2 is ε₂ = 1%.

```
point 1
DAV:  25    -0.128845172180E+04   -0.18363E-05   -0.15052E-06  7320   0.106E-02
   1 F= -.12884517E+04 E0= -.12884517E+04  d E =-.108115E-38  mag=     9.9999
  in kB      -3.24431    -6.43390    -3.72428     0.14274     0.00245    -0.00678
  largest force 77.4 meV/Å
point 2
DAV:  11    -0.128802225046E+04   -0.14641E-05   -0.19589E-05 12345   0.358E-02
   1 F= -.12880223E+04 E0= -.12880223E+04  d E =-.426449E-23  mag=    10.0000
  in kB       4.14511     2.68954     3.76488     0.01754     0.18885    -0.06004
  largest force 916.6 meV/Å
point 3
DAV:  14    -0.128845857468E+04    0.43749E-06   -0.63047E-06  8100   0.175E-02
   1 F= -.12884586E+04 E0= -.12884586E+04  d E =-.764219E-31  mag=    10.0000
  in kB      -2.55163    -4.17764    -3.14259     0.28285     0.06548    -0.01311
  largest force 41.8 meV/Å
point 4
DAV:  10    -0.128843221307E+04    0.26944E-06   -0.14757E-06  7530   0.109E-02
   1 F= -.12884322E+04 E0= -.12884322E+04  d E =-.208979E-25  mag=    10.0000
  in kB      -2.32069    -3.87104    -2.88285     0.32076     0.02320     0.03886
  largest force 204.8 meV/Å
point 5
DAV:  14    -0.128846019381E+04    0.32021E-07   -0.47993E-07  6195   0.781E-03
   1 F= -.12884602E+04 E0= -.12884602E+04  d E =-.302036E-23  mag=    10.0000
  in kB      -2.55463    -4.63366    -3.12084     0.25899     0.04953    -0.00862
  largest force 6.1 meV/Å
point 6
DAV:  14    -0.128846023269E+04   -0.20518E-08   -0.31791E-07  5520   0.649E-03
   1 F= -.12884602E+04 E0= -.12884602E+04  d E =-.583811E-22  mag=    10.0000
  in kB      -2.53236    -4.59220    -3.09905     0.25451     0.05272     0.00225
  largest force 3.4 meV/Å
point 7
DAV:  14    -0.128846024733E+04    0.24571E-07   -0.20739E-07  5505   0.478E-03
   1 F= -.12884602E+04 E0= -.12884602E+04  d E =-.149967E-21  mag=    10.0000
  in kB      -2.52183    -4.55487    -3.09181     0.25614     0.05599    -0.00164
  largest force 2.7 meV/Å
point 8
DAV:  25    -0.128846024633E+04   -0.60183E-06   -0.14902E-06  7260   0.107E-02
   1 F= -.12884602E+04 E0= -.12884602E+04  d E =-.250093E-19  mag=     9.9999
  in kB      -2.52193    -4.55465    -3.09231     0.25660     0.05585    -0.00170
  largest force 2.2 meV/Å
point 9
DAV:   8    -0.128846024406E+04    0.23352E-06   -0.14471E-06  6315   0.132E-02
   1 F= -.12884602E+04 E0= -.12884602E+04  d E =-.177864E-14  mag=    10.0000
  in kB      -2.56840    -4.62536    -3.13787     0.25498     0.05279    -0.00388
  largest force 7.0 meV/Å
point 10
DAV:  11    -0.128843566885E+04   -0.18710E-05   -0.10028E-05 10635   0.143E-02
   1 F= -.12884357E+04 E0= -.12884357E+04  d E =-.214108E-31  mag=    10.0000
  in kB      -3.11007    -5.73646    -3.66132     0.19702    -0.04337    -0.06991
  largest force 170.3 meV/Å
point 11
DAV:  11    -0.128846019395E+04   -0.80416E-06   -0.84515E-06 10230   0.142E-02
   1 F= -.12884602E+04 E0= -.12884602E+04  d E =-.121677E-28  mag=    10.0000
  in kB      -2.55118    -4.64665    -3.12255     0.24831     0.05236    -0.00583
  largest force 8.6 meV/Å
point 12
DAV:  14    -0.128846022438E+04   -0.11914E-06   -0.21773E-07  5520   0.476E-03
   1 F= -.12884602E+04 E0= -.12884602E+04  d E =-.234910E-24  mag=    10.0000
  in kB      -2.52598    -4.62063    -3.10594     0.24694     0.04907    -0.00733
  largest force 6.2 meV/Å
point 13
DAV:  14    -0.128846022954E+04    0.20176E-07   -0.34136E-07  5520   0.638E-03
   1 F= -.12884602E+04 E0= -.12884602E+04  d E =-.192198E-22  mag=    10.0000
  in kB      -2.55923    -4.58850    -3.12995     0.25840     0.04878    -0.00365
  largest force 13.1 meV/Å
point 14
DAV:  14    -0.128846022877E+04    0.49295E-07   -0.24299E-07  5520   0.503E-03
   1 F= -.12884602E+04 E0= -.12884602E+04  d E =-.132457E-21  mag=    10.0000
  in kB      -2.52293    -4.56780    -3.08914     0.24928     0.04709    -0.00340
  largest force 6.4 meV/Å
point 15
DAV:  14    -0.128846023377E+04    0.31810E-07   -0.25824E-07  5520   0.541E-03
   1 F= -.12884602E+04 E0= -.12884602E+04  d E =-.237399E-21  mag=    10.0000
  in kB      -2.52089    -4.59891    -3.09249     0.24477     0.05672    -0.00546
  largest force 9.7 meV/Å
point 16
DAV:  14    -0.128846025822E+04    0.23538E-07   -0.19743E-07  5520   0.465E-03
   1 F= -.12884603E+04 E0= -.12884603E+04  d E =-.302184E-21  mag=    10.0000
  in kB      -2.52518    -4.57892    -3.09345     0.25237     0.05152    -0.00672
  largest force 3.3 meV/Å
point 17
DAV:  25    -0.128846025724E+04   -0.12384E-06   -0.14500E-06  7320   0.107E-02
   1 F= -.12884603E+04 E0= -.12884603E+04  d E =-.151891E-22  mag=     9.9999
  in kB      -2.53022    -4.58397    -3.09909     0.25263     0.05110    -0.00673
  largest force 2.4 meV/Å
point 18
DAV:   5    -0.128846025770E+04   -0.84273E-06   -0.33378E-07  6240   0.637E-03
   1 F= -.12884603E+04 E0= -.12884603E+04  d E =-.262514E-19  mag=    10.0000
  in kB      -2.53445    -4.58867    -3.10295     0.25250     0.05146    -0.00650
  largest force 2.4 meV/Å
```

The last point's cell, positions and forces are:

```
  volume of cell :     1516.62
      direct lattice vectors                 reciprocal lattice vectors
     7.079380100 -0.001293500 -0.002869100     0.141255966  0.002292556  0.000596328
    -0.219426200 13.519291900  0.002551000     0.000013580  0.073968561  0.000159453
    -0.066343100 -0.034147600 15.846383300     0.000025573 -0.000011493  0.063105965

 POSITION                                       TOTAL-FORCE (eV/Angst)
 -----------------------------------------------------------------------------------
      6.76681     11.34016      9.29174         0.000311     -0.000141     -0.000801
      6.12746      9.58940      6.37482         0.000333      0.000280     -0.000098
      3.07500     10.86546      9.00289        -0.001190     -0.000187     -0.000300
      2.42766      8.63698      6.15345        -0.000918      0.000382     -0.000003
      1.20461     10.07814      0.49047        -0.000267     -0.000351     -0.000024
      1.10094     10.07841      7.69062         0.000954      0.000580      0.000580
      5.65284      3.42868      8.37033         0.000465     -0.001937     -0.001300
      5.62388      3.39123     15.58499         0.000623     -0.001953      0.000660
      3.18215     10.88507     14.89151         0.000286      0.000309     -0.000308
     -0.01237      2.12921      6.70784        -0.000033     -0.000132     -0.000057
      6.73500     11.35953     14.59851        -0.000238      0.000428     -0.000302
      3.62303      2.62841      7.04592         0.000381     -0.000087      0.000115
      5.86137      5.50771      6.83353        -0.000003      0.000086     -0.000030
      1.48890     12.22796      6.13483        -0.000093     -0.000073     -0.000227
      1.64794     12.22716      2.01246         0.000033      0.000058      0.000233
      5.89329      5.50367      1.28978        -0.000015      0.001284      0.000828
      0.93958      7.90922     14.72482        -0.000035      0.000155     -0.000202
      5.22878      1.29927     14.08751        -0.000074     -0.001262     -0.001119
      5.28994      1.31944      9.87807         0.000172      0.000040      0.000113
      0.89823      7.93497      9.29396        -0.000151      0.000124     -0.000001
      6.10129      9.62975      1.90196        -0.000346      0.000027      0.000422
      3.69347      2.60879      1.11631        -0.001456     -0.000419      0.001105
      4.25540      4.86844     14.01846        -0.000861      0.000854     -0.000914
      0.67186      3.89377      9.72378        -0.000058      0.000058      0.000232
      0.06283      2.14947      1.41361         0.001118     -0.000897      0.001344
      2.56291      8.51229      2.14673         0.000286      0.000058      0.000488
      0.62990      3.85166     14.21704         0.001120      0.000512     -0.001152
      4.29667      4.90510      9.95491         0.000155     -0.000109      0.000051
      1.81478     13.10483     11.95022        -0.000218     -0.000132      0.000075
      4.75940      8.79818     11.94816        -0.000186     -0.000016      0.000041
      5.01484      0.30905      4.10407        -0.000024     -0.000154      0.000185
      1.97386      4.72614      4.08523         0.000050      0.000215      0.000113
      2.13092      5.47587      7.22702         0.000235      0.000608     -0.000359
      4.96120     12.90500      7.15092         0.000136      0.000363      0.000063
      5.01785     12.96901      1.07109        -0.000192      0.000134      0.000862
      2.12470      5.40274      0.92341        -0.000218      0.000443      0.000267
      4.68714      8.03460     15.13534        -0.000306      0.000660     -0.000371
      1.77016      0.54388     14.97122         0.000402      0.000069      0.000022
      1.73626      0.53153      8.96428         0.000203     -0.000182      0.000144
      4.63687      8.13510      8.79171        -0.000027     -0.000457      0.001024
      1.95611      1.42250      4.08154        -0.000581     -0.000270     -0.000091
      0.17178      7.44349      4.16861        -0.000030      0.000208      0.000002
      4.93511     12.08385     11.87509         0.000572     -0.000212     -0.000470
      6.62020      6.08149     11.97568         0.000089      0.000899     -0.000522
      3.76761     10.73386      4.20070        -0.000108      0.000010      0.000068
      5.36239      3.55565      4.05624        -0.000093     -0.000169     -0.000717
      3.06540      2.67343     11.96707        -0.000119     -0.000203     -0.000047
      1.48855      9.91192     11.97896        -0.000082      0.000501      0.000379
 -----------------------------------------------------------------------------------
    total drift:                               -0.008261     -0.001946     -0.006711
```

Strain 2 reversed is ε₂ = −1%.

```
point 1
DAV:  23    -0.128844846443E+04   -0.13239E-05   -0.47506E-06  8460   0.151E-02
   1 F= -.12884485E+04 E0= -.12884485E+04  d E =-.132706E-15  mag=    10.0001
  in kB       0.74092     4.10563     1.15385    -0.16124    -0.01064     0.01659
  largest force 83.0 meV/Å
point 2
DAV:  10    -0.128845467934E+04    0.78746E-06   -0.16613E-05 12480   0.194E-02
   1 F= -.12884547E+04 E0= -.12884547E+04  d E =-.119320E-32  mag=    10.0000
  in kB      -0.38515     1.50770     0.06098    -0.27043    -0.07880     0.01098
  largest force 81.8 meV/Å
point 3
DAV:  10    -0.128845708017E+04    0.20684E-05   -0.18209E-06  7035   0.118E-02
   1 F= -.12884571E+04 E0= -.12884571E+04  d E =-.372206E-31  mag=    10.0000
  in kB       0.08484     1.82797     0.61522    -0.33090    -0.05868    -0.00559
  largest force 41.8 meV/Å
point 4
DAV:  10    -0.128845764160E+04    0.30934E-06   -0.44013E-06  7710   0.120E-02
   1 F= -.12884576E+04 E0= -.12884576E+04  d E =-.944340E-29  mag=    10.0000
  in kB       0.13024     2.22849     0.64642    -0.29614    -0.06276     0.00353
  largest force 29.1 meV/Å
point 5
DAV:  14    -0.128845800380E+04    0.10373E-06   -0.90542E-07  6240   0.936E-03
   1 F= -.12884580E+04 E0= -.12884580E+04  d E =-.127805E-28  mag=    10.0000
  in kB       0.03287     2.14974     0.51927    -0.28049    -0.06789     0.01020
  largest force 12.5 meV/Å
point 6
DAV:  14    -0.128845809989E+04    0.14159E-07   -0.69437E-07  5715   0.727E-03
   1 F= -.12884581E+04 E0= -.12884581E+04  d E =-.127663E-27  mag=    10.0000
  in kB       0.04598     2.05419     0.55350    -0.29684    -0.06141     0.00595
  largest force 4.2 meV/Å
point 7
DAV:  14    -0.128845810165E+04    0.24513E-07   -0.18118E-07  5520   0.452E-03
   1 F= -.12884581E+04 E0= -.12884581E+04  d E =-.237619E-27  mag=    10.0000
  in kB       0.06554     2.11923     0.56726    -0.29096    -0.06437     0.00359
  largest force 3.2 meV/Å
point 8
DAV:  14    -0.128845810939E+04   -0.42055E-08   -0.22235E-07  5505   0.466E-03
   1 F= -.12884581E+04 E0= -.12884581E+04  d E =-.208791E-27  mag=    10.0000
  in kB       0.05878     2.12824     0.56001    -0.28901    -0.06492     0.00746
  largest force 2.7 meV/Å
point 9
DAV:  14    -0.128845810938E+04   -0.29177E-08   -0.30698E-08  5505   0.175E-03
   1 F= -.12884581E+04 E0= -.12884581E+04  d E =-.231319E-27  mag=    10.0000
  in kB       0.05740     2.12636     0.55866    -0.28912    -0.06491     0.00757
  largest force 2.5 meV/Å
```

The last point's cell, positions and forces are:

```
  volume of cell :     1486.59
      direct lattice vectors                 reciprocal lattice vectors
     7.079380100 -0.001267900 -0.002869100     0.141255966  0.002338871  0.000596328
    -0.219426200 13.251583100  0.002551000     0.000013580  0.075462876  0.000159453
    -0.066343100 -0.033471400 15.846383300     0.000025573 -0.000011725  0.063105965

 POSITION                                       TOTAL-FORCE (eV/Angst)
 -----------------------------------------------------------------------------------
      6.73477     11.09462      9.29125         0.000061      0.000252      0.000384
      6.13802      9.39367      6.35033        -0.000287     -0.000329      0.000452
      3.04563     10.69068      9.02304         0.000031     -0.000049     -0.000257
      2.44148      8.43986      6.16396         0.000034     -0.000820     -0.000147
      1.21305      9.86577      0.48915        -0.000462      0.000604      0.000001
      1.09811      9.87211      7.69052         0.000175     -0.000920     -0.000235
      5.65572      3.37464      8.37038        -0.000377     -0.001432     -0.000366
      5.62001      3.32765     15.58725         0.000470      0.002451     -0.000223
      3.15862     10.70972     14.86968         0.000015      0.000373     -0.000243
      0.01270      2.11070      6.70744        -0.000432      0.000600      0.000897
      6.71089     11.10065     14.59601        -0.000214     -0.000013     -0.000310
      3.64849      2.54585      7.02743         0.000919     -0.000172      0.000635
      5.84927      5.44685      6.83481        -0.000014      0.000631      0.000198
      1.49937     11.99827      6.12490         0.000156      0.000622     -0.000167
      1.66519     11.99841      2.01587         0.000106      0.000465      0.000611
      5.88064      5.43529      1.29035         0.000094      0.000531     -0.000205
      0.96947      7.70698     14.72098         0.000134     -0.000916     -0.000177
      5.21016      1.25013     14.08711         0.000202     -0.000322     -0.000084
      5.27835      1.27917      9.87933         0.000108      0.000091     -0.000605
      0.90890      7.74009      9.29592         0.000071     -0.000922      0.000207
      6.12038      9.43371      1.92349        -0.000158      0.000079      0.000271
      3.71579      2.52094      1.13832         0.000494     -0.000411     -0.000171
      4.23866      4.79541     14.03065         0.000068      0.000040      0.000050
      0.66545      3.81958      9.74627        -0.000495      0.000057     -0.000848
      0.08495      2.12471      1.41490         0.000005     -0.000186      0.000210
      2.58607      8.31582      2.13710         0.000103     -0.000298      0.000266
      0.61483      3.77117     14.19300        -0.000192      0.000421      0.000133
      4.28681      4.83802      9.94762         0.000343     -0.000078     -0.000628
      1.75068     12.85104     11.95046        -0.000099     -0.000246     -0.000157
      4.70559      8.61028     11.94765        -0.000136     -0.000208     -0.000522
      5.05798      0.30527      4.10354         0.000313      0.000171      0.000333
      2.04784      4.65324      4.08537        -0.000002     -0.000088      0.000438
      2.12205      5.34887      7.22826        -0.000200     -0.000079      0.000729
      4.95535     12.63671      7.14221        -0.000248      0.000107      0.000061
      5.02738     12.68953      1.08272         0.000121     -0.001283      0.000426
      2.10895      5.26432      0.91771        -0.000074      0.000106      0.000124
      4.70863      7.90669     15.13400         0.000429      0.000496     -0.000608
      1.77272      0.54520     14.96570        -0.000437     -0.000668     -0.000356
      1.74381      0.53112      8.96888         0.000100      0.000779     -0.000292
      4.64635      8.00331      8.79136        -0.000012      0.000050     -0.000448
      1.96872      1.39529      4.08059        -0.000356     -0.000176      0.000639
      0.17171      7.27626      4.16363         0.000118     -0.000314      0.001220
      4.90882     11.85561     11.88153        -0.000006      0.000801     -0.000676
      6.61653      5.97640     11.98021         0.000188      0.000402     -0.000888
      3.77950     10.50474      4.20306         0.000055     -0.000072      0.000311
      5.36591      3.51619      4.05810        -0.000312      0.000194      0.001161
      3.05379      2.63506     11.96576        -0.000320      0.000039     -0.000901
      1.46040      9.68789     11.97958        -0.000084     -0.000358     -0.000245
 -----------------------------------------------------------------------------------
    total drift:                               -0.004292      0.004627     -0.000919
```

Strain 3 is ε₃ = 1%.

```
point 1
DAV:  25    -0.128845086687E+04   -0.15311E-05   -0.17035E-06  7230   0.108E-02
   1 F= -.12884509E+04 E0= -.12884509E+04  d E =-.198428E-33  mag=     9.9999
  in kB      -3.34267    -3.72531    -6.66462     0.09814    -0.03102     0.00128
  largest force 74.4 meV/Å
point 2
DAV:  11    -0.128796137661E+04    0.12051E-05   -0.15206E-05 12210   0.258E-02
   1 F= -.12879614E+04 E0= -.12879614E+04  d E =-.364630E-25  mag=    10.0000
  in kB       4.69639     4.57807     2.82770    -0.13616     0.17221    -0.02926
  largest force 978.2 meV/Å
point 3
DAV:  14    -0.128845821061E+04    0.17243E-05   -0.62910E-06  8310   0.181E-02
   1 F= -.12884582E+04 E0= -.12884582E+04  d E =-.254898E-25  mag=    10.0000
  in kB      -2.47019    -3.18444    -4.21608     0.01100     0.03432     0.03084
  largest force 46.6 meV/Å
point 4
DAV:  10    -0.128842921090E+04    0.15963E-06   -0.17967E-06  7680   0.114E-02
   1 F= -.12884292E+04 E0= -.12884292E+04  d E =-.185692E-22  mag=    10.0000
  in kB      -2.29518    -2.96947    -3.94755     0.07491    -0.01855     0.07494
  largest force 215.8 meV/Å
point 5
DAV:  14    -0.128845998140E+04   -0.92761E-07   -0.70494E-07  6300   0.803E-03
   1 F= -.12884600E+04 E0= -.12884600E+04  d E =-.181627E-23  mag=    10.0000
  in kB      -2.54842    -3.14854    -4.76154     0.07246     0.01917     0.02642
  largest force 5.6 meV/Å
point 6
DAV:  14    -0.128846000023E+04    0.33084E-07   -0.43413E-07  5520   0.636E-03
   1 F= -.12884600E+04 E0= -.12884600E+04  d E =-.640507E-23  mag=    10.0000
  in kB      -2.52501    -3.11200    -4.70188     0.07969     0.02384     0.03942
  largest force 3.8 meV/Å
point 7
DAV:  23    -0.128845999410E+04   -0.19948E-05   -0.38333E-06  8355   0.145E-02
   1 F= -.12884600E+04 E0= -.12884600E+04  d E =-.695695E-29  mag=    10.0000
  in kB      -2.55950    -3.14699    -4.73819     0.08007     0.02309     0.03940
  largest force 4.7 meV/Å
point 8
DAV:   7    -0.128845994397E+04   -0.49629E-06   -0.82057E-06 10065   0.208E-02
   1 F= -.12884599E+04 E0= -.12884599E+04  d E =-.839516E-26  mag=    10.0000
  in kB      -2.54293    -3.13685    -4.72509     0.07286     0.01770     0.02760
  largest force 13.4 meV/Å
point 9
DAV:   8    -0.128845955664E+04    0.17183E-05   -0.65919E-06  8625   0.154E-02
   1 F= -.12884596E+04 E0= -.12884596E+04  d E =-.178258E-24  mag=    10.0000
  in kB      -2.51236    -3.11731    -4.72030     0.04620     0.02007    -0.00074
  largest force 17.1 meV/Å
point 10
DAV:   8    -0.128845997550E+04    0.13726E-05   -0.59572E-06  9285   0.129E-02
   1 F= -.12884600E+04 E0= -.12884600E+04  d E =-.152409E-23  mag=    10.0000
  in kB      -2.54773    -3.14406    -4.73618     0.06599     0.02313     0.02022
  largest force 7.7 meV/Å
point 11
DAV:  14    -0.128845995562E+04    0.56069E-07   -0.37329E-07  5520   0.642E-03
   1 F= -.12884600E+04 E0= -.12884600E+04  d E =-.756416E-23  mag=    10.0000
  in kB      -2.46252    -3.05285    -4.64376     0.06211     0.02326     0.02829
  largest force 9.5 meV/Å
point 12
DAV:  14    -0.128845992203E+04    0.25747E-06   -0.34957E-07  5550   0.611E-03
   1 F= -.12884599E+04 E0= -.12884599E+04  d E =-.906505E-23  mag=    10.0000
  in kB      -2.60530    -3.17228    -4.78148     0.07226     0.01897     0.03691
  largest force 20.2 meV/Å
point 13
DAV:  14    -0.128846003032E+04    0.32742E-09   -0.34351E-07  5520   0.612E-03
   1 F= -.12884600E+04 E0= -.12884600E+04  d E =-.317619E-22  mag=    10.0000
  in kB      -2.51818    -3.10694    -4.69164     0.07122     0.02007     0.03107
  largest force 5.3 meV/Å
point 14
DAV:  14    -0.128846000296E+04   -0.20460E-07   -0.19988E-07  5520   0.528E-03
   1 F= -.12884600E+04 E0= -.12884600E+04  d E =-.431314E-22  mag=    10.0000
  in kB      -2.49868    -3.09122    -4.68058     0.07188     0.02878     0.03187
  largest force 6.1 meV/Å
point 15
DAV:  14    -0.128846003035E+04   -0.50277E-08   -0.21261E-07  5520   0.519E-03
   1 F= -.12884600E+04 E0= -.12884600E+04  d E =-.620352E-22  mag=    10.0000
  in kB      -2.51517    -3.10445    -4.69662     0.07166     0.02113     0.03022
  largest force 3.2 meV/Å
point 16
DAV:  14    -0.128846003046E+04   -0.16225E-08   -0.32570E-08  5520   0.193E-03
   1 F= -.12884600E+04 E0= -.12884600E+04  d E =-.722865E-22  mag=    10.0000
  in kB      -2.51510    -3.10445    -4.69619     0.07157     0.02075     0.03019
  largest force 1.9 meV/Å
```

The last point's cell, positions and forces are:

```
  volume of cell :     1516.62
      direct lattice vectors                 reciprocal lattice vectors
     7.079380100 -0.001280700 -0.002897800     0.141255966  0.002315482  0.000590424
    -0.219426200 13.385437500  0.002576500     0.000013580  0.074708247  0.000157874
    -0.066343100 -0.033809500 16.004847100     0.000025573 -0.000011607  0.062481153

 POSITION                                       TOTAL-FORCE (eV/Angst)
 -----------------------------------------------------------------------------------
      6.75392     11.22504      9.37225        -0.000270     -0.000541     -0.000564
      6.14088      9.49504      6.44330         0.000228     -0.000077     -0.000341
      3.06440     10.78446      9.10156        -0.000542      0.000102     -0.000204
      2.44139      8.54126      6.23807         0.000213     -0.000168      0.000141
      1.21123      9.97226      0.48760         0.000105     -0.000006      0.000304
      1.10714      9.97818      7.77635        -0.000071      0.000270      0.000267
      5.64728      3.39661      8.44244        -0.001290     -0.000163     -0.001310
      5.61626      3.36110     15.75213         0.000104     -0.000933     -0.000206
      3.16996     10.80283     15.03299         0.000228      0.000055     -0.000005
     -0.00179      2.11364      6.78319        -0.000753      0.000774      0.001232
      6.72311     11.23152     14.75258        -0.000002     -0.000036      0.000182
      3.63231      2.58242      7.10343         0.000987      0.000361      0.000969
      5.84656      5.47332      6.90629        -0.000301     -0.001272      0.000551
      1.51328     12.11356      6.20605         0.000029      0.000443      0.000191
      1.66536     12.11145      2.02021        -0.000061      0.000227      0.000316
      5.87379      5.46795      1.29732         0.000147      0.000649      0.000573
      0.96253      7.80881     14.87555         0.000059     -0.000212     -0.000327
      5.20728      1.27627     14.24453        -0.000085     -0.000389     -0.000803
      5.26443      1.29528      9.95750         0.000253      0.001169     -0.000626
      0.91344      7.84298      9.38773         0.000164     -0.000153      0.000267
      6.11412      9.52896      1.91545         0.000110     -0.000262      0.000046
      3.70355      2.55941      1.13799        -0.001058      0.000084      0.000712
      4.24081      4.83097     14.18021        -0.000763      0.000504     -0.000820
      0.65911      3.85248      9.81642        -0.000711     -0.000342     -0.000601
      0.07466      2.13690      1.41825         0.000583     -0.000122      0.000769
      2.57506      8.41544      2.14870         0.000046     -0.000100     -0.000122
      0.61457      3.81570     14.36381         0.000663      0.000464     -0.000571
      4.28529      4.86749     10.03207         0.000585     -0.000728     -0.000748
      1.79793     12.97953     12.07044        -0.000155      0.000250     -0.000021
      4.74422      8.71260     12.06695         0.000107     -0.000334     -0.000121
      5.02648      0.30471      4.14173        -0.000125      0.000405      0.000386
      1.99206      4.68285      4.12774         0.000226     -0.000293      0.000209
      2.11146      5.40533      7.29467         0.000376      0.000230      0.000238
      4.95851     12.76808      7.20677         0.000178     -0.000068     -0.000171
      5.02335     12.82834      1.09435        -0.000004      0.000265     -0.000022
      2.10313      5.32602      0.94025         0.000087      0.000112      0.000123
      4.70894      7.97732     15.27623         0.000009     -0.000260     -0.000195
      1.77151      0.54674     15.10928        -0.000021     -0.000224     -0.000107
      1.74140      0.53072      9.06638         0.000736     -0.000113     -0.000354
      4.65499      8.07687      8.88861         0.000063      0.000057      0.000181
      1.94122      1.39400      4.12137         0.000084      0.000074     -0.000543
      0.19405      7.38285      4.21464         0.000033      0.000376      0.000094
      4.95033     11.98471     11.99815         0.000062     -0.000312      0.000100
      6.59913      6.01018     12.09337        -0.000052     -0.000267     -0.000111
      3.76652     10.61196      4.23892        -0.000158      0.000232      0.000100
      5.36313      3.53239      4.09640        -0.000104      0.000149      0.000438
      3.06873      2.66287     12.08759         0.000024     -0.000028      0.000171
      1.48746      9.79810     12.10535         0.000039      0.000149      0.000335
 -----------------------------------------------------------------------------------
    total drift:                               -0.004535     -0.002669      0.001225
```

Strain 3 reversed is ε₃ = −1%.

```
point 1
DAV:  25    -0.128844776074E+04   -0.21598E-05   -0.14733E-06  7200   0.110E-02
   1 F= -.12884478E+04 E0= -.12884478E+04  d E =-.417901E-19  mag=     9.9999
  in kB       0.88325     1.17787     4.28754    -0.10377     0.02703     0.01013
  largest force 75.2 meV/Å
point 2
DAV:  10    -0.128845403720E+04   -0.13264E-05   -0.82519E-06 10260   0.156E-02
   1 F= -.12884540E+04 E0= -.12884540E+04  d E =-.305762E-19  mag=    10.0000
  in kB      -0.35511     0.06681     1.76167     0.01562    -0.04647    -0.01828
  largest force 79.0 meV/Å
point 3
DAV:  10    -0.128845624101E+04    0.73722E-06   -0.78030E-06  9540   0.119E-02
   1 F= -.12884562E+04 E0= -.12884562E+04  d E =-.216207E-18  mag=    10.0000
  in kB       0.09925     0.63024     2.05168    -0.03030    -0.03089    -0.04659
  largest force 38.1 meV/Å
point 4
DAV:  10    -0.128845688973E+04   -0.73326E-06   -0.38533E-06  7935   0.127E-02
   1 F= -.12884569E+04 E0= -.12884569E+04  d E =-.318413E-16  mag=    10.0000
  in kB       0.16325     0.61425     2.43853    -0.05922    -0.03923    -0.03152
  largest force 26.2 meV/Å
point 5
DAV:  14    -0.128845719381E+04    0.38162E-07   -0.86618E-07  6240   0.106E-02
   1 F= -.12884572E+04 E0= -.12884572E+04  d E =-.122593E-14  mag=    10.0000
  in kB       0.04210     0.51316     2.32425    -0.05900    -0.04636    -0.02285
  largest force 11.7 meV/Å
point 6
DAV:  14    -0.128845725566E+04   -0.66429E-08   -0.75446E-07  5640   0.682E-03
   1 F= -.12884573E+04 E0= -.12884573E+04  d E =-.300097E-36  mag=    10.0000
  in kB       0.06241     0.55541     2.25743    -0.05099    -0.04058    -0.03142
  largest force 4.4 meV/Å
point 7
DAV:  14    -0.128845727440E+04    0.20314E-07   -0.18629E-07  5520   0.479E-03
   1 F= -.12884573E+04 E0= -.12884573E+04  d E =-.796564E-33  mag=    10.0000
  in kB       0.07900     0.55357     2.29730    -0.05421    -0.04058    -0.03355
  largest force 2.6 meV/Å
point 8
DAV:  14    -0.128845727452E+04   -0.51368E-08   -0.26583E-08  5520   0.180E-03
   1 F= -.12884573E+04 E0= -.12884573E+04  d E =-.138166E-30  mag=    10.0000
  in kB       0.07890     0.55328     2.29745    -0.05421    -0.04056    -0.03365
  largest force 1.9 meV/Å
```

The last point's cell, positions and forces are:

```
  volume of cell :     1486.59
      direct lattice vectors                 reciprocal lattice vectors
     7.079380100 -0.001280700 -0.002840400     0.141255966  0.002315482  0.000602352
    -0.219426200 13.385437500  0.002525500     0.000013580  0.074708247  0.000161063
    -0.066343100 -0.033809500 15.687919500     0.000025573 -0.000011608  0.063743398

 POSITION                                       TOTAL-FORCE (eV/Angst)
 -----------------------------------------------------------------------------------
      6.74725     11.21012      9.20927         0.000236      0.000807     -0.000410
      6.12031      9.48570      6.28291        -0.000160      0.000377     -0.000097
      3.05541     10.77108      8.91973        -0.000157     -0.000431     -0.000815
      2.42428      8.53418      6.07658        -0.000308      0.000087      0.000535
      1.20446      9.97195      0.49196        -0.000122     -0.000125      0.000249
      1.08940      9.97114      7.60266        -0.000555      0.000319     -0.000347
      5.66773      3.40847      8.29808         0.000352     -0.000163      0.000703
      5.62831      3.35879     15.42546         0.000470      0.000739     -0.000089
      3.16964     10.79295     14.72891        -0.000494     -0.000232      0.000436
      0.00431      2.12662      6.63103         0.000591     -0.000426     -0.000039
      6.72164     11.22797     14.44037         0.000146     -0.000746      0.000468
      3.64234      2.59260      6.97380        -0.000955     -0.000054      0.000253
      5.86812      5.48243      6.76232         0.000050      0.001340     -0.000391
      1.46889     12.11127      6.05061        -0.000173      0.000121      0.000475
      1.64460     12.11527      2.00742        -0.000262     -0.000388     -0.000400
      5.89948      5.47318      1.28426        -0.000107     -0.000191     -0.000221
      0.94546      7.80650     14.57157         0.000236      0.000243      0.000262
      5.23299      1.27250     13.93306         0.000417     -0.000850     -0.000797
      5.31291      1.30455      9.80146        -0.000442     -0.000329     -0.000001
      0.89150      7.83117      9.20032        -0.000182      0.000101     -0.000421
      6.10471      9.53467      1.90808         0.000046     -0.000335     -0.000328
      3.70449      2.57006      1.11720        -0.000485     -0.000440     -0.000127
      4.25408      4.83195     13.87074        -0.000040      0.000284     -0.000554
      0.68415      3.86360      9.65115         0.001726      0.000506      0.000595
      0.07253      2.13803      1.41345         0.000706     -0.000707      0.000578
      2.57168      8.41324      2.13572        -0.000181      0.000095     -0.000051
      0.63022      3.80714     14.04965         0.001063      0.000491     -0.000392
      4.30318      4.87526      9.87112        -0.000923      0.000863      0.000354
      1.77060     12.97502     11.82940         0.000279     -0.000095     -0.000712
      4.72735      8.69911     11.82722        -0.000147     -0.000225     -0.000631
      5.04424      0.30956      4.06644        -0.000289      0.000385      0.000707
      2.02115      4.69333      4.04339         0.000524     -0.000206      0.001039
      2.14603      5.42289      7.16026        -0.000078     -0.000128      0.000072
      4.95605     12.77609      7.08883         0.000019      0.000094     -0.000268
      5.02168     12.82850      1.05873        -0.000001      0.000357     -0.000155
      2.13174      5.34359      0.90042        -0.000181     -0.000252     -0.000237
      4.68504      7.96321     14.99167         0.000108      0.000012      0.000023
      1.77009      0.54236     14.82807        -0.000446     -0.000055     -0.000045
      1.73915      0.52949      8.86490        -0.000451      0.000107     -0.000045
      4.62566      8.05794      8.69286         0.000209     -0.000048      0.000049
      1.98119      1.42015      4.04260         0.000090     -0.000365     -0.000166
      0.14763      7.33554      4.11710         0.000117      0.000404     -0.000179
      4.89688     11.96014     11.75640         0.000235     -0.000205      0.000499
      6.63813      6.04773     11.86277        -0.000250     -0.000211      0.000393
      3.77931     10.62803      4.16491        -0.000311     -0.000289     -0.000145
      5.35906      3.53812      4.01932        -0.000114     -0.000174      0.000067
      3.05423      2.64352     11.84473         0.000143      0.000068      0.000354
      1.46523      9.80073     11.85269         0.000051     -0.000133     -0.000048
 -----------------------------------------------------------------------------------
    total drift:                                0.000147      0.012194      0.003229
```

Strain 4 is ε₄ = 1.5%.

```
point 1
DAV:  23    -0.128846542631E+04   -0.18476E-05   -0.45351E-06  8355   0.143E-02
   1 F= -.12884654E+04 E0= -.12884654E+04  d E =-.794020E-21  mag=    10.0001
  in kB      -1.25337    -1.25387    -1.22664     0.05097    -1.34135    -0.02720
  largest force 2.1 meV/Å
point 2
DAV:   5    -0.128846543434E+04   -0.37358E-06   -0.49524E-07  6720   0.729E-03
   1 F= -.12884654E+04 E0= -.12884654E+04  d E =-.304805E-18  mag=    10.0000
  in kB      -1.23747    -1.23826    -1.21056     0.05031    -1.34029    -0.02709
  largest force 2.6 meV/Å
```

The last point's cell, positions and forces are:

```
  volume of cell :     1501.52
      direct lattice vectors                 reciprocal lattice vectors
     7.079380100 -0.001302200 -0.002878700     0.141255966  0.002311139  0.000578995
    -0.219426200 13.385456600  0.102941800     0.000013580  0.074711254 -0.000400882
    -0.066343100  0.085038400 15.846129700     0.000025573 -0.000484930  0.063109602

 POSITION                                       TOTAL-FORCE (eV/Angst)
 -----------------------------------------------------------------------------------
      6.75554     11.27152      9.38191         0.000182      0.000236     -0.000219
      6.14216      9.56137      6.43804        -0.000380     -0.000307     -0.000196
      3.06138     10.83811      9.10667        -0.000301      0.000059     -0.000398
      2.44252      8.60059      6.24069        -0.000539     -0.000219     -0.000491
      1.20810      9.97113      0.56878        -0.000319      0.000831     -0.000491
      1.10511     10.03782      7.77340         0.000277      0.000209      0.000253
      5.65114      3.45824      8.38492        -0.001777     -0.000872     -0.001648
      5.62155      3.47932     15.60768         0.000891      0.000906     -0.002227
      3.17215     10.91821     14.96710         0.000695      0.000488     -0.000715
     -0.00148      2.18115      6.71918         0.000667     -0.000646     -0.000372
      6.72203     11.35552     14.68467        -0.000492      0.000717     -0.000938
      3.63512      2.64895      7.04373         0.000084     -0.000473      0.000250
      5.84806      5.54122      6.86030         0.000240      0.000747     -0.000248
      1.51405     12.17187      6.22014        -0.000003      0.000815     -0.000425
      1.64431     12.11454      2.10160         0.000059      0.001046      0.000991
      5.89100      5.46467      1.31800        -0.000232      0.000862      0.000768
      0.94563      7.93301     14.79068        -0.000015     -0.000804     -0.000946
      5.23161      1.39242     14.10136        -0.000195     -0.000185     -0.000190
      5.26761      1.36429      9.88970         0.000358     -0.001029      0.000622
      0.91643      7.89166      9.36492         0.000037     -0.000631      0.000602
      6.10598      9.52334      1.98323        -0.000853     -0.000283      0.001085
      3.69973      2.56346      1.13903        -0.000703     -0.000373      0.000543
      4.24737      4.95005     14.04664        -0.000334      0.000201     -0.000348
      0.66129      3.91011      9.75851         0.001619     -0.000032      0.000903
      0.07048      2.13121      1.42969         0.000213     -0.000419      0.000661
      2.57665      8.41639      2.21730         0.000579     -0.000475      0.000966
      0.62901      3.93719     14.23748        -0.000229     -0.000102     -0.000253
      4.29070      4.93344      9.97017        -0.000244      0.000537      0.000696
      1.78365     13.07136     12.04945         0.000097      0.000175     -0.000216
      4.73491      8.79363     12.01829         0.000266     -0.000191     -0.000143
      5.03841      0.33638      4.10810        -0.000148      0.000110      0.000386
      1.99769      4.71574      4.11500         0.000161     -0.000194      0.000345
      2.12059      5.46641      7.26421        -0.000046      0.000250     -0.000000
      4.95458     12.83057      7.24882        -0.000045     -0.000042      0.000130
      5.02407     12.82769      1.17785         0.000190      0.000578      0.000256
      2.12270      5.34482      0.95843        -0.000116     -0.000335      0.000244
      4.69111      8.08122     15.19659         0.000026     -0.000541      0.000090
      1.76407      0.66480     14.96958         0.000273      0.000158      0.000104
      1.74787      0.59247      8.96564        -0.000182     -0.000410     -0.000824
      4.64983      8.13660      8.85804         0.000027      0.000081      0.000160
      1.96079      1.43826      4.07757         0.001026      0.000078     -0.000087
      0.17967      7.39907      4.24398         0.000471      0.000062     -0.000413
      4.91963     12.05619     11.97732        -0.000602      0.000013      0.000590
      6.61701      6.11513     12.00890        -0.001362     -0.001109      0.000520
      3.77704     10.65090      4.27078         0.000467      0.000555      0.000181
      5.35813      3.56743      4.08477         0.000358     -0.000487     -0.000450
      3.05661      2.74722     11.99645        -0.000197      0.000273      0.000693
      1.47091      9.89257     12.04509         0.000051      0.000174      0.000198
 -----------------------------------------------------------------------------------
    total drift:                               -0.008468     -0.004436     -0.012558
```

Strain 4 reversed is ε₄ = −1.5%.

```
point 1
DAV:  24    -0.128845732300E+04   -0.23409E-05   -0.12482E-06  7440   0.144E-02
   1 F= -.12884573E+04 E0= -.12884573E+04  d E =-.176603E-33  mag=     9.9999
  in kB      -1.23471    -1.28970    -1.20909     0.01899     2.52799    -0.05855
  largest force 66.2 meV/Å
point 2
DAV:  10    -0.128846423719E+04   -0.83697E-06   -0.10338E-05 10830   0.158E-02
   1 F= -.12884642E+04 E0= -.12884642E+04  d E =-.132112E-29  mag=    10.0000
  in kB      -1.42250    -1.51178    -1.41148    -0.00937     1.18630     0.03246
  largest force 65.3 meV/Å
point 3
DAV:  10    -0.128845033078E+04    0.23455E-05   -0.12574E-06  7110   0.128E-02
   1 F= -.12884503E+04 E0= -.12884503E+04  d E =-.443060E-28  mag=    10.0000
  in kB      -0.96100    -1.12099    -0.96871    -0.04645     0.83692     0.07438
  largest force 182.4 meV/Å
point 4
DAV:  10    -0.128846548223E+04    0.18762E-05   -0.10146E-06  7050   0.155E-02
   1 F= -.12884655E+04 E0= -.12884655E+04  d E =-.747597E-24  mag=    10.0000
  in kB      -1.19373    -1.31413    -1.21082    -0.00962     1.33021     0.01718
  largest force 19.0 meV/Å
point 5
DAV:  14    -0.128846395029E+04   -0.62028E-07   -0.19444E-07  5655   0.506E-03
   1 F= -.12884640E+04 E0= -.12884640E+04  d E =-.199469E-22  mag=    10.0000
  in kB      -1.59987    -1.70232    -1.62903     0.00825     1.41486     0.01248
  largest force 78.3 meV/Å
point 6
DAV:  25    -0.128846394893E+04   -0.24700E-06   -0.15119E-06  7080   0.116E-02
   1 F= -.12884639E+04 E0= -.12884639E+04  d E =-.124090E-14  mag=     9.9999
  in kB      -1.63100    -1.73306    -1.66073     0.00827     1.41414     0.01259
  largest force 77.6 meV/Å
point 7
DAV:  11    -0.128810306321E+04    0.35027E-06   -0.70585E-06 10605   0.183E-02
   1 F= -.12881031E+04 E0= -.12881031E+04  d E =-.875823E-27  mag=    10.0000
  in kB       3.94130     4.01512     4.03341    -0.13538     1.34681     0.15446
  largest force 1120.0 meV/Å
point 8
DAV:  17    -0.128846552984E+04    0.21551E-06   -0.12800E-06  6240   0.126E-02
   1 F= -.12884655E+04 E0= -.12884655E+04  d E =-.258851E-28  mag=    10.0000
  in kB      -1.39693    -1.52854    -1.42909    -0.00550     1.31759     0.01606
  largest force 24.9 meV/Å
point 9
DAV:  10    -0.128846122033E+04    0.11993E-05   -0.11554E-06  6915   0.111E-02
   1 F= -.12884612E+04 E0= -.12884612E+04  d E =-.452384E-25  mag=    10.0000
  in kB      -0.79510    -0.96391    -0.82304    -0.04076     1.33422     0.02089
  largest force 116.4 meV/Å
point 10
DAV:  24    -0.128846122214E+04   -0.10597E-05   -0.13078E-06  7470   0.149E-02
   1 F= -.12884612E+04 E0= -.12884612E+04  d E =-.392856E-36  mag=     9.9999
  in kB      -0.80873    -0.97862    -0.83724    -0.04077     1.33436     0.02122
  largest force 117.6 meV/Å
point 11
DAV:  14    -0.128840419282E+04    0.12917E-05   -0.26050E-06  7305   0.146E-02
   1 F= -.12884042E+04 E0= -.12884042E+04  d E =-.193035E-23  mag=    10.0000
  in kB      -2.85773    -3.13861    -3.02544     0.06490     1.32863     0.04718
  largest force 374.9 meV/Å
point 12
DAV:  14    -0.128845896020E+04    0.69470E-06   -0.13893E-06  6975   0.106E-02
   1 F= -.12884590E+04 E0= -.12884590E+04  d E =-.146509E-23  mag=    10.0000
  in kB      -0.97815    -1.09938    -0.98110    -0.01013     1.29617     0.04359
  largest force 130.7 meV/Å
point 13
DAV:   9    -0.128846433507E+04    0.10142E-05   -0.88531E-06 10200   0.128E-02
   1 F= -.12884643E+04 E0= -.12884643E+04  d E =-.538286E-24  mag=    10.0000
  in kB      -1.05982    -1.19520    -1.07816    -0.02804     1.32979     0.01898
  largest force 59.5 meV/Å
point 14
DAV:  14    -0.128846539277E+04    0.24091E-07   -0.28262E-07  5655   0.608E-03
   1 F= -.12884654E+04 E0= -.12884654E+04  d E =-.671841E-23  mag=    10.0000
  in kB      -1.24026    -1.34739    -1.24930    -0.01581     1.32763     0.02779
  largest force 23.3 meV/Å
point 15
DAV:  14    -0.128846553885E+04    0.11053E-06   -0.34217E-07  5640   0.724E-03
   1 F= -.12884655E+04 E0= -.12884655E+04  d E =-.122795E-22  mag=    10.0000
  in kB      -1.38126    -1.49088    -1.40189    -0.00197     1.35654     0.03402
  largest force 21.4 meV/Å
point 16
DAV:  14    -0.128846567818E+04   -0.11757E-06   -0.82450E-07  6015   0.849E-03
   1 F= -.12884657E+04 E0= -.12884657E+04  d E =-.234461E-21  mag=    10.0000
  in kB      -1.28194    -1.40397    -1.30733    -0.01080     1.34942     0.01688
  largest force 4.1 meV/Å
point 17
DAV:  14    -0.128846568963E+04   -0.91750E-08   -0.49219E-07  5520   0.715E-03
   1 F= -.12884657E+04 E0= -.12884657E+04  d E =-.410010E-21  mag=    10.0000
  in kB      -1.28309    -1.39570    -1.30809    -0.00722     1.33621     0.02146
  largest force 2.8 meV/Å
point 18
DAV:  14    -0.128846568981E+04   -0.81054E-08   -0.52122E-08  5520   0.245E-03
   1 F= -.12884657E+04 E0= -.12884657E+04  d E =-.983887E-21  mag=    10.0000
  in kB      -1.28114    -1.39362    -1.30607    -0.00710     1.33602     0.02136
  largest force 1.7 meV/Å
```

The last point's cell, positions and forces are:

```
  volume of cell :     1501.52
      direct lattice vectors                 reciprocal lattice vectors
     7.079380100 -0.001259200 -0.002859500     0.141255966  0.002320085  0.000613729
    -0.219426200 13.385418400 -0.097839800     0.000013580  0.074713646  0.000719805
    -0.066343100 -0.152657400 15.846636900     0.000025573  0.000461713  0.063109427

 POSITION                                       TOTAL-FORCE (eV/Angst)
 -----------------------------------------------------------------------------------
      6.74565     11.16432      9.19917         0.000056      0.000609     -0.000785
      6.12190      9.42147      6.28754         0.000840      0.000244      0.000450
      3.05916     10.71946      8.91776         0.000285      0.000677     -0.000225
      2.42737      8.47729      6.07580         0.000709     -0.000189      0.000986
      1.20954      9.97145      0.41159        -0.000211     -0.000181      0.000473
      1.09383      9.91363      7.60634         0.000245      0.000430      0.000553
      5.65996      3.34836      8.35376        -0.000183     -0.000873      0.000379
      5.62128      3.23853     15.56752        -0.000291      0.001168     -0.000559
      3.16889     10.67674     14.79556        -0.000189     -0.000077     -0.000070
      0.00188      2.05963      6.69557        -0.000217      0.000106      0.000748
      6.72349     11.10262     14.51036        -0.000260     -0.000529     -0.000381
      3.63651      2.52634      7.03214         0.000275     -0.000020     -0.000157
      5.86270      5.41538      6.80715         0.000425      0.000755     -0.000609
      1.47260     12.05431      6.03769         0.000118      0.000338      0.000701
      1.66650     12.10970      1.92747        -0.000263      0.000134      0.000285
      5.88185      5.47393      1.26217         0.000079     -0.000128      0.000198
      0.96471      7.68112     14.65667        -0.000080      0.000015     -0.000243
      5.20627      1.15540     14.07474         0.000561     -0.000598     -0.001358
      5.30577      1.23789      9.86907        -0.000843     -0.000124     -0.000400
      0.89110      7.78403      9.22302        -0.000118     -0.000561      0.000166
      6.11468      9.53720      1.84074        -0.000137     -0.000425      0.000538
      3.70751      2.56442      1.11607        -0.000666     -0.000582      0.000505
      4.24621      4.71218     14.00320        -0.000898      0.000464     -0.001382
      0.67881      3.80722      9.70770         0.000351     -0.000478      0.000006
      0.07595      2.14138      1.39943         0.000975     -0.000121      0.001051
      2.57301      8.41083      2.06720        -0.000067     -0.000179      0.000549
      0.61528      3.68415     14.17489         0.000800      0.000481     -0.001308
      4.29442      4.81094      9.93200        -0.000238     -0.000110     -0.000344
      1.78309     12.88246     11.85074        -0.000104      0.000299     -0.000957
      4.73839      8.61762     11.87722        -0.000359     -0.000437     -0.000757
      5.03224      0.27854      4.10033        -0.000187      0.000618      0.000521
      2.01624      4.66093      4.05554         0.000394     -0.000255      0.000461
      2.13533      5.36189      7.19067         0.000038      0.000604      0.000006
      4.96047     12.71561      7.04594        -0.000031     -0.000413      0.000140
      5.02186     12.82925      0.97666        -0.000200     -0.000407      0.000192
      2.11133      5.32288      0.88225        -0.000090      0.000832      0.000681
      4.70420      7.85806     15.07175        -0.000165      0.000293     -0.000483
      1.77780      0.42095     14.96720         0.000213     -0.000637     -0.000248
      1.73207      0.46913      8.96684        -0.000409     -0.000402      0.000062
      4.63357      8.00127      8.72522        -0.000348      0.000110     -0.000228
      1.96024      1.37937      4.08447         0.000127     -0.000536      0.000716
      0.16502      7.32295      4.09075        -0.000120      0.000450      0.000115
      4.92659     11.88523     11.77746         0.000438     -0.000610     -0.000725
      6.62079      5.94133     11.94725         0.000096      0.000559     -0.000130
      3.77294     10.58782      4.13244         0.000108     -0.000214      0.000606
      5.36300      3.50445      4.02989        -0.000173      0.000372      0.000832
      3.06177      2.56053     11.93542        -0.000243     -0.000101     -0.000402
      1.48073      9.70543     11.91403        -0.000042     -0.000373     -0.000171
 -----------------------------------------------------------------------------------
    total drift:                               -0.000463      0.015377      0.005008
```

Strain 5 is ε₅ = 1.5%.

```
point 1
DAV:  23    -0.128845850159E+04   -0.10729E-05   -0.49117E-06  8505   0.153E-02
   1 F= -.12884585E+04 E0= -.12884585E+04  d E =-.417752E-35  mag=    10.0001
  in kB      -1.20455    -1.36088    -1.29157    -0.01541     0.06174    -2.36480
  largest force 76.4 meV/Å
point 2
DAV:  11    -0.128846779875E+04    0.33705E-06   -0.30243E-06  7515   0.115E-02
   1 F= -.12884678E+04 E0= -.12884678E+04  d E =-.125800E-33  mag=    10.0000
  in kB      -1.20968    -1.43187    -1.30349     0.01997    -0.03828    -0.79452
  largest force 25.1 meV/Å
point 3
DAV:   9    -0.128846196793E+04   -0.14764E-05   -0.77931E-06  9735   0.114E-02
   1 F= -.12884620E+04 E0= -.12884620E+04  d E =-.527417E-31  mag=    10.0000
  in kB      -0.48242    -0.69865    -0.54770     0.00480    -0.03102    -0.80762
  largest force 125.8 meV/Å
point 4
DAV:   9    -0.128846814974E+04    0.11631E-05   -0.46637E-06  8760   0.105E-02
   1 F= -.12884681E+04 E0= -.12884681E+04  d E =-.814885E-30  mag=    10.0000
  in kB      -1.17378    -1.35716    -1.25313     0.02767    -0.01707    -0.94723
  largest force 7.9 meV/Å
point 5
DAV:  14    -0.128846789630E+04    0.32887E-07   -0.28009E-07  5625   0.587E-03
   1 F= -.12884679E+04 E0= -.12884679E+04  d E =-.687885E-29  mag=    10.0000
  in kB      -1.06048    -1.25905    -1.14995     0.03718    -0.00381    -1.03598
  largest force 31.5 meV/Å
point 6
DAV:  14    -0.128846817929E+04    0.59867E-07   -0.27107E-07  5565   0.570E-03
   1 F= -.12884682E+04 E0= -.12884682E+04  d E =-.943156E-28  mag=    10.0000
  in kB      -1.13720    -1.33035    -1.22179     0.03104    -0.01873    -0.96684
  largest force 6.3 meV/Å
point 7
DAV:  14    -0.128846817977E+04    0.32007E-07   -0.23488E-07  5520   0.562E-03
   1 F= -.12884682E+04 E0= -.12884682E+04  d E =-.384156E-27  mag=    10.0000
  in kB      -1.10315    -1.30553    -1.19098     0.02996    -0.02432    -0.98762
  largest force 8.2 meV/Å
point 8
DAV:  14    -0.128846820322E+04   -0.16596E-07   -0.27334E-07  5520   0.577E-03
   1 F= -.12884682E+04 E0= -.12884682E+04  d E =-.136007E-26  mag=    10.0000
  in kB      -1.13740    -1.34482    -1.23317     0.03666    -0.02629    -1.00399
  largest force 6.6 meV/Å
point 9
DAV:  14    -0.128846822149E+04   -0.20060E-07   -0.21511E-07  5520   0.463E-03
   1 F= -.12884682E+04 E0= -.12884682E+04  d E =-.355926E-26  mag=    10.0000
  in kB      -1.14021    -1.34959    -1.23659     0.03443    -0.02075    -0.98118
  largest force 5.0 meV/Å
point 10
DAV:  14    -0.128846822157E+04   -0.30559E-09   -0.34575E-08  5520   0.181E-03
   1 F= -.12884682E+04 E0= -.12884682E+04  d E =-.806207E-26  mag=    10.0000
  in kB      -1.14011    -1.34957    -1.23643     0.03435    -0.02066    -0.98107
  largest force 2.9 meV/Å
```

The last point's cell, positions and forces are:

```
  volume of cell :     1501.52
      direct lattice vectors                 reciprocal lattice vectors
     7.079358600 -0.001280700  0.050226300     0.141259439  0.002315482 -0.000463118
    -0.219407100 13.385437500  0.000905300     0.000012385  0.074708247  0.000159360
     0.052504800 -0.033809500 15.845885700    -0.000447747 -0.000011608  0.063109323

 POSITION                                       TOTAL-FORCE (eV/Angst)
 -----------------------------------------------------------------------------------
      6.80718     11.22550      9.34601        -0.000539     -0.000862     -0.000611
      6.18007      9.50766      6.41290        -0.000836     -0.001847     -0.000572
      3.11301     10.76826      9.01877        -0.000480      0.000222     -0.000569
      2.47815      8.53511      6.16106        -0.000462     -0.000150      0.000285
      1.21912      9.96741      0.49312         0.001106      0.000403     -0.000397
      1.15024      9.97849      7.69313        -0.000362     -0.000072      0.000091
      5.71666      3.39598      8.41935        -0.001468      0.000449      0.000879
      5.73724      3.36371     15.63524        -0.000986     -0.002108     -0.001810
      3.29940     10.80653     14.89275         0.000218     -0.000344     -0.000031
      0.05945      2.11515      6.70368         0.000535     -0.000002      0.000042
      6.85116     11.22480     14.65162         0.000124     -0.000349      0.000090
      3.69744      2.59354      7.07799        -0.000628     -0.000131     -0.000121
      5.92733      5.47495      6.88449         0.000250     -0.000133      0.000682
      1.54944     12.11887      6.14057         0.000076      0.000106      0.000355
      1.65681     12.10769      2.02678         0.000129     -0.000196     -0.000120
      5.87355      5.47189      1.33878         0.000332      0.000258     -0.000075
      1.09311      7.80568     14.72253        -0.000081      0.000275      0.000324
      5.34094      1.27901     14.12667         0.000609      0.001016      0.000174
      5.34305      1.29410      9.91792         0.000184     -0.000124      0.000199
      0.94555      7.83945      9.29510         0.000441      0.000004     -0.000119
      6.12132      9.51420      1.95745         0.000531      0.000140     -0.000147
      3.70142      2.55800      1.16837         0.000908      0.000935     -0.000745
      4.35631      4.82875     14.07067         0.000745     -0.000032      0.000442
      0.73375      3.84431      9.73774         0.000136      0.000166      0.000073
      0.07264      2.14177      1.41182        -0.000264      0.000820     -0.000477
      2.58870      8.41508      2.14611         0.000107     -0.000090      0.000177
      0.73530      3.82515     14.20851        -0.000543      0.000321      0.000375
      4.35996      4.87393      9.99788        -0.000068      0.000127      0.000316
      1.88242     12.97614     11.95911        -0.000107      0.000187      0.000146
      4.82467      8.70740     11.97144         0.000350      0.000150      0.000098
      5.06422      0.30846      4.14439         0.000084      0.000119      0.000267
      2.04056      4.69085      4.11047        -0.000163      0.000295      0.000336
      2.19453      5.41921      7.24743         0.000638      0.000633     -0.000046
      5.01866     12.76473      7.18035         0.000254     -0.000676      0.000207
      5.02470     12.83128      1.11197        -0.000475      0.000003      0.000188
      2.10828      5.32895      0.94030        -0.000040     -0.000064      0.000303
      4.83107      7.97581     15.16332        -0.000732      0.000195      0.000072
      1.89941      0.54109     14.98474        -0.000019     -0.000863     -0.000146
      1.79141      0.53425      8.98261         0.000427      0.000357      0.000330
      4.68817      8.06053      8.82184         0.000117     -0.000077      0.000154
      1.99011      1.40872      4.07671        -0.000194      0.000078     -0.000237
      0.20097      7.36123      4.17958        -0.000263      0.000219      0.000254
      5.02519     11.97635     11.94275         0.000154      0.000428     -0.000082
      6.70608      6.02800     12.01930         0.000222      0.000959      0.000179
      3.80250     10.62028      4.21395         0.000093     -0.000043     -0.000017
      5.38949      3.53634      4.11138        -0.000196     -0.000239     -0.000408
      3.14729      2.65489     12.00601         0.000017     -0.000195     -0.000638
      1.57832      9.79796     11.97540         0.000120     -0.000268      0.000330
 -----------------------------------------------------------------------------------
    total drift:                               -0.010055     -0.005270      0.003113
```

Strain 5 reversed is ε₅ = −1.5%.

```
point 1
DAV:  26    -0.128845827640E+04    0.26926E-06   -0.13912E-06  7050   0.125E-02
   1 F= -.12884583E+04 E0= -.12884583E+04  d E =-.150501E-39  mag=     9.9999
  in kB      -1.26277    -1.29397    -1.24631     0.01954    -0.06618     2.37275
  largest force 79.9 meV/Å
point 2
DAV:  11    -0.128846776750E+04    0.14546E-06   -0.32077E-06  7785   0.121E-02
   1 F= -.12884678E+04 E0= -.12884678E+04  d E =-.410681E-33  mag=    10.0000
  in kB      -1.36751    -1.35101    -1.30198    -0.01514     0.02721     0.79839
  largest force 21.4 meV/Å
point 3
DAV:  10    -0.128846742096E+04   -0.31990E-06   -0.33198E-06  7245   0.149E-02
   1 F= -.12884674E+04 E0= -.12884674E+04  d E =-.275303E-30  mag=    10.0000
  in kB      -1.42449    -1.37214    -1.36940    -0.02141     0.02319     0.89216
  largest force 38.8 meV/Å
point 4
DAV:   7    -0.128846799772E+04    0.58302E-07   -0.20427E-05 13020   0.241E-02
   1 F= -.12884680E+04 E0= -.12884680E+04  d E =-.335286E-28  mag=    10.0000
  in kB      -1.38610    -1.34713    -1.31913    -0.01479     0.01100     0.88678
  largest force 10.8 meV/Å
point 5
DAV:  14    -0.128846805314E+04   -0.23843E-07   -0.27080E-07  5520   0.547E-03
   1 F= -.12884681E+04 E0= -.12884681E+04  d E =-.880480E-27  mag=    10.0000
  in kB      -1.43527    -1.37367    -1.36517    -0.01264     0.00249     1.00660
  largest force 16.1 meV/Å
point 6
DAV:  14    -0.128846762805E+04    0.46733E-07   -0.44699E-07  5610   0.764E-03
   1 F= -.12884676E+04 E0= -.12884676E+04  d E =-.676083E-26  mag=    10.0000
  in kB      -1.21660    -1.15858    -1.15124    -0.02483     0.01707     1.05037
  largest force 28.2 meV/Å
point 7
DAV:  14    -0.128846810936E+04   -0.24083E-08   -0.53396E-07  5610   0.697E-03
   1 F= -.12884681E+04 E0= -.12884681E+04  d E =-.400551E-25  mag=    10.0000
  in kB      -1.39308    -1.34127    -1.32888    -0.01520     0.01131     0.96736
  largest force 8.4 meV/Å
point 8
DAV:  14    -0.128846810331E+04    0.22243E-07   -0.28361E-07  5520   0.605E-03
   1 F= -.12884681E+04 E0= -.12884681E+04  d E =-.105246E-24  mag=    10.0000
  in kB      -1.34353    -1.30081    -1.28340    -0.01781     0.02794     0.96791
  largest force 7.6 meV/Å
point 9
DAV:  14    -0.128846812137E+04   -0.73625E-07   -0.28523E-07  5520   0.576E-03
   1 F= -.12884681E+04 E0= -.12884681E+04  d E =-.132466E-24  mag=    10.0000
  in kB      -1.37245    -1.31928    -1.30626    -0.01746     0.01557     0.98796
  largest force 3.1 meV/Å
point 10
DAV:  14    -0.128846812151E+04   -0.33251E-08   -0.28996E-08  5475   0.181E-03
   1 F= -.12884681E+04 E0= -.12884681E+04  d E =-.191643E-24  mag=    10.0000
  in kB      -1.37263    -1.31921    -1.30659    -0.01733     0.01512     0.98775
  largest force 3.1 meV/Å
```

The last point's cell, positions and forces are:

```
  volume of cell :     1501.52
      direct lattice vectors                 reciprocal lattice vectors
     7.079401600 -0.001280700 -0.055964500     0.141268385  0.002315482  0.001655841
    -0.219445300 13.385437500  0.004196700     0.000014776  0.074708247  0.000159564
    -0.185191000 -0.033809500 15.846880900     0.000498896 -0.000011608  0.063109706

 POSITION                                       TOTAL-FORCE (eV/Angst)
 -----------------------------------------------------------------------------------
      6.69255     11.20883      9.23343         0.000636      0.000410      0.000118
      6.08261      9.47121      6.31053         0.000290      0.000766     -0.000105
      3.00623     10.78793      9.00053         0.000673     -0.000103      0.000682
      2.38921      8.54068      6.15276         0.000380      0.000085      0.000712
      1.19775      9.97473      0.48872         0.000167     -0.000561     -0.000274
      1.04638      9.97083      7.68443        -0.000036      0.000837      0.000418
      5.59448      3.40856      8.32194        -0.000242      0.000790     -0.000073
      5.50816      3.35820     15.53872        -0.001028     -0.001757      0.001129
      3.04143     10.78973     14.87325        -0.000288     -0.000179      0.000224
     -0.05897      2.12626      6.71258         0.001495     -0.000763     -0.001542
      6.59429     11.23244     14.54396        -0.000193     -0.000457     -0.000297
      3.57443      2.58051      7.00187        -0.001311     -0.000012     -0.001087
      5.78381      5.48034      6.78489         0.000120      0.002607     -0.001722
      1.43207     12.10716      6.11625        -0.000065     -0.000094      0.000313
      1.65082     12.11865      2.00203         0.000050     -0.000395      0.000090
      5.89859      5.46946      1.24223         0.000026      0.000051      0.000074
      0.81848      7.80864     14.72477        -0.000341      0.000441     -0.000275
      5.10310      1.27000     14.04878        -0.000265     -0.001035     -0.000688
      5.23224      1.30496      9.84127        -0.000034     -0.000503      0.000462
      0.85989      7.83504      9.29237         0.000177     -0.000046     -0.000121
      6.09957      9.54451      1.86864        -0.000227      0.000251      0.000185
      3.70786      2.57066      1.08296        -0.000201     -0.000776      0.000441
      4.13775      4.83563     13.97800         0.000056      0.000158     -0.000834
      0.60560      3.87228      9.73202         0.001850      0.000477      0.000779
      0.07657      2.13503      1.41666        -0.000048     -0.000436      0.000341
      2.56025      8.41204      2.13997        -0.000022      0.000280      0.000575
      0.50976      3.80187     14.20238         0.000837     -0.000007     -0.001053
      4.22592      4.86908      9.90635        -0.001311      0.001434      0.000870
      1.69093     12.97442     11.94063        -0.000068     -0.000339     -0.000204
      4.64060      8.70400     11.92206        -0.000161     -0.000224     -0.000079
      5.00154      0.31110      4.06344        -0.000064     -0.000146      0.000126
      1.98557      4.68605      4.06187         0.000224      0.000098      0.000725
      2.06041      5.40829      7.20979        -0.000673     -0.000100     -0.000324
      4.89561     12.78152      7.11263        -0.000400     -0.000556     -0.000142
      5.02314     12.82802      1.04294         0.000368      0.000538      0.000027
      2.12612      5.33947      0.90237         0.000461      0.000299     -0.000196
      4.56614      7.96498     15.10298        -0.000302      0.000368      0.000100
      1.64299      0.54527     14.95105        -0.000444      0.000222      0.000028
      1.68619      0.52517      8.95079         0.000281     -0.000813      0.000086
      4.59284      8.07530      8.75960         0.000399     -0.000224     -0.000018
      1.92666      1.40676      4.08576        -0.000324     -0.000366      0.001001
      0.14157      7.35474      4.15409         0.000096     -0.000365     -0.000726
      4.82698     11.96734     11.81409        -0.000242     -0.000403     -0.000847
      6.53270      6.03166     11.93542        -0.000256      0.000371      0.000674
      3.74261     10.62061      4.18858         0.000031      0.000156      0.000787
      5.32909      3.53732      4.00450         0.000168      0.000158     -0.000650
      2.97586      2.65088     11.92741        -0.000024     -0.000003     -0.000108
      1.37430      9.79929     11.98240        -0.000216     -0.000134      0.000397
 -----------------------------------------------------------------------------------
    total drift:                               -0.001077      0.011292     -0.007363
```

Strain 6 is ε₆ = 1.5%.

```
point 1
DAV:  23    -0.128845980865E+04   -0.16980E-05   -0.63131E-06  9075   0.156E-02
   1 F= -.12884598E+04 E0= -.12884598E+04  d E =-.469142E-19  mag=    10.0000
  in kB      -1.22926    -1.08564    -1.17536    -2.15171    -0.02098    -0.01418
  largest force 62.5 meV/Å
point 2
DAV:  10    -0.128846751092E+04    0.12753E-05   -0.12015E-05 10920   0.161E-02
   1 F= -.12884675E+04 E0= -.12884675E+04  d E =-.532593E-37  mag=    10.0000
  in kB      -1.47271    -1.23969    -1.58803    -0.71592     0.02357     0.01319
  largest force 57.2 meV/Å
point 3
DAV:  14    -0.128836632035E+04    0.30671E-06   -0.11806E-06  6405   0.112E-02
   1 F= -.12883663E+04 E0= -.12883663E+04  d E =-.328324E-20  mag=    10.0000
  in kB       1.85510     2.10688     1.60326     0.68864     0.14597     0.01227
  largest force 464.0 meV/Å
point 4
DAV:  13    -0.128846756511E+04    0.13127E-05   -0.17389E-06  6930   0.115E-02
   1 F= -.12884676E+04 E0= -.12884676E+04  d E =-.104780E-26  mag=    10.0000
  in kB      -1.15406    -0.90537    -1.20944    -0.84959     0.04786     0.02401
  largest force 58.1 meV/Å
point 5
DAV:  14    -0.128846275552E+04    0.60434E-07   -0.54372E-07  6255   0.839E-03
   1 F= -.12884628E+04 E0= -.12884628E+04  d E =-.273831E-23  mag=    10.0000
  in kB      -0.88357    -0.59369    -0.81152    -1.11343    -0.03137     0.02050
  largest force 142.7 meV/Å
point 6
DAV:  14    -0.128846910578E+04    0.32123E-06   -0.52393E-07  6240   0.744E-03
   1 F= -.12884691E+04 E0= -.12884691E+04  d E =-.218648E-21  mag=    10.0000
  in kB      -1.18519    -0.95648    -1.26327    -0.83295     0.02584     0.01669
  largest force 8.5 meV/Å
point 7
DAV:  23    -0.128846909770E+04   -0.11692E-07   -0.11571E-05 10020   0.176E-02
   1 F= -.12884691E+04 E0= -.12884691E+04  d E =-.498769E-33  mag=    10.0001
  in kB      -1.21500    -0.98654    -1.29523    -0.83312     0.02561     0.01697
  largest force 7.9 meV/Å
point 8
DAV:   9    -0.128846722575E+04   -0.14557E-05   -0.22013E-06  6960   0.894E-03
   1 F= -.12884672E+04 E0= -.12884672E+04  d E =-.697273E-28  mag=    10.0000
  in kB      -0.78721    -0.55623    -0.83909    -0.85366     0.03515     0.02270
  largest force 56.2 meV/Å
point 9
DAV:   9    -0.128846911931E+04    0.48664E-06   -0.20538E-06  6675   0.941E-03
   1 F= -.12884691E+04 E0= -.12884691E+04  d E =-.542345E-25  mag=    10.0000
  in kB      -1.17023    -0.92908    -1.23311    -0.83775     0.02702     0.02501
  largest force 11.2 meV/Å
point 10
DAV:   8    -0.128846903871E+04   -0.25697E-06   -0.10595E-06  6405   0.113E-02
   1 F= -.12884690E+04 E0= -.12884690E+04  d E =-.802857E-23  mag=    10.0000
  in kB      -1.12413    -0.86789    -1.16809    -0.84189     0.01705     0.03151
  largest force 19.1 meV/Å
point 11
DAV:  14    -0.128846910017E+04    0.42484E-07   -0.21397E-07  5520   0.489E-03
   1 F= -.12884691E+04 E0= -.12884691E+04  d E =-.410546E-21  mag=    10.0000
  in kB      -1.15075    -0.90357    -1.19991    -0.84561     0.02981     0.02220
  largest force 4.5 meV/Å
point 12
DAV:  14    -0.128846913140E+04   -0.85827E-07   -0.24689E-07  5520   0.546E-03
   1 F= -.12884691E+04 E0= -.12884691E+04  d E =-.108963E-19  mag=    10.0000
  in kB      -1.16551    -0.93772    -1.23810    -0.82986     0.02970     0.01428
  largest force 10.9 meV/Å
point 13
DAV:  14    -0.128846915998E+04   -0.79250E-07   -0.22809E-07  5520   0.474E-03
   1 F= -.12884692E+04 E0= -.12884692E+04  d E =-.341369E-19  mag=    10.0000
  in kB      -1.15871    -0.92265    -1.21918    -0.83322     0.02707     0.02169
  largest force 3.0 meV/Å
point 14
DAV:  14    -0.128846916001E+04    0.84328E-08   -0.29628E-08  5520   0.185E-03
   1 F= -.12884692E+04 E0= -.12884692E+04  d E =-.761343E-19  mag=    10.0000
  in kB      -1.15692    -0.92046    -1.21685    -0.83314     0.02710     0.02162
  largest force 2.0 meV/Å
```

The last point's cell, positions and forces are:

```
  volume of cell :     1501.52
      direct lattice vectors                 reciprocal lattice vectors
     7.079370500  0.051814700 -0.002869100     0.141246545  0.001256133  0.000596328
    -0.119035400 13.383791800  0.002551000    -0.000546763  0.074712348  0.000159453
    -0.066596700 -0.034307100 15.846383300     0.000025662 -0.000011800  0.063105965

 POSITION                                       TOTAL-FORCE (eV/Angst)
 -----------------------------------------------------------------------------------
      6.84588     11.28856      9.29538         0.000111      0.000037     -0.000298
      6.21207      9.54668      6.37716        -0.000120      0.000132      0.000467
      3.14757     10.79623      9.00903         0.000000      0.000193     -0.000222
      2.51677      8.54621      6.16187        -0.000334      0.000371     -0.000194
      1.29817      9.98076      0.48744        -0.000290     -0.000522      0.000199
      1.18526      9.98498      7.69413        -0.000525      0.000427     -0.000098
      5.66848      3.44301      8.36614        -0.001326      0.000206      0.000122
      5.63555      3.39924     15.58908        -0.001691      0.000633     -0.000933
      3.26290     10.81582     14.88669        -0.000099      0.000203     -0.000066
      0.00458      2.10221      6.70317         0.000109     -0.000199      0.000068
      6.81935     11.29994     14.59577        -0.000056      0.000004      0.000001
      3.64537      2.61786      7.04391         0.000439     -0.000266      0.000572
      5.86986      5.51508      6.82138         0.000372      0.000160     -0.000048
      1.57362     12.11429      6.12290         0.000060     -0.000051      0.000162
      1.73887     12.11406      2.02201        -0.000008     -0.000160      0.000180
      5.90147      5.50515      1.30081         0.000120     -0.000423     -0.000486
      1.04041      7.82228     14.70968         0.000076     -0.000110      0.000060
      5.23903      1.32194     14.08175         0.000115      0.000418      0.000196
      5.31067      1.34879      9.88545        -0.000093      0.000166     -0.000459
      0.98355      7.85118      9.30730         0.000213      0.000132     -0.000329
      6.19301      9.58160      1.89804         0.000150      0.000361      0.000120
      3.71291      2.59715      1.12196         0.000845      0.000222     -0.000693
      4.26378      4.87365     14.02614         0.000458     -0.000624      0.000338
      0.68976      3.85702      9.71921         0.000093     -0.000086     -0.000193
      0.07774      2.11706      1.41732         0.000018     -0.000041      0.000142
      2.66010      8.42087      2.14041         0.000198      0.000240      0.000239
      0.64197      3.80841     14.21763        -0.000180     -0.000181      0.000098
      4.31038      4.91471      9.94911         0.000209     -0.000419     -0.000074
      1.88748     13.01104     11.95160         0.000361     -0.000245     -0.000241
      4.81306      8.75443     11.94603        -0.000083      0.000124     -0.000265
      5.03033      0.32591      4.10548         0.000210     -0.000371      0.000263
      2.03849      4.69284      4.08430        -0.000023     -0.000218      0.000036
      2.14479      5.43661      7.22928        -0.000218     -0.000148      0.000247
      5.04416     12.81363      7.15117         0.000309      0.000200      0.000043
      5.11022     12.86996      1.07510         0.000119     -0.000069      0.000159
      2.13195      5.35825      0.91770        -0.000097     -0.000095      0.000437
      4.78501      7.99633     15.13405         0.000027     -0.000229      0.000191
      1.78407      0.55255     14.97219         0.000174     -0.000126      0.000185
      1.75024      0.53806      8.96365         0.000129      0.000012     -0.000378
      4.72362      8.09505      8.78821         0.000061      0.000002     -0.000078
      1.96306      1.41739      4.08099        -0.000203      0.000006      0.000632
      0.24037      7.37529      4.16919        -0.000056     -0.000057      0.000130
      5.01864     12.01457     11.87959         0.000096     -0.000023     -0.000113
      6.65381      6.06688     11.97593         0.000215      0.000002     -0.000149
      3.85345     10.63836      4.20185        -0.000080      0.000051      0.000140
      5.35225      3.56570      4.05663         0.000102      0.000167      0.000503
      3.08017      2.68720     11.96545        -0.000069      0.000234     -0.000330
      1.57325      9.82536     11.97812         0.000157     -0.000039     -0.000281
 -----------------------------------------------------------------------------------
    total drift:                               -0.001830      0.002474     -0.005120
```

Strain 6 reversed is ε₆ = −1.5%.

```
point 1
DAV:  25    -0.128845995370E+04   -0.18504E-05   -0.13423E-06  7230   0.107E-02
   1 F= -.12884600E+04 E0= -.12884600E+04  d E =-.563421E-39  mag=     9.9999
  in kB      -1.31432    -1.53379    -1.47210     2.15314     0.01627     0.02132
  largest force 59.8 meV/Å
point 2
DAV:  10    -0.128846830948E+04   -0.44805E-06   -0.60792E-06  9165   0.189E-02
   1 F= -.12884683E+04 E0= -.12884683E+04  d E =-.695183E-38  mag=    10.0000
  in kB      -1.17534    -1.53862    -1.16765     0.69565    -0.02758    -0.01238
  largest force 37.1 meV/Å
point 3
DAV:  13    -0.128844662180E+04    0.18182E-06   -0.91796E-07  6285   0.109E-02
   1 F= -.12884466E+04 E0= -.12884466E+04  d E =-.982448E-39  mag=    10.0000
  in kB      -2.67822    -3.02863    -2.68086     0.50000    -0.06470    -0.02476
  largest force 194.1 meV/Å
point 4
DAV:  10    -0.128846889035E+04    0.18509E-05   -0.10106E-06  6990   0.800E-03
   1 F= -.12884689E+04 E0= -.12884689E+04  d E =-.112380E-33  mag=    10.0000
  in kB      -1.38909    -1.74415    -1.40859     0.86544    -0.04377    -0.02168
  largest force 24.4 meV/Å
point 5
DAV:  14    -0.128846732283E+04    0.10899E-07   -0.47067E-07  6045   0.750E-03
   1 F= -.12884673E+04 E0= -.12884673E+04  d E =-.905436E-33  mag=    10.0000
  in kB      -1.51292    -1.85144    -1.55735     0.98890    -0.00401    -0.02319
  largest force 74.1 meV/Å
point 6
DAV:  14    -0.128846916332E+04   -0.10208E-06   -0.46018E-07  5925   0.772E-03
   1 F= -.12884692E+04 E0= -.12884692E+04  d E =-.219105E-32  mag=    10.0000
  in kB      -1.39643    -1.73166    -1.40739     0.84338    -0.03355    -0.02188
  largest force 4.6 meV/Å
point 7
DAV:  14    -0.128846917484E+04   -0.79919E-07   -0.17510E-07  5520   0.464E-03
   1 F= -.12884692E+04 E0= -.12884692E+04  d E =-.504463E-32  mag=    10.0000
  in kB      -1.38598    -1.72204    -1.40580     0.84006    -0.03507    -0.02508
  largest force 6.6 meV/Å
point 8
DAV:  25    -0.128846917593E+04   -0.92016E-06   -0.16614E-06  7275   0.114E-02
   1 F= -.12884692E+04 E0= -.12884692E+04  d E =-.519733E-16  mag=     9.9999
  in kB      -1.38661    -1.72190    -1.40738     0.84024    -0.03547    -0.02503
  largest force 2.9 meV/Å
point 9
DAV:   5    -0.128846917527E+04   -0.28659E-06   -0.42535E-07  6375   0.645E-03
   1 F= -.12884692E+04 E0= -.12884692E+04  d E =-.147124E-39  mag=    10.0000
  in kB      -1.38603    -1.72241    -1.40631     0.83978    -0.03516    -0.02490
  largest force 3.4 meV/Å
```

The last point's cell, positions and forces are:

```
  volume of cell :     1501.52
      direct lattice vectors                 reciprocal lattice vectors
     7.079389700 -0.054376100 -0.002869100     0.141281280  0.003375092  0.000596328
    -0.319817000 13.387083200  0.002551000     0.000573924  0.074712552  0.000159453
    -0.066089500 -0.033311900 15.846383300     0.000025488 -0.000011416  0.063105965

 POSITION                                       TOTAL-FORCE (eV/Angst)
 -----------------------------------------------------------------------------------
      6.65324     11.14729      9.28643         0.000106     -0.000472     -0.000747
      6.05067      9.43530      6.34865         0.000088      0.000087      0.000323
      2.97073     10.76138      9.01648        -0.000140     -0.000274     -0.000143
      2.34994      8.53000      6.15535        -0.000215     -0.000325      0.000308
      1.11914      9.96176      0.49244        -0.000453      0.001040      0.000269
      1.01170      9.96560      7.68666        -0.000810     -0.000147     -0.000222
      5.64220      3.36504      8.37313         0.000445      0.001582     -0.002931
      5.61347      3.31653     15.58429         0.001260      0.002308      0.001233
      3.07805     10.77883     14.87523         0.000431      0.000288     -0.000610
     -0.00454      2.13957      6.71195         0.000465     -0.000985     -0.000497
      6.62639     11.15909     14.59902        -0.000526      0.000020     -0.000806
      3.62623      2.55835      7.03162        -0.000923     -0.000861     -0.000499
      5.83982      5.44155      6.84399         0.000096      0.001255      0.000078
      1.41174     12.11151      6.13578         0.000073      0.000124     -0.000242
      1.57259     12.10967      2.00730        -0.000084      0.000212      0.001294
      5.87455      5.43133      1.28117         0.000218     -0.000539     -0.000010
      0.86976      7.79303     14.73536         0.000125     -0.000124     -0.000770
      5.20303      1.22546     14.09251         0.000110     -0.000509     -0.000403
      5.26176      1.25364      9.87284        -0.000236     -0.000834      0.000025
      0.82255      7.82508      9.28388        -0.000062     -0.000440      0.000001
      6.02698      9.47944      1.92564        -0.000512     -0.000244      0.000967
      3.69814      2.53025      1.13213        -0.000051     -0.000511      0.000672
      4.23404      4.78833     14.02406         0.000306     -0.000140     -0.000335
      0.64905      3.86107      9.74873         0.000857      0.000362      0.000239
      0.07244      2.15358      1.41127         0.000197     -0.000548      0.000632
      2.48772      8.40534      2.14387         0.000351     -0.000211      0.001080
      0.60674      3.81357     14.19313        -0.000563      0.000119     -0.000312
      4.27435      4.83144      9.95242        -0.000717      0.001078      0.000124
      1.67815     12.94603     11.94845         0.000021     -0.000538     -0.000556
      4.65829      8.65789     11.95022         0.000103     -0.000401     -0.000722
      5.04067      0.28694      4.10299         0.000192     -0.000270      0.000796
      1.97454      4.68303      4.08573        -0.000144      0.000311      0.000824
      2.10758      5.39175      7.22434         0.001045     -0.000618      0.000412
      4.86799     12.73198      7.14421        -0.000163     -0.000343      0.000265
      4.93531     12.78646      1.07974        -0.000670     -0.000924     -0.000319
      2.10414      5.30886      0.92387         0.000218      0.000141      0.000088
      4.61097      7.94255     15.13362         0.000218     -0.000122      0.000514
      1.76171      0.53335     14.96477         0.000630      0.000372      0.000290
      1.72734      0.52475      8.96899         0.000050     -0.000213     -0.000417
      4.55822      8.04362      8.79623        -0.000118      0.000784     -0.000770
      1.95919      1.39752      4.08233         0.000076      0.000564      0.001059
      0.10014      7.34483      4.16264         0.000023      0.000212      0.000430
      4.82697     11.92968     11.87599        -0.000203     -0.000247      0.001081
      6.58407      5.99195     11.98058         0.000130     -0.000858     -0.001149
      3.69392     10.59842      4.20255         0.000100      0.000698     -0.000031
      5.37427      3.50315      4.05717        -0.000057     -0.000242      0.000024
      3.04145      2.62227     11.96618        -0.001338      0.000703      0.000105
      1.37410      9.77669     11.98145         0.000049     -0.000321     -0.000641
 -----------------------------------------------------------------------------------
    total drift:                                0.000624      0.008706     -0.002900
```

### From the stresses to their changes

With a finite basis, VASP's normal stresses carry an offset, which its energies don't, and which falls as one over the volume. It can be read from any strain that changes the volume, provided that both its cells settled and stayed in the same state. Between the two signs, Simpson's rule gives the work per volume as (σ₊ + 4σ₀ + σ₋)·ε/3, and the excess of that over the rise in energy per volume, divided by the change in relative volume, is the offset.

| strain | work (MPa) | rise in energy (MPa) | change in relative volume | offset (GPa) |
| --- | --- | --- | --- | --- |
| 1 | 2.49 | -0.39 | 0.020 | 0.144 |
| 2 | 2.64 | -0.23 | 0.020 | 0.143 |
| 3 | 2.60 | -0.29 | 0.020 | 0.145 |

Their median, 0.144 GPa, times the unstrained volume over the cell's own, is taken off every normal stress from here on. The values span 0.002 GPa. That leaves the unstrained cell with a stress of -0.014 -0.008 -0.009 0.000 0.000 0.000 GPa.

Strain 1. Less the offset, the relaxed stress is 0.227 0.119 0.116 -0.002 -0.007 -0.009 GPa, and the opposite strain's -0.291 -0.143 -0.145 0.003 0.007 0.007. Half their difference is 0.259 0.131 0.130 -0.003 -0.007 -0.008 GPa. From the first points, with the atoms clamped, it is 0.361 0.168 0.173 -0.001 -0.005 -0.005 GPa. The atoms relaxed away from where the strain put them. Taking half the difference between the two signs, the root mean square and the largest shift of each element are, in mÅ: Br 19.0 and 40.4; Sc 6.6 and 7.3; Fe 8.5 and 10.1; Cl 20.0 and 26.2; Tl 19.2 and 33.5.

Strain 2. Less the offset, the relaxed stress is 0.111 0.316 0.168 -0.005 0.001 -0.025 GPa, and the opposite strain's -0.151 -0.358 -0.201 0.006 -0.001 0.029. Half their difference is 0.131 0.337 0.185 -0.006 0.001 -0.027 GPa. From the first points, with the atoms clamped, it is 0.201 0.528 0.245 -0.001 0.001 -0.015 GPa. The atoms relaxed away from where the strain put them. Taking half the difference between the two signs, the root mean square and the largest shift of each element are, in mÅ: Br 21.0 and 38.4; Sc 6.1 and 7.8; Fe 5.4 and 7.1; Cl 19.6 and 27.1; Tl 12.9 and 19.9.

Strain 3. Less the offset, the relaxed stress is 0.109 0.168 0.327 -0.002 -0.003 -0.007 GPa, and the opposite strain's -0.153 -0.201 -0.375 0.004 0.003 0.005. Half their difference is 0.131 0.184 0.351 -0.003 -0.003 -0.006 GPa. From the first points, with the atoms clamped, it is 0.213 0.247 0.549 0.003 0.000 -0.010 GPa. The atoms relaxed away from where the strain put them. Taking half the difference between the two signs, the root mean square and the largest shift of each element are, in mÅ: Br 16.1 and 32.3; Sc 11.2 and 13.8; Fe 13.5 and 16.5; Cl 16.7 and 21.3; Tl 18.9 and 33.9.

Strain 4. Less the offset, the relaxed stress is -0.020 -0.020 -0.023 0.134 0.003 -0.005 GPa, and the opposite strain's -0.016 -0.005 -0.013 -0.134 -0.002 0.001. Half their difference is -0.002 -0.008 -0.005 0.134 0.002 -0.003 GPa. From the first points, with the atoms clamped, it is 0.001 -0.002 0.001 0.193 -0.002 -0.002 GPa. The atoms relaxed away from where the strain put them. Taking half the difference between the two signs, the root mean square and the largest shift of each element are, in mÅ: Br 17.8 and 24.4; Sc 8.9 and 11.3; Fe 10.4 and 13.4; Cl 21.4 and 25.2; Tl 11.6 and 23.6.

Strain 5. Less the offset, the relaxed stress is -0.030 -0.009 -0.020 0.002 0.098 -0.003 GPa, and the opposite strain's -0.007 -0.012 -0.013 -0.002 -0.099 0.002. Half their difference is -0.012 0.002 -0.004 0.002 0.098 -0.003 GPa. From the first points, with the atoms clamped, it is -0.003 0.003 0.002 -0.006 0.237 0.002 GPa. The atoms relaxed away from where the strain put them. Taking half the difference between the two signs, the root mean square and the largest shift of each element are, in mÅ: Br 17.2 and 28.2; Sc 9.3 and 10.5; Fe 8.1 and 9.0; Cl 18.1 and 22.1; Tl 16.9 and 29.5.

Strain 6. Less the offset, the relaxed stress is -0.028 -0.052 -0.022 -0.003 -0.002 0.083 GPa, and the opposite strain's -0.005 0.028 -0.003 0.004 0.002 -0.084. Half their difference is -0.011 -0.040 -0.009 -0.003 -0.002 0.084 GPa. From the first points, with the atoms clamped, it is -0.004 -0.022 -0.015 0.002 0.002 0.215 GPa. The atoms relaxed away from where the strain put them. Taking half the difference between the two signs, the root mean square and the largest shift of each element are, in mÅ: Br 20.8 and 30.6; Sc 13.8 and 15.0; Fe 13.9 and 14.4; Cl 19.7 and 23.8; Tl 20.1 and 38.6.

### Checks

The energies give a second estimate of each strain's stiffness, ε·Cε/|ε|², which owes nothing to the stresses. It can be much noisier, since the number of plane waves changes in steps with the cell, and so is only a check against gross errors. The sag is the work done on a cell, by the trapezoid rule, less its rise in energy, as a mean over the two signs. It is near zero if the response is linear, and large if the atoms or electrons fell into another state.

| strain | stiffness from the stresses (GPa) | from the energies (GPa) | mean sag (meV/atom) | largest shift of an atom (mÅ) | largest stress that the fit misses (GPa) |
| --- | --- | --- | --- | --- | --- |
| 1 | 25.9 | 26.2 | -0.003 | 41.2 | 0.001 |
| 2 | 33.7 | 33.8 | -0.001 | 40.7 | 0.000 |
| 3 | 35.1 | 35.0 | 0.001 | 34.3 | 0.001 |
| 4 | 8.9 | 9.0 | -0.002 | 26.6 | 0.000 |
| 5 | 6.6 | 6.5 | 0.001 | 31.4 | 0.000 |
| 6 | 5.6 | 5.6 | 0.000 | 39.9 | 0.000 |

To test the k-mesh, strain 1's relaxed cells were calculated again on a 4×2×2 mesh, without relaxing further. Less the offset, the stress came out, in GPa, as:

```
strain 1          0.2233 0.1184 0.1162 -0.0021 -0.0073 -0.0089
strain 1 reversed -0.2956 -0.1417 -0.1433 0.0029 0.0072 0.0071
```

Divided by the strain's smallest component, 1%, the change in half their difference moves a constant by at most 0.08 GPa.

To test the strain's size, strain 6 was repeated at half of it.

For ε₆ = 0.75%, the points were:

```
point 1
DAV:  23    -0.128847123193E+04   -0.13556E-05   -0.53655E-06  8850   0.151E-02
   1 F= -.12884712E+04 E0= -.12884712E+04  d E =-.691595E-39  mag=    10.0000
  in kB      -1.28902    -1.25015    -1.28656    -1.07549    -0.01245    -0.00417
  largest force 30.9 meV/Å
point 2
DAV:   9    -0.128847306217E+04   -0.17598E-05   -0.22315E-05 13590   0.170E-02
   1 F= -.12884731E+04 E0= -.12884731E+04  d E =-.238970E-26  mag=    10.0000
  in kB      -1.43888    -1.34002    -1.52776    -0.35050     0.00820     0.01151
  largest force 34.3 meV/Å
point 3
DAV:  10    -0.128844953546E+04    0.18239E-06   -0.19737E-06  7350   0.103E-02
   1 F= -.12884495E+04 E0= -.12884495E+04  d E =-.190589E-21  mag=    10.0000
  in kB       0.09638     0.23076    -0.05343     0.31605     0.05851     0.01231
  largest force 214.9 meV/Å
point 4
DAV:  11    -0.128847316617E+04    0.23269E-05   -0.15735E-06  6945   0.133E-02
   1 F= -.12884732E+04 E0= -.12884732E+04  d E =-.650247E-25  mag=    10.0000
  in kB      -1.25703    -1.14518    -1.30980    -0.47588     0.02063     0.00957
  largest force 25.9 meV/Å
point 5
DAV:  25    -0.128847316326E+04   -0.19444E-05   -0.13924E-06  7260   0.106E-02
   1 F= -.12884732E+04 E0= -.12884732E+04  d E =-.147070E-29  mag=     9.9999
  in kB      -1.29552    -1.18187    -1.34597    -0.47481     0.02128     0.00946
  largest force 27.0 meV/Å
point 6
DAV:  10    -0.128845685253E+04    0.11551E-06   -0.17293E-06  7065   0.136E-02
   1 F= -.12884569E+04 E0= -.12884569E+04  d E =-.213943E-23  mag=    10.0000
  in kB      -1.46095    -1.36681    -1.50301    -0.38642    -0.08332     0.01053
  largest force 194.0 meV/Å
point 7
DAV:  10    -0.128847310607E+04    0.20312E-05   -0.10106E-06  6960   0.143E-02
   1 F= -.12884731E+04 E0= -.12884731E+04  d E =-.757960E-23  mag=    10.0000
  in kB      -1.06557    -0.99420    -1.13099    -0.41878     0.01585     0.01268
  largest force 28.9 meV/Å
point 8
DAV:  10    -0.128847182046E+04    0.21158E-05   -0.15330E-06  6510   0.122E-02
   1 F= -.12884718E+04 E0= -.12884718E+04  d E =-.701629E-22  mag=    10.0000
  in kB      -1.52728    -1.46252    -1.60307    -0.34030    -0.00176     0.02199
  largest force 78.7 meV/Å
point 9
DAV:  14    -0.128847356842E+04   -0.13073E-06   -0.37398E-07  5775   0.624E-03
   1 F= -.12884736E+04 E0= -.12884736E+04  d E =-.536604E-22  mag=    10.0000
  in kB      -1.22228    -1.13141    -1.27816    -0.42126     0.01444     0.01574
  largest force 5.0 meV/Å
point 10
DAV:  14    -0.128847358176E+04    0.10725E-07   -0.24019E-07  5520   0.494E-03
   1 F= -.12884736E+04 E0= -.12884736E+04  d E =-.185461E-21  mag=    10.0000
  in kB      -1.23263    -1.15468    -1.28384    -0.39673     0.01556     0.01718
  largest force 3.7 meV/Å
point 11
DAV:  14    -0.128847358905E+04    0.64640E-07   -0.23249E-07  5520   0.519E-03
   1 F= -.12884736E+04 E0= -.12884736E+04  d E =-.231766E-21  mag=    10.0000
  in kB      -1.22070    -1.14213    -1.27044    -0.40925     0.01368     0.01743
  largest force 3.8 meV/Å
point 12
DAV:  25    -0.128847358998E+04   -0.10236E-05   -0.13052E-06  7230   0.117E-02
   1 F= -.12884736E+04 E0= -.12884736E+04  d E =-.262699E-28  mag=     9.9999
  in kB      -1.22451    -1.14475    -1.27391    -0.40940     0.01330     0.01736
  largest force 1.9 meV/Å
point 13
DAV:   5    -0.128847358967E+04   -0.26896E-06   -0.42737E-07  6270   0.655E-03
   1 F= -.12884736E+04 E0= -.12884736E+04  d E =-.210707E-26  mag=    10.0000
  in kB      -1.22394    -1.14620    -1.27354    -0.40916     0.01387     0.01701
  largest force 3.1 meV/Å
```

For ε₆ = −0.75%, the points were:

```
point 1
DAV:  23    -0.128847117854E+04   -0.23102E-05   -0.38236E-06  8160   0.145E-02
   1 F= -.12884712E+04 E0= -.12884712E+04  d E =-.806574E-39  mag=    10.0000
  in kB      -1.35321    -1.49739    -1.45667     1.07730     0.00671     0.01323
  largest force 30.7 meV/Å
point 2
DAV:   9    -0.128847331166E+04   -0.33405E-06   -0.15220E-05 12000   0.155E-02
   1 F= -.12884733E+04 E0= -.12884733E+04  d E =-.210175E-14  mag=    10.0000
  in kB      -1.28060    -1.49047    -1.28886     0.35347    -0.01556    -0.00661
  largest force 14.7 meV/Å
point 3
DAV:  10    -0.128847091074E+04    0.20776E-06   -0.17413E-06  6735   0.146E-02
   1 F= -.12884709E+04 E0= -.12884709E+04  d E =-.110373E-38  mag=    10.0000
  in kB      -1.77012    -1.98715    -1.80045     0.38962    -0.02887    -0.00007
  largest force 66.3 meV/Å
point 4
DAV:  10    -0.128847341189E+04   -0.67728E-06   -0.15523E-06  6540   0.138E-02
   1 F= -.12884734E+04 E0= -.12884734E+04  d E =-.525621E-37  mag=    10.0000
  in kB      -1.33162    -1.53962    -1.35310     0.44144    -0.01721    -0.00277
  largest force 11.4 meV/Å
point 5
DAV:  14    -0.128847326071E+04    0.50539E-07   -0.50712E-07  5580   0.736E-03
   1 F= -.12884733E+04 E0= -.12884733E+04  d E =-.108995E-35  mag=    10.0000
  in kB      -1.38650    -1.59460    -1.42020     0.50984    -0.00698     0.00133
  largest force 28.3 meV/Å
point 6
DAV:  14    -0.128847343583E+04    0.72279E-07   -0.27346E-07  5520   0.563E-03
   1 F= -.12884734E+04 E0= -.12884734E+04  d E =-.663200E-35  mag=    10.0000
  in kB      -1.35504    -1.56033    -1.37383     0.43786    -0.01723    -0.00540
  largest force 7.7 meV/Å
point 7
DAV:  14    -0.128847338202E+04    0.33651E-07   -0.31956E-07  5520   0.618E-03
   1 F= -.12884734E+04 E0= -.12884734E+04  d E =-.115390E-34  mag=    10.0000
  in kB      -1.38268    -1.58338    -1.41234     0.43474    -0.01285    -0.01093
  largest force 18.4 meV/Å
point 8
DAV:  14    -0.128847345534E+04    0.59474E-07   -0.23432E-07  5520   0.523E-03
   1 F= -.12884735E+04 E0= -.12884735E+04  d E =-.668485E-34  mag=    10.0000
  in kB      -1.33577    -1.54406    -1.37069     0.44035    -0.02078    -0.00928
  largest force 6.0 meV/Å
point 9
DAV:  14    -0.128847346903E+04    0.50350E-08   -0.15028E-07  5520   0.432E-03
   1 F= -.12884735E+04 E0= -.12884735E+04  d E =-.164799E-33  mag=    10.0000
  in kB      -1.36485    -1.56109    -1.39338     0.42563    -0.01943    -0.00910
  largest force 6.5 meV/Å
point 10
DAV:  14    -0.128847347330E+04   -0.98735E-08   -0.17687E-07  5475   0.473E-03
   1 F= -.12884735E+04 E0= -.12884735E+04  d E =-.444871E-33  mag=    10.0000
  in kB      -1.35774    -1.55338    -1.38794     0.41986    -0.02014    -0.01001
  largest force 1.8 meV/Å
point 11
DAV:  14    -0.128847347331E+04   -0.12369E-08   -0.26103E-08  5475   0.172E-03
   1 F= -.12884735E+04 E0= -.12884735E+04  d E =-.116864E-32  mag=    10.0000
  in kB      -1.35862    -1.55441    -1.38875     0.41983    -0.02030    -0.01016
  largest force 1.7 meV/Å
```

Less the offset, the relaxed stress is -0.022 -0.029 -0.017 -0.001 -0.002 0.041 GPa, and the opposite strain's -0.008 0.011 -0.005 0.002 0.001 -0.042. Half their difference is -0.007 -0.020 -0.006 -0.002 -0.001 0.041 GPa. Doubled, that is -0.013 -0.041 -0.012 -0.003 -0.003 0.083 GPa, against the whole strain's -0.011 -0.040 -0.009 -0.003 -0.002 0.084. The difference has a part of 0.0016 GPa that is common to the three normal stresses, and at most 0.0009 GPa besides. The first is read as noise in the pressure, which any strain would have, and over a normal strain of 1% it is 0.16 GPa in a constant. The second holds noise as well as any curvature, and over the whole strain's smallest component, 1.5%, it is 0.06 GPa.

### The tensor

A least-squares fit of a tensor with the crystal's symmetry to all these stresses has 15 to spare. It leaves at most 0.07 GPa unexplained in a constant, and a standard deviation of 0.04 GPa. With the atoms relaxed it is, in GPa:

```
    25.9     13.1     13.1     -0.2     -0.8     -0.8
    13.1     33.7     18.4     -0.5      0.1     -2.7
    13.1     18.4     35.1     -0.3     -0.3     -0.6
    -0.2     -0.5     -0.3      8.9      0.1     -0.2
    -0.8      0.1     -0.3      0.1      6.6     -0.2
    -0.8     -2.7     -0.6     -0.2     -0.2      5.6
```

With the atoms clamped it is:

```
    36.1     18.4     19.3      0.0     -0.3     -0.4
    18.4     52.8     24.6     -0.1      0.2     -1.5
    19.3     24.6     54.9      0.1      0.1     -1.0
     0.0     -0.1      0.1     12.9     -0.3      0.0
    -0.3      0.2      0.1     -0.3     15.8      0.1
    -0.4     -1.5     -1.0      0.0      0.1     14.3
```

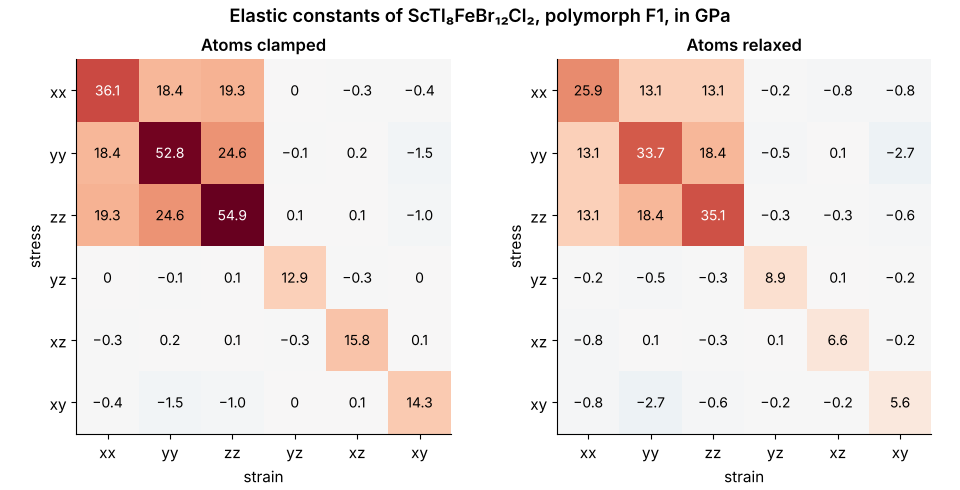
The elastic constants of polymorph F1 in GPa, with the atoms carried along by the strain (left) and after they relax (right). The atoms' own relaxation lowers the six diagonal constants by 28 to 61%.

The error bar of a constant is taken as the root of the summed squares of the fit's scatter, the change with the mesh and the change with the size of the strain, which is √(0.04² + 0.08² + 0.06²) = 0.11 GPa. A constant with an index of 1, 2 or 3 also has the noise in the pressure, which makes √(0.11² + 0.16²) = 0.19 GPa. It covers those alone, as far as the runs here test them. It leaves out the cutoff, the Fourier grids, the limit on forces, the stress left in the unstrained cell, the functional's error and the effect of temperature.

A crystal is mechanically stable if every strain costs energy, which needs all six eigenvalues to be positive in Kelvin's form, where each shear's row and column is multiplied by √2. They are 10.1, 12.8, 16.7, 16.8, 17.9 and 62.5 GPa. It is mechanically stable, since the tensor's least eigenvalue is 10.1 GPa, for a strain in the proportions ε₂ = 0.23, ε₃ = −0.13, ε₄ = 0.07, ε₆ = 1. This tests uniform strains only. The atoms relax within each strained cell's own size and symmetry, so an unstable vibration need not show.

### A polycrystal's moduli

The compliance is the tensor's inverse. In 1/TPa it is:

```
   51.78   -13.52   -12.16    -0.31     5.73    -0.50
  -13.52    46.99   -19.31     2.34    -2.58    18.55
  -12.16   -19.31    43.04    -0.03     0.41    -6.11
   -0.31     2.34    -0.03   112.38    -2.35     5.03
    5.73    -2.58     0.41    -2.35   153.25     4.02
   -0.50    18.55    -6.11     5.03     4.02   187.79
```

Voigt's bound gives every grain the same strain. With A = C₁₁ + C₂₂ + C₃₃ = 94.7, B = C₁₂ + C₁₃ + C₂₃ = 44.6 and D = C₄₄ + C₅₅ + C₆₆ = 21.1 GPa, the bulk modulus is (A + 2B)/9 = 20.4 GPa and the shear modulus (A − B + 3D)/15 = 7.6 GPa. Reuss's bound gives every grain the same stress. The same sums of the compliance are A′ = 141.82, B′ = -44.99 and D′ = 453.42 per TPa, so the bulk modulus is 1/(A′ + 2B′) = 19.3 GPa and the shear modulus 15/(4A′ − 4B′ + 3D′) = 7.1 GPa.

Hill's means of the two bounds are K = 19.9 GPa and G = 7.3 GPa. Young's modulus is then 9KG/(3K + G) = 19.6 GPa, and Poisson's ratio (3K − 2G)/(6K + 2G) = 0.336. The universal index of anisotropy comes from the ratios of the bounds, as 5 × 7.552/7.118 + 20.438/19.289 − 6 = 0.36, where an isotropic solid has 0.

Pugh's ratio K/G is 2.71. The larger it is, the more easily the crystal shears for its resistance to compression.

### How it depends on direction

Written with four indices, C_ijkl is the entry of Voigt's matrix, and S_ijkl is that of the compliance above, halved for each of its two pairs of indices that is a shear. Along a unit vector n, Young's modulus is 1/(S_ijkl n_i n_j n_k n_l), and the linear compressibility, by which a pressure shortens that direction, is S_ijkk n_i n_j. The shear modulus and Poisson's ratio also depend on a second direction at right angles, so the table has their ranges. The squares of the three sound speeds are the eigenvalues of C_ijkl n_j n_l over the density. The directions are those of the conventional cell.

| direction | Young's modulus (GPa) | linear compressibility (1/TPa) | shear modulus (GPa) | Poisson's ratio | sound speeds (km/s) |
| --- | --- | --- | --- | --- | --- |
| [1 0 0] | 19.3 | 26.10 | 5.3 to 6.5 | 0.23 to 0.26 | 0.95, 1.04, 2.06 |
| [0 1 0] | 21.6 | 13.97 | 5.3 to 8.9 | 0.28 to 0.42 | 0.93, 1.21, 2.36 |
| [0 0 1] | 23.2 | 11.56 | 6.5 to 8.9 | 0.26 to 0.47 | 1.04, 1.21, 2.40 |
| [1 1 0] | 14.3 | 21.49 | 7.6 to 8.5 | 0.29 to 0.40 | 1.11, 1.19, 2.11 |
| [1 −1 0] | 21.2 | 11.88 | 6.2 to 8.2 | 0.32 to 0.43 | 1.02, 1.17, 2.36 |
| [1 0 1] | 20.0 | 15.26 | 7.1 to 7.8 | 0.30 to 0.40 | 1.08, 1.16, 2.30 |
| [1 0 −1] | 20.7 | 12.70 | 7.8 to 8.2 | 0.31 to 0.43 | 1.13, 1.18, 2.33 |
| [0 1 1] | 24.0 | 13.49 | 5.7 to 8.0 | 0.26 to 0.42 | 0.98, 1.15, 2.38 |
| [0 1 −1] | 25.1 | 11.64 | 5.9 to 8.3 | 0.31 to 0.40 | 0.99, 1.17, 2.44 |
| [1 1 1] | 20.4 | 17.93 | 6.2 to 7.2 | 0.23 to 0.41 | 1.01, 1.10, 2.29 |
| [1 1 −1] | 22.0 | 14.62 | 6.3 to 8.0 | 0.26 to 0.42 | 1.03, 1.15, 2.36 |
| [1 −1 1] | 22.0 | 11.68 | 6.5 to 8.3 | 0.31 to 0.43 | 1.04, 1.17, 2.39 |
| [1 −1 −1] | 21.6 | 11.75 | 6.7 to 8.4 | 0.34 to 0.40 | 1.06, 1.17, 2.36 |

Over all directions, given as Cartesian unit vectors, Young's modulus runs from 13.4 GPa along (0.65, 0.76, 0.08) to 25.2 GPa along (-0.04, 0.71, -0.70), and the linear compressibility runs from 11.22 per TPa along (0.08, -0.46, 0.89) to 28.82 per TPa along (0.92, 0.38, 0.12). The shear modulus runs from 5.2 to 8.9 GPa, and Poisson's ratio from 0.17 to 0.53.

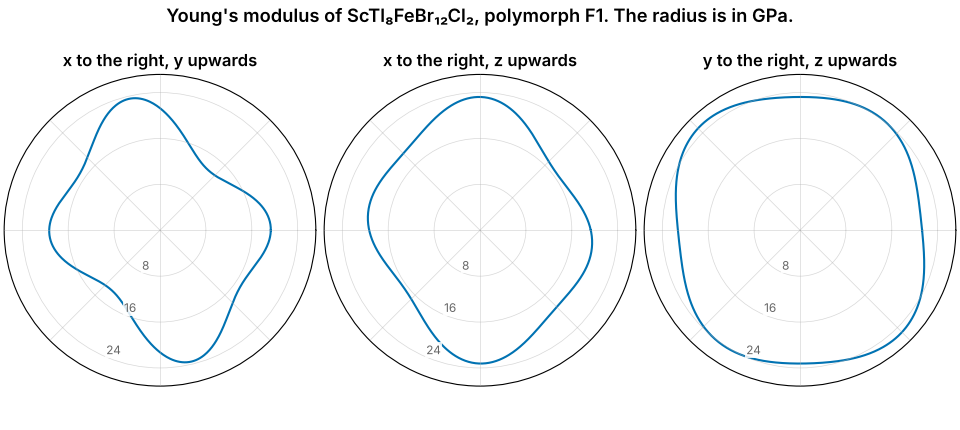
Young's modulus of polymorph F1 along each direction in the three Cartesian planes. An isotropic solid would give three equal circles. Over all directions, in these planes or not, it runs from 13.4 to 25.2 GPa.

### Sound and the Debye temperature

With the standard atomic masses, the cell's 5531.18 u in 1501.61 Å³ make a density ρ of 6.117 g/cm³. In a polycrystal the longitudinal speed is √((K + 4G/3)/ρ) = 2.201 km/s and the transverse √(G/ρ) = 1.095 km/s. With these as v_l and v_t, Debye's mean speed is v = [(2/v_t³ + 1/v_l³)/3]^(−1/3) = 1.229 km/s. Averaging the single crystal's own 1/v³ over directions gives 1.221 km/s instead. With 48 atoms in the cell, Debye's wave number is k_D = (6π² N/V)^(1/3) = 1.2370 per Å, and the Debye temperature is ħ k_D v/k_B = 116 K. It governs the lattice's heat capacity at low temperatures, and ignores the optical branches.

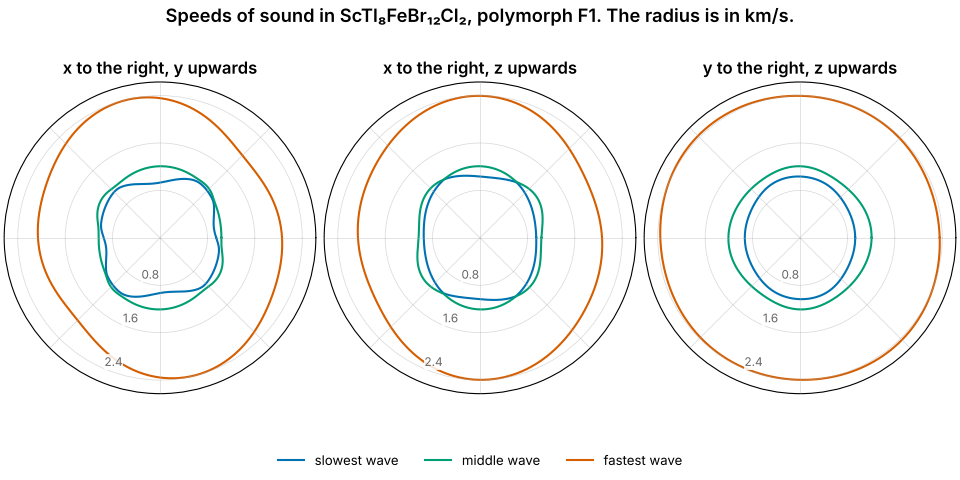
The phase speeds of the three sound waves of polymorph F1 along each direction in the three Cartesian planes. In these planes the slowest falls to 0.92 km/s, and the fastest reaches 2.43 km/s.

For error bars, the working above was repeated on 1,000 tensors. In each, every independent constant was shifted by a Gaussian draw with a standard deviation of 0.11 GPa. The noise in the pressure, 0.16 GPa, was drawn once for all the constants whose indices are both at most 3, and separately for each that has one such index. Half the range that holds the middle 68% of the results gives K = 19.9 ± 0.2 GPa, G = 7.33 ± 0.05 GPa, a Young's modulus of 19.6 ± 0.1 GPa, a Poisson's ratio of 0.336 ± 0.002, a longitudinal speed of 2.20 ± 0.01 km/s, a transverse speed of 1.095 ± 0.004 km/s and a Debye temperature of 116.1 ± 0.4 K. These leave out the uncertainty of Hill's mean itself, which the bounds put within ±0.6 GPa for K and ±0.2 GPa for G.

### Films

A film that is held to a substrate has an equal strain e in its plane and no stress on its faces. Its energy per volume is M e², where M is the plane's biaxial modulus, and its strain along the normal is proportional to e. The tensor gives these for the low-index planes:

| plane | biaxial modulus (GPa) | normal strain over e | energy at a misfit of 2% (meV/atom) |
| --- | --- | --- | --- |
| (1 0 0) | 39.3 | -1.00 | 3.1 |
| (0 1 0) | 28.7 | -0.95 | 2.2 |
| (0 0 1) | 28.7 | -0.90 | 2.2 |
| (1 1 0) | 33.4 | -1.22 | 2.6 |
| (1 0 1) | 33.2 | -1.11 | 2.6 |
| (1 0 −1) | 34.7 | -1.00 | 2.7 |
| (1 −1 0) | 29.6 | -1.08 | 2.3 |
| (0 1 1) | 30.7 | -0.88 | 2.4 |
| (0 1 −1) | 30.0 | -0.85 | 2.3 |
| (1 1 1) | 32.8 | -1.21 | 2.6 |
| (1 1 −1) | 33.6 | -1.10 | 2.6 |
| (1 −1 1) | 27.9 | -1.11 | 2.2 |
| (1 −1 −1) | 28.7 | -1.07 | 2.2 |

### How far to trust it

These are the constants of a perfect crystal at 0 K without vibrations. Warming usually softens a crystal, and pores soften a polycrystal much more. No error bar here covers the functional's own error. The cell has no centre of inversion, so a strain may polarise it. These constants are at zero electric field, and the sound speeds leave out the stiffening that such a polarisation would bring.

## Compression and biaxial strain of ScTl8FeBr12Cl2, polymorph F1

The elastic constants hold for small strains. These calculations go further, to see how the crystal stiffens under pressure, which of its bonds give way, and what it would cost to hold it to a substrate. They also follow its gap.

This polymorph has several orderings, and the values are for one of them: F1-131, 48 atoms in P1, standing for 50% of the weight at 300 K.

### The set-up

The settings and the unstrained structure are those of the elastic constants: VASP with plane waves up to 600 eV and r²SCAN+rVV10 with a Hubbard U of 2.5 eV on Fe's d shell (fitted to HSE06's moment), in a cell of 48 atoms with a 3×2×2 k-mesh. There is no spin–orbit coupling. The spins are parallel, since no other order had been established for this structure in a cell of this size. Normal stresses first have the finite basis's offset taken off, which the strained cells put at 0.144 GPa, with tension positive, times the unstrained volume over the cell's own. The unstrained cell keeps a stress of -0.014 -0.008 -0.009 0.000 0.000 0.000 GPa, with tension positive and in the order xx, yy, zz, yz, xz, xy. All pressures, stresses and energies here are counted from the unstrained cell's. A gap is the least over the k-mesh and the two k-points at which an earlier k-mesh had its band edges, so an edge that moved elsewhere, or to another k-point that was equivalent before the strain, would be missed. That earlier run had no U, so the true gap may be smaller even at rest. The k-points are in the calculated cell's reciprocal vectors. A relaxation starts from a guess in the open learned potential PET-OMat, as far as that stays near the start, and DFT takes it to forces under 10 meV/Å, or 20 after eight points. One that doesn't get there may end by repeating its best geometry. For each point the listings have VASP's last cycle, its energy in eV and its stress, and then the largest force. The stress is in kbar, in the order xx, yy, zz, xy, yz, zx, and is positive in compression, so a tenth of the mean of the first three is a pressure in GPa. The unstrained cell's last point was:

```
DAV:   5    -0.128847504085E+04   -0.40420E-06   -0.48825E-07  6765   0.739E-03
   1 F= -.12884750E+04 E0= -.12884750E+04  d E =-.114885E-38  mag=    10.0000
  in kB      -1.30320    -1.36105    -1.35165     0.00108    -0.00163     0.00396
```

The levels, in eV, are:

```
on the mesh  k = 0.0000 0.0000 0.0000  spin 2  highest filled 0.2657  lowest empty 1.8778
on the mesh  k = 0.0000 0.5000 0.0000  spin 2  highest filled 0.1924  lowest empty 1.8735
at an edge   k = 0.0000 0.0000 0.0000  spin 1  highest filled 0.2340  lowest empty 3.4530
at an edge   k = 0.0000 0.0000 0.0000  spin 1  highest filled 0.2340  lowest empty 3.4528
at an edge   k = 0.0000 0.0000 0.0000  spin 2  highest filled 0.2657  lowest empty 1.8778
```

The gap is 1.8735 − 0.2657 = 1.6078 eV.

### Under pressure

At each pressure the cell and the atoms relax to the least enthalpy, E + PV. The cell keeps its atoms and whatever symmetry it has, so a transition that needs a larger or less symmetric one would not show. Space groups are those found within 0.01 Å.

At a target of 0.50 GPa the points were:

```
point 1
DAV:  25    -0.128835447119E+04    0.38328E-06   -0.12808E-06  7005   0.112E-02
   1 F= -.12883545E+04 E0= -.12883545E+04  d E =-.445129E-25  mag=     9.9999
  in kB       5.96107     5.40851     5.41782     0.00800     0.11792     0.07421
  largest force 403.4 meV/Å
point 2
DAV:  14    -0.128830208955E+04    0.56352E-07   -0.68892E-06  9000   0.201E-02
   1 F= -.12883021E+04 E0= -.12883021E+04  d E =-.963816E-17  mag=    10.0000
  in kB       1.20490     0.72111     0.80763     0.19576    -0.24705     0.01824
  largest force 616.2 meV/Å
point 3
DAV:  11    -0.128840965844E+04    0.14486E-05   -0.21311E-05 12165   0.385E-02
   1 F= -.12884097E+04 E0= -.12884097E+04  d E =-.112417E-21  mag=    10.0000
  in kB       4.09917     3.68450     3.63172     0.07033     0.00376     0.06003
  largest force 97.4 meV/Å
point 4
DAV:  11    -0.128841281084E+04    0.96518E-06   -0.36556E-06  8250   0.144E-02
   1 F= -.12884128E+04 E0= -.12884128E+04  d E =-.801843E-20  mag=    10.0000
  in kB       3.95046     3.83734     3.97888    -0.04256     0.05421     0.00703
  largest force 41.3 meV/Å
point 5
DAV:  10    -0.128841792585E+04   -0.24808E-06   -0.73055E-06  8895   0.152E-02
   1 F= -.12884179E+04 E0= -.12884179E+04  d E =-.292007E-19  mag=    10.0000
  in kB       3.60142     3.60494     3.61774    -0.00005     0.01383     0.01444
  largest force 17.1 meV/Å
point 6
DAV:  10    -0.128841948772E+04   -0.27307E-06   -0.30071E-06  7395   0.130E-02
   1 F= -.12884195E+04 E0= -.12884195E+04  d E =-.602185E-19  mag=    10.0000
  in kB       3.66127     3.58633     3.58545     0.01802    -0.01995     0.00249
  largest force 7.0 meV/Å
```

The last point's cell, positions and forces are:

```
  volume of cell :     1466.45
      direct lattice vectors                 reciprocal lattice vectors
     6.997509040 -0.020728248 -0.008183522     0.142916906  0.002728216  0.000707980
    -0.253782483 13.295113718 -0.003006467     0.000223044  0.075219904  0.000192443
    -0.077324555 -0.040100599 15.763710969     0.000074236  0.000015762  0.063437244

 POSITION                                       TOTAL-FORCE (eV/Angst)
 -----------------------------------------------------------------------------------
      6.60044     11.08503      9.23830        -0.000406     -0.001142     -0.000164
      5.99230      9.38891      6.30113         0.001386     -0.000226      0.000387
      2.98290     10.71185      8.95866        -0.000188      0.001341      0.001804
      2.36580      8.46319      6.09771         0.002509     -0.000036      0.001640
      1.15883      9.89351      0.49162         0.000884     -0.000877     -0.000154
      1.03630      9.89149      7.63345         0.001732      0.000052      0.000862
      5.59048      3.36939      8.33355        -0.006293      0.000602     -0.003073
      5.54946      3.31860     15.49346         0.003710      0.003866     -0.002427
      3.08276     10.72871     14.78706        -0.000152     -0.000097      0.000167
      0.01777      2.13119      6.66693        -0.006425      0.002127      0.001182
      6.57580     11.09098     14.50012         0.001075      0.000825      0.001164
      3.58799      2.54674      6.99665         0.003491     -0.002679     -0.002041
      5.77253      5.44733      6.80102        -0.000345      0.002982     -0.003209
      1.40500     12.03086      6.07759         0.000762     -0.001036      0.000631
      1.59361     12.04077      2.00319         0.000378     -0.000187     -0.000517
      5.80804      5.44291      1.27563         0.000604      0.002854      0.002664
      0.92077      7.72000     14.64767        -0.000888      0.000664      0.000423
      5.16049      1.22685     14.00143        -0.000935     -0.001510     -0.001471
      5.23331      1.26003      9.83168        -0.001255     -0.001872      0.001319
      0.86849      7.75521      9.23519         0.000465     -0.000293     -0.000211
      5.98520      9.45178      1.91200         0.001244      0.000736     -0.000111
      3.66045      2.52277      1.11622        -0.001845     -0.001771      0.002373
      4.18787      4.78654     13.92585        -0.001082      0.001581     -0.001557
      0.68108      3.83311      9.69945        -0.001233     -0.004048     -0.001166
      0.09274      2.15026      1.41771         0.001387     -0.001508      0.001634
      2.50904      8.34338      2.15311         0.000482      0.000396     -0.000586
      0.62611      3.77775     14.11645         0.002797     -0.000258     -0.002420
      4.23595      4.82823      9.91885         0.001635      0.005152      0.001270
      1.64289     12.86671     11.87731        -0.000737     -0.000478      0.000610
      4.63703      8.61415     11.88033        -0.000019     -0.000608     -0.000230
      5.02384      0.31015      4.07675         0.000988     -0.000542     -0.000751
      1.99567      4.66562      4.06172        -0.000239     -0.000024     -0.000027
      2.11618      5.37673      7.17886        -0.003781     -0.001182     -0.001684
      4.86599     12.66982      7.09247        -0.001768     -0.000907     -0.000256
      4.94349     12.72237      1.06923         0.000464      0.005713     -0.002682
      2.11338      5.29659      0.91870        -0.001517     -0.001574     -0.002134
      4.58430      7.90052     15.03858         0.001954     -0.004175      0.002711
      1.72481      0.52581     14.88067        -0.000140      0.001493      0.003272
      1.71720      0.51473      8.91671        -0.004427     -0.000463      0.002368
      4.53049      7.99305      8.74817         0.000771      0.002211      0.000787
      1.94252      1.39544      4.06151         0.003629     -0.000133     -0.001766
      0.09080      7.28175      4.13223         0.000119      0.001036     -0.002206
      4.79885     11.87540     11.80168        -0.001292     -0.003154      0.001946
      6.56740      5.98016     11.91388        -0.002528     -0.000402      0.001958
      3.70245     10.55234      4.18006         0.001457     -0.000224     -0.001216
      5.31067      3.52526      4.03438         0.003822     -0.001523     -0.004697
      3.00141      2.60408     11.89859         0.000717     -0.000493      0.004427
      1.37694      9.70184     11.91131        -0.000970     -0.000213      0.001155
 -----------------------------------------------------------------------------------
    total drift:                               -0.008132      0.004369      0.000241
```

The levels, in eV, are:

```
on the mesh  k = 0.0000 0.0000 0.0000  spin 2  highest filled 0.4591  lowest empty 2.0389
on the mesh  k = 0.0000 0.5000 0.0000  spin 2  highest filled 0.3874  lowest empty 2.0344
at an edge   k = 0.0000 0.0000 0.0000  spin 1  highest filled 0.4284  lowest empty 3.6160
at an edge   k = 0.0000 0.0000 0.0000  spin 2  highest filled 0.4592  lowest empty 2.0387
```

The gap is 2.0344 − 0.4592 = 1.5752 eV.

At a target of 1.00 GPa the points were:

```
point 1
DAV:  24    -0.128812909415E+04   -0.12028E-05   -0.10311E-06  7260   0.113E-02
   1 F= -.12881291E+04 E0= -.12881291E+04  d E =-.247173E-42  mag=    10.0000
  in kB      11.91011    11.11721    11.11950     0.00493     0.14793     0.12940
  largest force 631.3 meV/Å
point 2
DAV:  14    -0.128823459356E+04    0.52733E-06   -0.23313E-06  7755   0.152E-02
   1 F= -.12882346E+04 E0= -.12882346E+04  d E =-.256283E-24  mag=    10.0000
  in kB       7.35264     6.95520     7.21174     0.14648     0.04030    -0.02360
  largest force 361.5 meV/Å
point 3
DAV:  14    -0.128827709812E+04    0.18291E-06   -0.33690E-06  7860   0.117E-02
   1 F= -.12882771E+04 E0= -.12882771E+04  d E =-.103462E-30  mag=    10.0000
  in kB       8.23770     8.24760     8.27446    -0.00180     0.07018     0.04611
  largest force 56.3 meV/Å
point 4
DAV:  10    -0.128827625745E+04    0.32620E-06   -0.11635E-05 10920   0.214E-02
   1 F= -.12882763E+04 E0= -.12882763E+04  d E =-.162042E-29  mag=    10.0000
  in kB       8.84832     8.74138     8.76007    -0.00466    -0.03533    -0.00121
  largest force 34.5 meV/Å
point 5
DAV:   8    -0.128827695361E+04    0.12788E-05   -0.48510E-06  8325   0.171E-02
   1 F= -.12882770E+04 E0= -.12882770E+04  d E =-.490856E-30  mag=    10.0000
  in kB       8.62423     8.57604     8.59764    -0.00039     0.00225     0.00411
  largest force 6.3 meV/Å
```

The last point's cell, positions and forces are:

```
  volume of cell :     1435.99
      direct lattice vectors                 reciprocal lattice vectors
     6.932193875 -0.034657027 -0.012500667     0.144271126  0.003041311  0.000801193
    -0.278305516 13.203964359 -0.007379439     0.000379067  0.075742942  0.000219082
    -0.086185629 -0.044951462 15.690113538     0.000115122  0.000038047  0.063735143

 POSITION                                       TOTAL-FORCE (eV/Angst)
 -----------------------------------------------------------------------------------
      6.48158     10.96126      9.19401        -0.000302     -0.001356     -0.001785
      5.89323      9.29819      6.24768        -0.000158     -0.001952      0.000521
      2.92112     10.64770      8.92572         0.000114     -0.000320     -0.002885
      2.32377      8.39047      6.05315         0.000381      0.000390     -0.000017
      1.12728      9.81804      0.49225         0.000167      0.000162      0.000255
      0.99482      9.81065      7.58856        -0.000181     -0.000141     -0.000938
      5.53084      3.33614      8.29227        -0.002990      0.002767      0.004755
      5.48942      3.28903     15.41242         0.000904     -0.000910     -0.005819
      3.01644     10.66108     14.70082         0.000028      0.000666      0.001059
      0.02464      2.13502      6.62625         0.000212     -0.001538      0.000759
      6.46409     10.96953     14.41832        -0.000258     -0.001429     -0.000009
      3.54603      2.50412      6.95229         0.000835     -0.000655      0.001214
      5.69813      5.41723      6.76410        -0.000811      0.000018      0.001594
      1.34870     11.94928      6.03753        -0.001375     -0.000960      0.000488
      1.55762     11.96870      1.99326        -0.003095     -0.001107      0.002236
      5.74469      5.42046      1.26597        -0.000712      0.000675     -0.000351
      0.89555      7.63994     14.57959         0.001259      0.001953     -0.000213
      5.10848      1.19192     13.92468         0.001142     -0.000430     -0.000858
      5.17837      1.22272      9.78610         0.000359     -0.000519     -0.002072
      0.84766      7.67499      9.18531         0.000107      0.000544     -0.000890
      5.89639      9.38336      1.91531        -0.000568     -0.000910      0.000881
      3.62875      2.48706      1.11289         0.001542      0.000477     -0.002040
      4.13713      4.75132     13.84190         0.000240      0.000175     -0.001905
      0.68022      3.79925      9.66520        -0.000370     -0.000168     -0.000430
      0.11065      2.16239      1.41976        -0.000159     -0.001104     -0.000526
      2.46581      8.27246      2.15797         0.000360      0.001548      0.002414
      0.62497      3.74558     14.03378        -0.001423      0.002012      0.000432
      4.18571      4.79087      9.88112        -0.000381      0.000108      0.000121
      1.52529     12.76507     11.81777        -0.000411     -0.001718     -0.002298
      4.54861      8.52159     11.82461         0.000924      0.001532     -0.000853
      5.02857      0.30517      4.05047         0.000156     -0.000071      0.002054
      1.98784      4.64324      4.03666         0.000497      0.000083      0.003320
      2.09576      5.33332      7.13371         0.000154     -0.001490      0.000788
      4.78732     12.56294      7.04684         0.000685      0.001303     -0.000235
      4.88422     12.62777      1.05627         0.000621     -0.000509      0.000194
      2.10400      5.25607      0.91242         0.000559      0.000724      0.000430
      4.50268      7.83601     14.96422         0.000259      0.001228     -0.000515
      1.68872      0.51586     14.80740         0.000489     -0.000364      0.000281
      1.68464      0.50558      8.87915         0.000313      0.000261     -0.000905
      4.45199      7.92771      8.70922         0.000170      0.000364      0.000316
      1.94591      1.38479      4.04420        -0.000730     -0.000279     -0.000432
      0.03709      7.21580      4.10388         0.000415      0.000291     -0.000559
      4.69291     11.77418     11.73977         0.000092      0.000150      0.000777
      6.51839      5.93117     11.85358         0.000376     -0.000255      0.000145
      3.65138     10.48406      4.15773         0.000130      0.000285     -0.000439
      5.28247      3.50984      4.00649         0.000212     -0.000011      0.000762
      2.95798      2.56163     11.84065        -0.000249      0.000287      0.000459
      1.29825      9.60940     11.85218         0.000473      0.000194      0.000719
 -----------------------------------------------------------------------------------
    total drift:                               -0.016935     -0.006516     -0.001047
```

The levels, in eV, are:

```
on the mesh  k = 0.3333 0.5000 0.0000  spin 2  highest filled 0.6410  lowest empty 2.2058
on the mesh  k = 0.0000 0.5000 0.0000  spin 2  highest filled 0.5677  lowest empty 2.1786
at an edge   k = 0.0000 0.0000 0.0000  spin 1  highest filled 0.6099  lowest empty 3.7647
at an edge   k = 0.0000 0.0000 0.0000  spin 2  highest filled 0.6397  lowest empty 2.1828
```

The gap is 2.1786 − 0.6410 = 1.5376 eV.

At a target of 2.00 GPa the points were:

```
point 1
DAV:  22    -0.128763537966E+04    0.19240E-05   -0.23021E-05 12045   0.220E-02
   1 F= -.12876354E+04 E0= -.12876354E+04  d E =-.174663E-68  mag=    10.0001
  in kB      21.89701    20.76448    20.87922     0.02757     0.12020     0.18255
  largest force 686.4 meV/Å
point 2
DAV:  15    -0.128778158211E+04   -0.16228E-05   -0.22584E-06  7230   0.243E-02
   1 F= -.12877816E+04 E0= -.12877816E+04  d E =-.263049E-50  mag=    10.0000
  in kB      17.57720    17.02371    17.38195     0.11850     0.06511     0.02518
  largest force 357.0 meV/Å
point 3
DAV:  14    -0.128781518593E+04   -0.96406E-07   -0.11762E-05 10335   0.195E-02
   1 F= -.12878152E+04 E0= -.12878152E+04  d E =-.125763E-53  mag=    10.0000
  in kB      18.03911    18.03835    18.09839    -0.01013     0.11480     0.06128
  largest force 58.6 meV/Å
point 4
DAV:  10    -0.128781067999E+04   -0.15241E-05   -0.59468E-06  8310   0.190E-02
   1 F= -.12878107E+04 E0= -.12878107E+04  d E =-.241516E-50  mag=    10.0000
  in kB      18.75160    18.65833    18.66517    -0.00995    -0.05304    -0.00747
  largest force 34.0 meV/Å
point 5
DAV:  10    -0.128780743466E+04    0.76193E-06   -0.28772E-06  7305   0.132E-02
   1 F= -.12878074E+04 E0= -.12878074E+04  d E =-.177219E-50  mag=    10.0000
  in kB      18.59311    18.54471    18.56515    -0.00918    -0.00767     0.00216
  largest force 10.2 meV/Å
point 6
DAV:   8    -0.128781010274E+04   -0.92009E-06   -0.32094E-06  7800   0.141E-02
   1 F= -.12878101E+04 E0= -.12878101E+04  d E =-.141015E-49  mag=    10.0000
  in kB      18.51386    18.47292    18.48292     0.00421    -0.00114     0.01063
  largest force 10.0 meV/Å
```

The last point's cell, positions and forces are:

```
  volume of cell :     1385.80
      direct lattice vectors                 reciprocal lattice vectors
     6.826025326 -0.059828259 -0.018440058     0.146532482  0.003630056  0.000935538
    -0.323086482 13.045549681 -0.014339136     0.000672715  0.076671443  0.000262917
    -0.098079560 -0.052516982 15.565895798     0.000174209  0.000074929  0.064244361

 POSITION                                       TOTAL-FORCE (eV/Angst)
 -----------------------------------------------------------------------------------
      6.28352     10.75271      9.11510        -0.000745     -0.000228      0.001592
      5.71984      9.13776      6.15682        -0.001074      0.002300      0.000862
      2.81164     10.53193      8.85752        -0.000196     -0.000935      0.002502
      2.24060      8.26094      5.97278        -0.002207      0.000429      0.000705
      1.07035      9.68468      0.49727        -0.000407      0.000090     -0.000620
      0.91516      9.66944      7.50690         0.000648      0.000067      0.002201
      5.43759      3.28365      8.23304         0.003381      0.006600     -0.002376
      5.40028      3.23130     15.27105        -0.003808      0.001780      0.000630
      2.90416     10.54402     14.56072        -0.000967     -0.000045     -0.001219
      0.04235      2.14491      6.56366        -0.002703      0.003469      0.004414
      6.28130     10.75613     14.28319        -0.001412     -0.000832     -0.000851
      3.48482      2.43461      6.88197         0.007640      0.001163      0.003603
      5.57922      5.36334      6.71157         0.001185     -0.008156      0.003702
      1.24035     11.80735      5.96484         0.001095      0.000281      0.000392
      1.48920     11.84224      1.97776         0.000213     -0.000282      0.000167
      5.64729      5.37194      1.24416        -0.000820     -0.005710     -0.002980
      0.85677      7.50429     14.46662        -0.000536      0.000286      0.000498
      5.02890      1.12703     13.79621         0.002420      0.003552      0.002724
      5.09409      1.15961      9.71099         0.002059      0.007043     -0.006381
      0.80029      7.54252      9.10014        -0.000782     -0.000023     -0.000959
      5.74743      9.26111      1.92622        -0.000874     -0.001239      0.000499
      3.58187      2.42277      1.10455         0.005994      0.003081     -0.003940
      4.06281      4.68829     13.69792         0.002768     -0.006585      0.005231
      0.68117      3.74360      9.61755        -0.005066     -0.002777     -0.005590
      0.14014      2.17462      1.41898        -0.004512      0.006211     -0.006392
      2.38947      8.14952      2.17002        -0.001055      0.000115      0.000432
      0.62926      3.68793     13.89194        -0.006324     -0.001312      0.004861
      4.10521      4.72650      9.82643         0.005962     -0.004798     -0.006112
      1.33621     12.58575     11.71283         0.000099     -0.000251     -0.000607
      4.39806      8.36242     11.72927        -0.000111      0.000483     -0.000792
      5.02273      0.30545      4.00886        -0.000310     -0.001030     -0.000137
      1.98470      4.60878      3.99946        -0.000957      0.000327      0.000843
      2.06044      5.25278      7.06993        -0.001708     -0.001119     -0.000934
      4.66163     12.38698      6.96861         0.001008     -0.000143     -0.001123
      4.79002     12.45471      1.04215         0.000757     -0.001904      0.001206
      2.09478      5.18184      0.90059         0.000889      0.002414      0.002355
      4.37216      7.72988     14.83861         0.000737      0.001804     -0.000308
      1.64146      0.49432     14.68239        -0.000354     -0.001892     -0.001527
      1.64316      0.48466      8.80794        -0.000821     -0.000688      0.000180
      4.31508      7.81579      8.64033        -0.000778     -0.000200      0.001629
      1.92596      1.37109      4.01134        -0.000183      0.000527      0.002675
     -0.05318      7.09799      4.05583         0.000350     -0.001788      0.000794
      4.53478     11.60199     11.63565         0.000655     -0.001404     -0.000638
      6.44150      5.84876     11.75644         0.000572      0.001229     -0.001224
      3.55061     10.37191      4.12520         0.000846      0.000398      0.000392
      5.21440      3.48542      3.96781         0.000961      0.000136      0.001662
      2.89349      2.48354     11.74312        -0.001333     -0.000798     -0.001161
      1.19083      9.45098     11.75104        -0.000196      0.000351     -0.000882
 -----------------------------------------------------------------------------------
    total drift:                                0.003730      0.004865      0.002821
```

The levels, in eV, are:

```
on the mesh  k = 0.3333 0.5000 0.0000  spin 2  highest filled 0.9657  lowest empty 2.4563
on the mesh  k = 0.0000 0.0000 0.5000  spin 2  highest filled 0.8814  lowest empty 2.4312
at an edge   k = 0.0000 0.0000 0.0000  spin 1  highest filled 0.9223  lowest empty 4.0252
at an edge   k = 0.0000 0.0000 0.0000  spin 1  highest filled 0.9223  lowest empty 4.0253
at an edge   k = 0.0000 0.0000 0.0000  spin 2  highest filled 0.9502  lowest empty 2.4358
```

The gap is 2.4312 − 0.9657 = 1.4655 eV.

Together, the points are:

| pressure (GPa) | volume (Å³/atom) | energy (meV/atom) | a, b, c (Å) | space group | gap (eV) | cell's moment (μB) | largest atom's moment (μB) | Fe–Br (Å) | Sc–Br (Å) | Sc–Cl (Å) | Tl–Br (Å) | Tl–Cl (Å) |
| --- | --- | --- | --- | --- | --- | --- | --- | --- | --- | --- | --- | --- |
| 0.000 | 31.283 | 0.00 | 7.0794, 13.3872, 15.8466 | P1 | 1.608 | 10.00 | 4.07 | 2.5655 | 2.6580 | 2.4883 | 3.3771 | 3.2686 |
| 0.498 | 30.551 | 1.16 | 6.9975, 13.2975, 15.7640 | P1 | 1.575 | 10.00 | 4.06 | 2.5600 | 2.6522 | 2.4834 | 3.3558 | 3.2486 |
| 1.000 | 29.916 | 4.13 | 6.9323, 13.2069, 15.6904 | P1 | 1.538 | 10.00 | 4.05 | 2.5554 | 2.6467 | 2.4789 | 3.3359 | 3.2315 |
| 1.995 | 28.871 | 13.85 | 6.8263, 13.0496, 15.5663 | P1 | 1.466 | 10.00 | 4.04 | 2.5468 | 2.6364 | 2.4707 | 3.3027 | 3.2026 |

By 1.99 GPa the crystal's lengths have changed by -2.64% on average, and its mean bond lengths by -0.73% for Fe–Br, -0.81% for Sc–Br, -0.71% for Sc–Cl, -2.20% for Tl–Br and -2.02% for Tl–Cl. The columns of bonds follow the same pairs of atoms at every pressure, those that at rest are within 1.2 times an atom's nearest distance and under 1 Å longer than the sum of the covalent radii, or else under 1.1 times that sum, counting only a cation's distances to anions.

The Birch–Murnaghan equation of third order is P = (3K/2)(x⁷ − x⁵)[1 + (3/4)(K′ − 4)(x² − 1)], with x = (V₀/V)^(1/3). With V₀ held at 31.283 Å³/atom, a fit to 4 points gives K = 19.62 ± 0.01 GPa and K′ = 5.91 ± 0.01, where the error bars are the standard errors of the fit. It returns the pressures 0.000 0.499 1.000 1.995 GPa, and misses none by more than 0.000. A single crystal under pressure has the same stress everywhere, so K should equal Reuss's bound from the elastic tensor, which is 19.3 GPa.

The parabola through the three points nearest to zero pressure gives the gap a slope of -60.7 ± 7.1 meV/GPa. Against the logarithm of the volume the slope, which is the gap's deformation potential, is +1.16 ± 0.13 eV. The error bar is the largest change as further points join the fit.

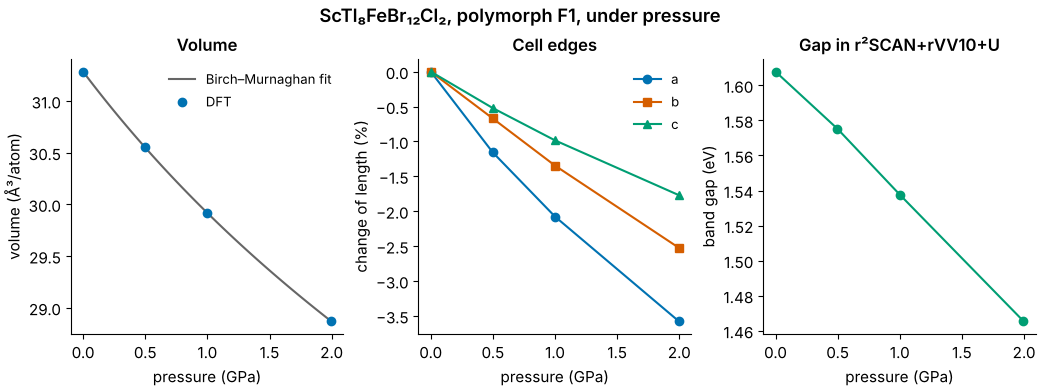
The volume of polymorph F1 against pressure (left), and the change in its cell's edges (middle) and its gap in DFT (right). That is the conventional P1 cell of these runs, whose a, b and c at rest are 7.08, 13.39 and 15.85 Å. At 1.99 GPa the volume is 7.7% smaller than at rest.

### As a strained film

The (0 0 1) planes are the lattice's most widely spaced, with the normal (0.00, 0.00, 1.00), and are the one orientation tried for a film. That plane is stretched or squeezed equally in all directions, as a substrate would hold it, with a positive misfit for a stretch, while the atoms, the thickness and the tilt of the cell's third axis relax. The cell is bulk crystal, with no surface or interface.

At a misfit of -2.0% the points were:

```
point 1
DAV:  23    -0.128824002999E+04    0.60508E-06   -0.75223E-06  9675   0.162E-02
   1 F= -.12882400E+04 E0= -.12882400E+04  d E =-.957089E-21  mag=    10.0002
  in kB       7.14485     8.01166     0.77584    -0.68747     0.14350     0.09962
  largest force 574.9 meV/Å
point 2
DAV:  13    -0.128828880659E+04    0.73740E-06   -0.22452E-05 12930   0.272E-02
   1 F= -.12882888E+04 E0= -.12882888E+04  d E =-.598284E-16  mag=    10.0000
  in kB       3.15476     3.87964    -3.51749    -0.54942     0.00152     0.02388
  largest force 416.6 meV/Å
point 3
DAV:  13    -0.128835220809E+04    0.87560E-06   -0.80346E-06  9510   0.166E-02
   1 F= -.12883522E+04 E0= -.12883522E+04  d E =-.727219E-21  mag=    10.0000
  in kB       4.80846     5.02647    -1.66192    -0.60516     0.04950     0.01749
  largest force 63.0 meV/Å
point 4
DAV:  12    -0.128835066660E+04   -0.98073E-07   -0.10447E-05  9480   0.295E-02
   1 F= -.12883507E+04 E0= -.12883507E+04  d E =-.606368E-17  mag=    10.0000
  in kB       5.45221     5.73456    -0.98642    -0.64062    -0.03618     0.00861
  largest force 81.2 meV/Å
point 5
DAV:  13    -0.128835513633E+04    0.35204E-06   -0.10063E-05  9660   0.162E-02
   1 F= -.12883551E+04 E0= -.12883551E+04  d E =-.136059E-19  mag=    10.0000
  in kB       5.08867     5.32728    -1.35462    -0.61916     0.03021    -0.00049
  largest force 11.7 meV/Å
point 6
DAV:  25    -0.128835513889E+04   -0.18888E-05   -0.11804E-06  7155   0.107E-02
   1 F= -.12883551E+04 E0= -.12883551E+04  d E =-.264779E-19  mag=     9.9999
  in kB       5.06176     5.29911    -1.38885    -0.61930     0.02712     0.00056
  largest force 12.8 meV/Å
point 7
DAV:  10    -0.128835465153E+04   -0.19162E-06   -0.98615E-06 10545   0.141E-02
   1 F= -.12883547E+04 E0= -.12883547E+04  d E =-.101323E-16  mag=    10.0000
  in kB       5.29386     5.66768    -0.99094    -0.63500    -0.00007    -0.01391
  largest force 40.7 meV/Å
point 8
DAV:  10    -0.128835562213E+04   -0.50488E-06   -0.38602E-06  7770   0.105E-02
   1 F= -.12883556E+04 E0= -.12883556E+04  d E =-.100656E-15  mag=    10.0000
  in kB       5.05378     5.32922    -1.39193    -0.62454     0.00632    -0.00770
  largest force 16.8 meV/Å
point 9
DAV:  10    -0.128835570059E+04   -0.44946E-06   -0.18058E-06  6390   0.138E-02
   1 F= -.12883557E+04 E0= -.12883557E+04  d E =-.243638E-15  mag=    10.0000
  in kB       5.07145     5.38789    -1.34030    -0.63359    -0.01154    -0.01338
  largest force 22.4 meV/Å
point 10
DAV:   8    -0.128835590211E+04    0.16364E-05   -0.26599E-06  7440   0.125E-02
   1 F= -.12883559E+04 E0= -.12883559E+04  d E =-.519858E-15  mag=    10.0000
  in kB       4.95685     5.27189    -1.47413    -0.62818    -0.00436     0.00643
  largest force 14.7 meV/Å
point 11
DAV:   7    -0.128835581179E+04   -0.69409E-06   -0.24777E-06  7335   0.141E-02
   1 F= -.12883558E+04 E0= -.12883558E+04  d E =-.799783E-15  mag=    10.0000
  in kB       5.12157     5.42126    -1.34496    -0.63365    -0.00492    -0.01027
  largest force 7.8 meV/Å
```

The last point's cell, positions and forces are:

```
  volume of cell :     1468.18
      direct lattice vectors                 reciprocal lattice vectors
     6.937764264 -0.001271115 -0.007528002     0.144139821  0.002363522  0.000677065
    -0.215075909 13.117706876 -0.004406592     0.000014180  0.076233135  0.000195952
    -0.075099961 -0.041453948 16.132676331     0.000067264  0.000021926  0.061986365

 POSITION                                       TOTAL-FORCE (eV/Angst)
 -----------------------------------------------------------------------------------
      6.55601     10.94624      9.43732        -0.000608     -0.001179     -0.001277
      5.98715      9.28781      6.47917        -0.000757     -0.001111     -0.000093
      2.98989     10.62411      9.18191        -0.000628     -0.000007     -0.001921
      2.40960      8.34431      6.28519        -0.000252     -0.000931     -0.000518
      1.19496      9.75399      0.48703         0.000355      0.000369      0.000238
      1.08069      9.76230      7.83604        -0.000868     -0.001115     -0.001965
      5.52749      3.34001      8.50162        -0.000036      0.000354      0.003443
      5.49612      3.29725     15.87244         0.000626      0.001063     -0.000457
      3.08319     10.62941     15.13065         0.000270      0.000598      0.000482
      0.03211      2.11229      6.83284         0.004563     -0.003869     -0.004966
      6.53896     10.93899     14.85560         0.000128      0.000211      0.000229
      3.55868      2.48748      7.14640        -0.005125     -0.003051     -0.002828
      5.68172      5.41740      6.96283         0.000300      0.004590     -0.002637
      1.47190     11.88310      6.25202        -0.000625     -0.000634     -0.000766
      1.64091     11.88619      2.02369        -0.000430      0.000504     -0.000077
      5.71738      5.41207      1.29598        -0.000357     -0.001059     -0.000712
      0.99349      7.58890     14.99515         0.000895      0.000249      0.000126
      5.09249      1.21350     14.35785         0.001928      0.000669      0.000482
      5.14482      1.23769     10.01673        -0.003265     -0.005159      0.003735
      0.94186      7.63822      9.45896         0.000454     -0.000074     -0.000018
      5.96770      9.33679      1.92552         0.000065     -0.000287     -0.000308
      3.64004      2.46376      1.14464         0.000699      0.000595     -0.001138
      4.14005      4.75184     14.28022         0.000517     -0.000366      0.000531
      0.66819      3.77033      9.89375         0.005104      0.000351      0.004824
      0.11714      2.13658      1.43146         0.000032      0.000391     -0.000558
      2.52863      8.21662      2.17800         0.000138      0.000656      0.000521
      0.62283      3.73148     14.47293         0.000130      0.000901      0.001262
      4.18511      4.79311     10.11067        -0.004028      0.004250      0.004998
      1.62579     12.71377     12.15803        -0.001676     -0.000258      0.000308
      4.62121      8.51482     12.16348         0.001791      0.000826      0.000621
      5.01689      0.30787      4.16289        -0.000750      0.000806     -0.000055
      1.99165      4.60649      4.15591         0.000590     -0.000422      0.000024
      2.06667      5.28766      7.32152         0.000591      0.000256     -0.000247
      4.86041     12.49889      7.22133         0.000209      0.000988      0.000665
      4.94842     12.55853      1.11505         0.000550     -0.000556      0.000632
      2.06765      5.20235      0.96715        -0.000036      0.000391      0.000117
      4.61071      7.82944     15.36202         0.000070      0.000395     -0.000723
      1.70838      0.53174     15.20286         0.000434     -0.001365     -0.000101
      1.69129      0.51822      9.16015         0.001541      0.000201     -0.000756
      4.55888      7.93435      8.98807        -0.000204     -0.000693     -0.001041
      1.88909      1.34557      4.15208         0.000587     -0.000096      0.002598
      0.13693      7.23283      4.24102         0.000903      0.001149      0.001393
      4.83837     11.76621     12.08666         0.000005      0.000516     -0.001521
      6.50710      5.87599     12.18384        -0.001826     -0.000145     -0.002051
      3.69966     10.39424      4.26778        -0.000039     -0.000245      0.000279
      5.28234      3.51077      4.12092         0.000278      0.000022      0.001466
      2.99542      2.60327     12.17864        -0.001313      0.001169     -0.002751
      1.39112      9.55136     12.20886        -0.000929      0.000149      0.000514
 -----------------------------------------------------------------------------------
    total drift:                                0.009633     -0.002081      0.006843
```

The levels, in eV, are:

```
on the mesh  k = 0.3333 0.5000 0.0000  spin 2  highest filled 0.4692  lowest empty 2.0566
on the mesh  k = 0.0000 0.5000 0.0000  spin 2  highest filled 0.3831  lowest empty 2.0349
at an edge   k = 0.0000 0.0000 0.0000  spin 1  highest filled 0.4217  lowest empty 3.6141
at an edge   k = 0.0000 0.0000 0.0000  spin 1  highest filled 0.4217  lowest empty 3.6142
at an edge   k = 0.0000 0.0000 0.0000  spin 2  highest filled 0.4553  lowest empty 2.0393
```

The gap is 2.0349 − 0.4692 = 1.5657 eV.

At a misfit of +2.0% the points were:

```
point 1
DAV:  23    -0.128833532757E+04   -0.77201E-06   -0.76536E-06  9525   0.163E-02
   1 F= -.12883353E+04 E0= -.12883353E+04  d E =-.516885E-22  mag=    10.0002
  in kB      -8.03461    -9.20640    -3.80311     0.45534    -0.00605    -0.00475
  largest force 217.0 meV/Å
point 2
DAV:  12    -0.128836561636E+04   -0.17848E-05   -0.13264E-05 10635   0.283E-02
   1 F= -.12883656E+04 E0= -.12883656E+04  d E =-.349095E-18  mag=    10.0000
  in kB      -4.74437    -5.52208     0.15481     0.50195    -0.06921    -0.05524
  largest force 133.1 meV/Å
point 3
DAV:  11    -0.128837860552E+04   -0.14703E-05   -0.34224E-06  7650   0.153E-02
   1 F= -.12883786E+04 E0= -.12883786E+04  d E =-.911159E-16  mag=    10.0000
  in kB      -5.86417    -6.84461    -1.36178     0.50107     0.01618    -0.00746
  largest force 22.5 meV/Å
point 4
DAV:   8    -0.128837864474E+04    0.12916E-05   -0.33925E-06  7950   0.172E-02
   1 F= -.12883786E+04 E0= -.12883786E+04  d E =-.563910E-16  mag=    10.0000
  in kB      -5.96630    -6.86502    -1.44287     0.50874     0.00899    -0.02071
  largest force 24.9 meV/Å
point 5
DAV:   8    -0.128837883964E+04   -0.68907E-06   -0.15865E-06  7095   0.107E-02
   1 F= -.12883788E+04 E0= -.12883788E+04  d E =-.160051E-15  mag=    10.0000
  in kB      -5.88843    -6.79594    -1.33923     0.51443    -0.01121    -0.01088
  largest force 6.0 meV/Å
```

The last point's cell, positions and forces are:

```
  volume of cell :     1534.85
      direct lattice vectors                 reciprocal lattice vectors
     7.220967965 -0.001305602  0.001795303     0.138485871  0.002269765  0.000514697
    -0.223812598 13.653145906  0.010577230     0.000013214  0.073243318  0.000117628
    -0.057451225 -0.024992050 15.568210022    -0.000015979 -0.000050024  0.064233321

 POSITION                                       TOTAL-FORCE (eV/Angst)
 -----------------------------------------------------------------------------------
      6.95758     11.49338      9.15762         0.000296      0.000418      0.000521
      6.28079      9.71202      6.25240        -0.000605      0.002086      0.000020
      3.13553     10.92787      8.84841        -0.000557     -0.001423      0.000479
      2.45306      8.73505      6.03419        -0.000492      0.000623     -0.000149
      1.22628     10.18702      0.49275        -0.000454     -0.000527     -0.000077
      1.12298     10.19274      7.55201        -0.000494      0.000135      0.000709
      5.78251      3.46659      8.23873         0.000805      0.002006      0.000696
      5.74567      3.41858     15.31591         0.001078      0.003907     -0.001156
      3.25987     10.96128     14.64122        -0.000455     -0.002083     -0.000043
     -0.04065      2.13453      6.57488        -0.000555     -0.002624      0.001244
      6.91680     11.51995     14.34118         0.000054     -0.000003     -0.000738
      3.71098      2.68947      6.93670        -0.000684     -0.002167      0.000284
      6.02466      5.53791      6.70418         0.001058      0.004267     -0.004039
      1.52953     12.34968      6.02000         0.001280     -0.000791      0.000155
      1.67855     12.33648      2.00319        -0.000624     -0.001339      0.000047
      6.05331      5.52185      1.28865         0.000652      0.002662      0.002833
      0.91650      8.02961     14.45670        -0.000557      0.001269     -0.000705
      5.34061      1.33443     13.82852        -0.001325      0.001997      0.001314
      5.42601      1.36710      9.74261         0.004894      0.002336     -0.000123
      0.86485      8.04248      9.13840        -0.001545      0.001332     -0.000056
      6.25480      9.72901      1.89802        -0.001122      0.001303     -0.001309
      3.76404      2.66374      1.10845        -0.001412     -0.000585      0.000683
      4.36248      4.91051     13.77626         0.000493     -0.000536      0.000473
      0.67087      3.94363      9.57352         0.001786     -0.000486      0.001404
      0.02075      2.13362      1.40836        -0.001123     -0.002160     -0.000608
      2.61061      8.60713      2.11264        -0.000747      0.001170     -0.000835
      0.62052      3.88234     13.95020         0.000936     -0.001127     -0.000896
      4.40872      4.95458      9.79510         0.001461     -0.001461      0.000292
      1.95234     13.24828     11.74951        -0.000419     -0.001180     -0.001095
      4.83947      8.87755     11.73698        -0.001243      0.001133      0.000041
      5.05109      0.30089      4.04727        -0.000295     -0.002657      0.000231
      2.02627      4.77976      4.01695         0.001424      0.000393      0.000236
      2.17754      5.53987      7.13592        -0.000403     -0.000733     -0.000189
      5.05445     13.04237      7.07887         0.000350     -0.000737     -0.000037
      5.10184     13.09182      1.03668        -0.000622      0.000085     -0.000203
      2.15643      5.46309      0.87370        -0.000047     -0.000237      0.000320
      4.79552      8.11099     14.91419        -0.000108      0.000051      0.000087
      1.82143      0.56524     14.74003        -0.000427     -0.000310     -0.000224
      1.76308      0.56146      8.78396        -0.000446     -0.000879      0.000383
      4.73683      8.20644      8.59676        -0.000367      0.000224      0.000536
      2.02706      1.47727      4.01261         0.000198     -0.000778      0.000071
      0.19846      7.49338      4.09726         0.000182     -0.000176     -0.000258
      5.01675     12.15776     11.67425        -0.000074      0.000573      0.000385
      6.73827      6.17467     11.77875        -0.000616     -0.000161     -0.000055
      3.84201     10.84362      4.13648         0.000135     -0.000378      0.000033
      5.43193      3.56190      3.99603        -0.000104     -0.000607     -0.000564
      3.13794      2.70863     11.75819         0.000445     -0.001376     -0.000247
      1.56675     10.04885     11.75808         0.000397     -0.000451      0.000130
 -----------------------------------------------------------------------------------
    total drift:                               -0.002411      0.010573     -0.000821
```

The levels, in eV, are:

```
on the mesh  k = 0.0000 0.0000 0.0000  spin 2  highest filled 0.0921  lowest empty 1.7276
on the mesh  k = 0.0000 0.5000 0.0000  spin 2  highest filled 0.0249  lowest empty 1.7241
at an edge   k = 0.0000 0.0000 0.0000  spin 1  highest filled 0.0625  lowest empty 3.2988
at an edge   k = 0.0000 0.0000 0.0000  spin 1  highest filled 0.0625  lowest empty 3.2986
at an edge   k = 0.0000 0.0000 0.0000  spin 2  highest filled 0.0920  lowest empty 1.7276
```

The gap is 1.7241 − 0.0921 = 1.6320 eV.

The stress that the unstrained cell keeps does work on any strain, which would favour one sign. So the strain energy is the energy less V₀ σ₀:ε, where ε is the whole strain of the relaxed cell. Together, the points are:

| misfit (%) | energy (meV/atom) | strain energy (meV/atom) | from the elastic tensor (meV/atom) | mean tension in the plane (GPa) | strain along the normal (%) | space group | gap (eV) | cell's moment (μB) | largest atom's moment (μB) |
| --- | --- | --- | --- | --- | --- | --- | --- | --- | --- |
| -2.0 | 2.48 | 2.43 | 2.24 | -0.664 | 1.81 | P1 | 1.566 | 10.00 | 4.06 |
| 0.0 | 0.00 | 0.00 | 0.00 | 0.000 | 0.00 | P1 | 1.608 | 10.00 | 4.07 |
| 2.0 | 2.00 | 2.06 | 2.24 | 0.504 | -1.76 | P1 | 1.632 | 10.00 | 4.07 |

The elastic tensor gives this plane a biaxial modulus M of 28.7 GPa, an energy of M e² per volume, and a strain along the normal of -0.90 e. The strain energies depart from that as the response stops being linear.

A strain can split a band edge or change which band it is, so the gap's slope is given for each side, from the unstrained point and the nearest other. For each 1% by which the misfit rises it is +21 meV when squeezed and +12 meV when stretched.

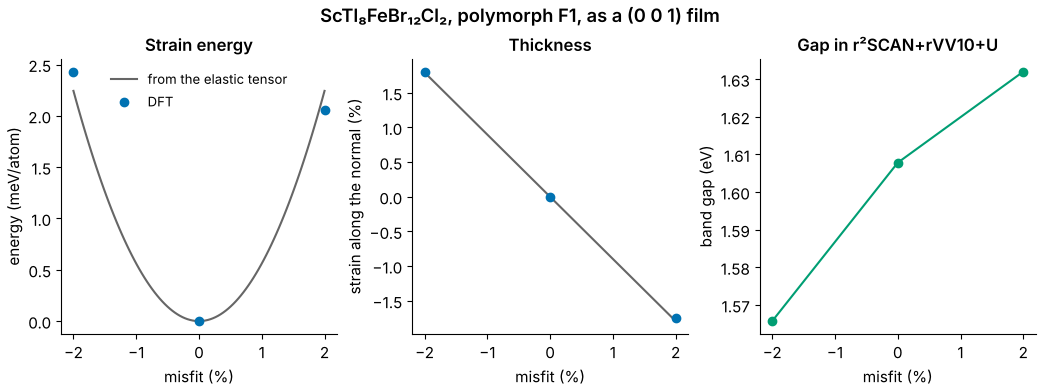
The strain energy of polymorph F1 when its (0 0 1) plane is stretched or squeezed equally in all directions (left), and its strain along the normal (middle) and its gap in DFT (right). The grey lines are what the elastic tensor predicts.

### How far to trust it

The error bars are those of the fits, and leave out the functional's error and the effect of temperature. These runs follow this polymorph alone, in its own cell and symmetry, so they would miss most transitions. These gaps are those of r²SCAN+rVV10+U, which are usually too small, so their changes mean more than their sizes.

## Ideal strength of ScTl8FeBr12Cl2, polymorph F1

The ideal strength is the highest stress that a perfect crystal bears before it gives way. A real one fails at its flaws far sooner, but the ideal strength sets the limit, and shows which bonds go first and whether shear or tension is the easier way to fail.

This polymorph has several orderings, and the values are for one of them: F1-131, 48 atoms in P1, standing for 50% of the weight at 300 K.

The settings and the unstrained structure are those of the elastic constants: VASP with plane waves up to 600 eV and r²SCAN+rVV10 with a Hubbard U of 2.5 eV on Fe's d shell (fitted to HSE06's moment), in a cell of 48 atoms with a 3×2×2 k-mesh. There is no spin–orbit coupling. The spins are parallel, since no other order had been established for this structure in a cell of this size. A load is applied in steps, each to the last one's relaxed cell. One strain is imposed, and the other five and the atoms relax until those stresses match the unstrained cell's, to forces under 10 meV/Å, or 20 after eight points. A relaxation starts from a guess in the open learned potential PET-OMat, where that stays near the start. That guess could break a bond too soon, so where the stress falls by over 3% straight after its highest, the step is done again without it. A load ends once its stress has fallen by about 2% from its highest, or after twelve steps or 1,200 core-hours, or at a step that doesn't settle. So only the first peak is found, which may be a slip or a change of structure rather than a fracture. The first pull is across the most widely spaced planes. The shear slides the most widely spaced planes along their shortest repeat, in one sense only. The cell keeps whatever symmetry the load leaves it, so a weaker way of failing that breaks that symmetry, or needs a larger cell, would be missed. The numbers of k-points and of points in the Fourier grids stay as they were, so along a stretch the k-mesh gets finer and the grids coarser.

For each point the listings have VASP's last cycle, its energy in eV and its stress, and then the largest force. The stress is in kbar, in the order xx, yy, zz, xy, yz, zx, and is positive in compression. In the tables it is multiplied by −0.1 and resolved on the load. It is the true stress, and the strain is the engineering one. Normal stresses first have the finite basis's offset taken off, which is 0.144 GPa, with tension positive, times the unstrained volume over the cell's own. The unstrained cell keeps a stress of -0.014 -0.008 -0.009 0.000 0.000 0.000 GPa, with tension positive and in the order xx, yy, zz, yz, xz, xy. Indices are the conventional cell's, and Cartesian directions refer to the frame that has x along a and y in the plane of a and b. The unstrained cell's last point was:

```
DAV:   5    -0.128847504085E+04   -0.40420E-06   -0.48825E-07  6765   0.739E-03
   1 F= -.12884750E+04 E0= -.12884750E+04  d E =-.114885E-38  mag=    10.0000
  in kB      -1.30320    -1.36105    -1.35165     0.00108    -0.00163     0.00396
```

Gaps are followed on the k-mesh alone, whose points are in the calculated cell's reciprocal vectors, so the true one may be smaller.

The levels, in eV, are:

```
on the mesh  k = 0.0000 0.0000 0.0000  spin 2  highest filled 0.2657  lowest empty 1.8778
on the mesh  k = 0.0000 0.5000 0.0000  spin 2  highest filled 0.1924  lowest empty 1.8735
```

The gap is 1.8735 − 0.2657 = 1.6078 eV.

### The pull across (0 0 1)

In Cartesian axes the pull is along (0.00, 0.00, 1.00). Each step adds a strain of 4% to the last cell.

Step 1:

```
point 1
DAV:  23    -0.128826203505E+04    0.27918E-07   -0.27610E-06  7875   0.135E-02
   1 F= -.12882620E+04 E0= -.12882620E+04  d E =-.170892E-28  mag=    10.0000
  in kB      -3.66386    -4.01262   -12.40873     0.15830     0.01999     0.01005
  largest force 221.6 meV/Å
point 2
DAV:  15    -0.128828831845E+04    0.30040E-06   -0.23423E-06  7050   0.129E-02
   1 F= -.12882883E+04 E0= -.12882883E+04  d E =-.221309E-27  mag=    10.0000
  in kB       0.13246     0.59908    -8.96087    -0.18242     0.00893     0.02889
  largest force 197.2 meV/Å
point 3
DAV:  13    -0.128830516543E+04    0.11704E-05   -0.25922E-06  7050   0.162E-02
   1 F= -.12883052E+04 E0= -.12883052E+04  d E =-.115316E-26  mag=    10.0000
  in kB      -0.96497    -1.30930   -10.02741     0.03615    -0.02735    -0.03243
  largest force 89.6 meV/Å
point 4
DAV:  10    -0.128830753027E+04    0.77058E-06   -0.13512E-05 10980   0.215E-02
   1 F= -.12883075E+04 E0= -.12883075E+04  d E =-.692976E-24  mag=    10.0000
  in kB      -1.66699    -1.72438   -10.59180     0.01443     0.02704     0.02371
  largest force 48.0 meV/Å
point 5
DAV:  11    -0.128830845947E+04   -0.13169E-05   -0.21809E-06  6750   0.143E-02
   1 F= -.12883085E+04 E0= -.12883085E+04  d E =-.379122E-24  mag=    10.0000
  in kB      -1.36272    -1.38334   -10.26605    -0.00775    -0.01204    -0.00482
  largest force 16.5 meV/Å
point 6
DAV:   8    -0.128830837592E+04   -0.20131E-05   -0.19479E-06  7785   0.119E-02
   1 F= -.12883084E+04 E0= -.12883084E+04  d E =-.794354E-24  mag=    10.0000
  in kB      -1.18265    -1.25179   -10.15947     0.00723     0.00660    -0.00078
  largest force 11.4 meV/Å
point 7
DAV:   7    -0.128830852985E+04   -0.16749E-05   -0.13023E-05 10980   0.210E-02
   1 F= -.12883085E+04 E0= -.12883085E+04  d E =-.224303E-23  mag=    10.0000
  in kB      -1.29197    -1.33880   -10.27338     0.02609    -0.00539    -0.01373
  largest force 5.6 meV/Å
```

The last point's cell, positions and forces are:

```
  volume of cell :     1521.90
      direct lattice vectors                 reciprocal lattice vectors
     7.014494195 -0.008630284  0.000332156     0.142565014  0.002506359  0.000506773
    -0.231459054 13.165438215  0.001290110     0.000093447  0.075958081  0.000160179
    -0.057972098 -0.034681847 16.480204522    -0.000002881 -0.000005997  0.060678836

 POSITION                                       TOTAL-FORCE (eV/Angst)
 -----------------------------------------------------------------------------------
      6.65370     11.01778      9.61301         0.000074     -0.000043     -0.000347
      6.09423      9.32041      6.66408        -0.000384     -0.000693     -0.000264
      3.03054     10.66876      9.35978         0.000107     -0.000068     -0.000807
      2.45244      8.38884      6.47202        -0.000014     -0.000144     -0.000417
      1.20465      9.79148      0.49617         0.000225     -0.000028     -0.000505
      1.10981      9.81145      8.02386         0.001106      0.000312      0.000210
      5.57593      3.34340      8.67571         0.000666      0.002295     -0.002993
      5.54885      3.29873     16.22674         0.001158     -0.001133     -0.000385
      3.12741     10.66622     15.48931         0.000080      0.000451      0.000547
      0.02201      2.10639      7.01114         0.001363      0.000009     -0.000688
      6.63491     10.99521     15.22366         0.000132      0.000776      0.000986
      3.60150      2.49899      7.31078         0.000154      0.000866      0.000502
      5.74115      5.41899      7.13892         0.000332     -0.002039      0.001869
      1.52584     11.93006      6.41968         0.001340      0.000666      0.000105
      1.66439     11.92167      2.04755        -0.000453      0.000154      0.000334
      5.75507      5.39665      1.30391         0.000816     -0.000967     -0.000210
      1.01490      7.63485     15.34799        -0.000566     -0.000441     -0.000467
      5.13352      1.21927     14.69997        -0.001148      0.002885      0.001534
      5.16905      1.24251     10.20103        -0.003004     -0.003996      0.002639
      0.96129      7.69816      9.66469         0.000126     -0.000457      0.000124
      6.05501      9.34325      1.95121        -0.000582     -0.000822     -0.000269
      3.66927      2.45890      1.15750         0.000662      0.000118      0.002172
      4.17459      4.75420     14.63013         0.000161     -0.000432      0.000076
      0.63850      3.79048     10.08132        -0.000628     -0.000451      0.000970
      0.09419      2.12219      1.42200         0.000921      0.000260     -0.000209
      2.56119      8.25593      2.18788        -0.000520     -0.000573     -0.000803
      0.60065      3.76255     14.81369        -0.000567      0.000031      0.000114
      4.21700      4.79871     10.29219        -0.002144      0.001402     -0.000091
      1.73655     12.75121     12.42461         0.000016      0.000560      0.000657
      4.70689      8.57714     12.43450        -0.000197     -0.001014      0.000294
      4.99726      0.31447      4.25584         0.000472      0.000795     -0.001419
      1.98581      4.60117      4.25386         0.000488      0.000211     -0.001659
      2.05202      5.28911      7.49339         0.001404      0.000510      0.000347
      4.91777     12.54065      7.37486        -0.001528     -0.000041     -0.000795
      4.98218     12.58969      1.16346        -0.000730      0.000847     -0.002877
      2.04052      5.19411      1.00064        -0.000062     -0.000286     -0.000675
      4.70270      7.86906     15.70131         0.000618      0.000442     -0.001526
      1.75266      0.54418     15.51879        -0.002231      0.000463     -0.000834
      1.73304      0.52524      9.36883        -0.002379     -0.000346     -0.000362
      4.64704      7.98771      9.19648        -0.000704      0.000499     -0.000128
      1.83577      1.32473      4.23751         0.000170     -0.000391     -0.001784
      0.23234      7.31279      4.35907         0.001304      0.001218      0.000461
      4.98590     11.83745     12.36081        -0.000348      0.000256      0.000566
      6.50368      5.85738     12.44518         0.000691     -0.001171     -0.000399
      3.71074     10.42000      4.35979         0.001020      0.000182     -0.000257
      5.29270      3.51247      4.21660         0.000655     -0.000014      0.005383
      3.05310      2.63096     12.44517         0.002930     -0.000697      0.000764
      1.48188      9.58431     12.50991        -0.001002      0.000039      0.000515
 -----------------------------------------------------------------------------------
    total drift:                               -0.010819     -0.008173      0.008622
```

The levels, in eV, are:

```
on the mesh  k = 0.3333 0.5000 0.0000  spin 2  highest filled 0.1657  lowest empty 1.8322
on the mesh  k = 0.0000 0.5000 0.0000  spin 2  highest filled 0.0985  lowest empty 1.8091
```

The gap is 1.8091 − 0.1657 = 1.6434 eV.

Step 2:

```
point 1
DAV:  23    -0.128779600567E+04   -0.89854E-06   -0.27109E-06  7785   0.143E-02
   1 F= -.12877960E+04 E0= -.12877960E+04  d E =-.857462E-11  mag=    10.0000
  in kB      -2.38083    -2.69573   -16.42043     0.21260    -0.03387    -0.05023
  largest force 185.0 meV/Å
point 2
DAV:  13    -0.128775448440E+04    0.98989E-06   -0.16912E-05 11040   0.345E-02
   1 F= -.12877545E+04 E0= -.12877545E+04  d E =-.437908E-11  mag=    10.0000
  in kB       1.42261     2.00356   -13.47133    -0.18614     0.23883     0.10780
  largest force 445.6 meV/Å
point 3
DAV:  13    -0.128782067438E+04   -0.45257E-06   -0.18425E-05 12555   0.238E-02
   1 F= -.12878207E+04 E0= -.12878207E+04  d E =-.147989-112  mag=    10.0000
  in kB      -1.40897    -1.68614   -15.64152     0.11034    -0.05884     0.02425
  largest force 56.6 meV/Å
point 4
DAV:  11    -0.128782887148E+04   -0.69838E-06   -0.59483E-06  8640   0.189E-02
   1 F= -.12878289E+04 E0= -.12878289E+04  d E =-.335169-113  mag=    10.0000
  in kB      -1.35334    -1.40743   -15.84689     0.03253     0.02061     0.07743
  largest force 43.9 meV/Å
point 5
DAV:  11    -0.128783085167E+04   -0.13112E-05   -0.11818E-05 11580   0.248E-02
   1 F= -.12878309E+04 E0= -.12878309E+04  d E =-.136463-120  mag=    10.0000
  in kB      -0.88309    -1.01165   -16.02182    -0.01756    -0.07455    -0.04301
  largest force 70.4 meV/Å
point 6
DAV:  11    -0.128783386376E+04   -0.33413E-06   -0.14579E-06  7290   0.104E-02
   1 F= -.12878339E+04 E0= -.12878339E+04  d E =-.209005-117  mag=    10.0000
  in kB      -1.36312    -1.47494   -16.81318     0.00306    -0.00570     0.00308
  largest force 36.6 meV/Å
point 7
DAV:  11    -0.128783483313E+04    0.18030E-06   -0.22600E-06  7200   0.192E-02
   1 F= -.12878348E+04 E0= -.12878348E+04  d E =-.130326-111  mag=    10.0000
  in kB      -1.25176    -1.33710   -16.59943     0.00985     0.02518    -0.01517
  largest force 44.5 meV/Å
point 8
DAV:   8    -0.128783514465E+04    0.16162E-05   -0.61338E-06  8550   0.188E-02
   1 F= -.12878351E+04 E0= -.12878351E+04  d E =-.573848-112  mag=    10.0000
  in kB      -1.23940    -1.32198   -16.63614    -0.01424    -0.01581     0.00735
  largest force 24.4 meV/Å
point 9
DAV:   8    -0.128783523003E+04    0.38322E-07   -0.13010E-06  7440   0.961E-03
   1 F= -.12878352E+04 E0= -.12878352E+04  d E =-.277125-111  mag=    10.0000
  in kB      -1.24116    -1.29446   -16.64711     0.01325     0.03024    -0.02813
  largest force 9.5 meV/Å
```

The last point's cell, positions and forces are:

```
  volume of cell :     1552.62
      direct lattice vectors                 reciprocal lattice vectors
     6.973900649  0.008394202  0.008959391     0.143388745  0.002190352  0.000306867
    -0.198442020 12.989434319  0.009501794    -0.000092799  0.076984151  0.000106340
    -0.036317341 -0.023718671 17.139208460    -0.000074904 -0.000043824  0.058345532

 POSITION                                       TOTAL-FORCE (eV/Angst)
 -----------------------------------------------------------------------------------
      6.64780     10.94397      9.89462         0.000702      0.000245     -0.001709
      6.10230      9.20061      6.98648         0.000137      0.000619     -0.001527
      3.08276     10.63269      9.59635         0.000200     -0.000121     -0.000760
      2.50494      8.29531      6.74975        -0.000332      0.000320     -0.001781
      1.23906      9.63472      0.56659         0.000138     -0.000244      0.000147
      1.16380      9.71266      8.31763        -0.000005      0.000022      0.000021
      5.54229      3.34174      9.05202         0.000764      0.000223      0.009509
      5.52663      3.25796     16.82878        -0.003230     -0.003393      0.000542
      3.15708     10.54470     16.19199        -0.000322     -0.000566     -0.001229
      0.04828      2.13062      7.34554         0.000584     -0.001362     -0.000306
      6.64280     10.82563     15.92021         0.000461     -0.001166     -0.000588
      3.59684      2.49153      7.64924        -0.002413     -0.001534      0.000144
      5.67301      5.43203      7.53567         0.000059      0.000477      0.000449
      1.55143     11.81311      6.65430         0.001125      0.000624     -0.000418
      1.68917     11.75911      2.12710         0.001595      0.001729     -0.002293
      5.64005      5.29433      1.28358         0.000307      0.000858      0.002040
      1.12619      7.48806     16.08209        -0.000285     -0.000170      0.000309
      5.14534      1.18523     15.24181         0.002200     -0.004185      0.000742
      5.12695      1.22761     10.55481        -0.001185      0.000088     -0.000455
      1.07774      7.66209     10.03500         0.000197      0.000346     -0.001082
      6.04486      9.17877      2.01067         0.000766      0.001661      0.000026
      3.62817      2.35043      1.03980        -0.000257      0.000997      0.002358
      4.16285      4.70418     15.18769         0.000597      0.000818      0.003698
      0.63855      3.76929     10.45288        -0.000120      0.000190     -0.000885
      0.09802      2.04469      1.35402        -0.004819      0.004575     -0.002910
      2.58644      8.12442      2.29942         0.000153      0.000839     -0.000810
      0.62854      3.74964     15.43734         0.000249     -0.000083     -0.000468
      4.17853      4.76768     10.70372        -0.000050     -0.000105      0.000330
      1.80317     12.50793     12.88627        -0.000399      0.000916      0.001148
      4.80318      8.52429     12.97276        -0.000868     -0.000888     -0.000330
      4.90346      0.41210      4.39293         0.000560     -0.000860     -0.000924
      1.94417      4.51771      4.46518        -0.001446      0.000064     -0.000153
      2.00652      5.25692      7.83573        -0.000426      0.000361     -0.001239
      4.94122     12.40357      7.59929         0.001000     -0.002437     -0.001838
      4.97201     12.40933      1.24621         0.001154     -0.000299      0.002134
      1.97304      5.05832      1.11259         0.000084     -0.000067      0.000898
      4.78015      7.76409     16.33955        -0.000082      0.000615     -0.000837
      1.74032      0.55052     16.03929        -0.000491      0.000318      0.000785
      1.74277      0.53444      9.76671         0.001925     -0.000634      0.000013
      4.71684      7.98023      9.64897         0.000051      0.000096      0.000284
      1.59382      1.26053      4.34992         0.000111      0.000334     -0.000877
      0.33311      7.30898      4.57791         0.000346      0.000021      0.000283
      5.23003     11.76408     12.84603         0.000370      0.000228      0.000194
      6.43830      5.72205     12.94636         0.000458      0.000498     -0.000818
      3.68351     10.32160      4.52808         0.000034      0.000176      0.000420
      5.14564      3.56275      4.64210         0.000847     -0.000202     -0.001407
      3.11150      2.57646     12.94467        -0.000754     -0.000376     -0.001101
      1.61403      9.37241     13.24632         0.000312      0.000439      0.000272
 -----------------------------------------------------------------------------------
    total drift:                                0.007967      0.003242      0.005601
```

The levels, in eV, are:

```
on the mesh  k = 0.3333 0.5000 0.0000  spin 2  highest filled 0.0491  lowest empty 1.7252
on the mesh  k = 0.0000 0.5000 0.5000  spin 2  highest filled -0.0257  lowest empty 1.7053
```

The gap is 1.7053 − 0.0491 = 1.6562 eV.

Step 3:

```
point 1
DAV:  24    -0.128692454818E+04    0.95867E-06   -0.25039E-06  7352   0.148E-02
   1 F= -.12869245E+04 E0= -.12869245E+04  d E =-.313269E-59  mag=    10.0002
  in kB      -7.10964    -8.36109   -32.37150     0.15986    -0.07071     0.00864
  largest force 302.3 meV/Å
point 2
DAV:  24    -0.128692454818E+04    0.95885E-06   -0.25039E-06  7352   0.148E-02
   1 F= -.12869245E+04 E0= -.12869245E+04  d E =-.313275E-59  mag=    10.0002
  in kB      -7.10964    -8.36109   -32.37150     0.15986    -0.07071     0.00864
  largest force 302.3 meV/Å
point 3
DAV:  15    -0.128714205474E+04   -0.20329E-07   -0.16471E-06  7272   0.136E-02
   1 F= -.12871421E+04 E0= -.12871421E+04  d E =-.120650E-46  mag=    10.0000
  in kB      -0.93200    -1.35656   -22.43967     0.08436     0.01765    -0.04280
  largest force 73.9 meV/Å
point 4
DAV:  12    -0.128717654584E+04   -0.12850E-05   -0.42343E-06  7848   0.268E-02
   1 F= -.12871765E+04 E0= -.12871765E+04  d E =-.926306E-35  mag=    10.0000
  in kB      -0.96179    -1.09144   -20.89853     0.11614     0.04264    -0.03231
  largest force 52.9 meV/Å
point 5
DAV:  25    -0.128717654121E+04    0.79009E-06   -0.13976E-06  7232   0.124E-02
   1 F= -.12871765E+04 E0= -.12871765E+04  d E =-.117664E-72  mag=    10.0000
  in kB      -0.94307    -1.08102   -20.88256     0.12335     0.04136    -0.03270
  largest force 53.4 meV/Å
point 6
DAV:  12    -0.128720172640E+04    0.12709E-05   -0.10356E-05  9568   0.208E-02
   1 F= -.12872017E+04 E0= -.12872017E+04  d E =-.186885E-53  mag=    10.0000
  in kB      -1.34968    -1.43359   -19.71511     0.10844     0.04063    -0.03561
  largest force 34.2 meV/Å
point 7
DAV:  25    -0.128720172538E+04    0.32018E-06   -0.13102E-06  7232   0.127E-02
   1 F= -.12872017E+04 E0= -.12872017E+04  d E =-.566170-110  mag=    10.0000
  in kB      -1.36860    -1.45178   -19.74106     0.12089     0.04416    -0.03767
  largest force 32.9 meV/Å
point 8
DAV:  12    -0.128722086773E+04   -0.20666E-05   -0.11277E-05 10560   0.228E-02
   1 F= -.12872209E+04 E0= -.12872209E+04  d E =-.392338E-84  mag=    10.0000
  in kB      -0.96429    -1.00405   -17.91691     0.08972    -0.00986     0.00258
  largest force 54.4 meV/Å
point 9
DAV:  13    -0.128722248552E+04   -0.35137E-06   -0.15818E-05 11432   0.252E-02
   1 F= -.12872225E+04 E0= -.12872225E+04  d E =-.287799E-49  mag=    10.0000
  in kB      -2.12622    -2.20972   -16.61523     0.09270    -0.04156    -0.00868
  largest force 154.0 meV/Å
point 10
DAV:  12    -0.128723348762E+04   -0.68538E-06   -0.40825E-06  7928   0.154E-02
   1 F= -.12872335E+04 E0= -.12872335E+04  d E =-.794265E-36  mag=    10.0000
  in kB      -1.24702    -1.27432   -16.34070     0.02084     0.03281    -0.01975
  largest force 19.3 meV/Å
point 11
DAV:  11    -0.128723444123E+04    0.67259E-06   -0.44548E-06  7840   0.200E-02
   1 F= -.12872344E+04 E0= -.12872344E+04  d E =-.375783E-33  mag=    10.0000
  in kB      -1.15621    -1.20208   -16.55675    -0.01678    -0.01522     0.00325
  largest force 15.1 meV/Å
point 12
DAV:   8    -0.128723496544E+04   -0.21957E-05   -0.23100E-05 13944   0.329E-02
   1 F= -.12872350E+04 E0= -.12872350E+04  d E =-.100091E-30  mag=    10.0000
  in kB      -1.21989    -1.29510   -16.52196    -0.02155     0.00238     0.02468
  largest force 7.1 meV/Å
```

The last point's cell, positions and forces are:

```
  volume of cell :     1588.61
      direct lattice vectors                 reciprocal lattice vectors
     6.936404058  0.081396435 -0.020037767     0.144161340  0.000697708  0.000903067
    -0.062442481 12.848111539  0.041586724    -0.000913549  0.077828301 -0.000089741
    -0.111753837  0.019241487 17.824988564     0.000164189 -0.000180794  0.056102242

 POSITION                                       TOTAL-FORCE (eV/Angst)
 -----------------------------------------------------------------------------------
      6.70365     11.01178     10.11142        -0.000597     -0.000545     -0.001306
      6.09438      9.16848      7.31079        -0.001417      0.002309     -0.001631
      3.17960     10.66457      9.73425        -0.000036      0.000076      0.001589
      2.54452      8.25790      6.96358         0.000603     -0.000516     -0.001566
      1.38834      9.50718      0.77049        -0.001764     -0.001644     -0.006119
      1.23435      9.67717      8.55503        -0.001126      0.002065      0.005948
      5.45697      3.42129      9.50121        -0.001381     -0.006012     -0.001256
      5.47429      3.28915     17.25742         0.001771      0.002770     -0.001667
      3.22858     10.50507     17.07882         0.000652      0.001037      0.000512
     -0.01671      2.17710      7.74668         0.000402     -0.001260      0.001903
      6.70358     10.78708     16.70525         0.000498      0.001494      0.001463
      3.50436      2.55490      8.08658         0.000730     -0.000491      0.001746
      5.51688      5.53699      8.02765        -0.000019     -0.000709      0.000447
      1.54938     11.74952      6.81536         0.004110     -0.001003     -0.000401
      1.77865     11.61254      2.35949         0.000820      0.000164     -0.000391
      5.54772      5.19794      1.10251         0.000539     -0.000296     -0.001644
      1.32157      7.39239     17.00744         0.001014     -0.000056      0.000157
      5.21278      1.26584     15.54696        -0.005967      0.001516      0.001580
      5.07805      1.30275     10.96400        -0.000033      0.006856     -0.001969
      1.23502      7.70375     10.34483         0.000687     -0.000450      0.000025
      6.09680      9.04984      2.03710         0.000192      0.000273     -0.000416
      3.61813      2.25608      0.63090         0.002798      0.001345     -0.000170
      4.15131      4.75968     15.57595         0.000015     -0.000196      0.001303
      0.62275      3.80437     10.84287        -0.001407     -0.000560      0.002154
      0.13172      1.89226      1.12706        -0.000682      0.001282     -0.001012
      2.67450      8.00796      2.57928        -0.000867      0.000592     -0.000421
      0.66153      3.83694     16.05798        -0.000958     -0.003391      0.001097
      4.11576      4.81527     11.19985         0.001302     -0.001221     -0.000123
      2.01628     12.24700     13.32193         0.001129     -0.000812      0.000596
      4.96319      8.55843     13.55544        -0.001018     -0.000214      0.000060
      4.79219      0.60887      4.52158        -0.001750      0.000438     -0.002704
      1.70218      4.46579      4.74814         0.000273      0.000395      0.000929
      1.87937      5.31166      8.17564        -0.000455      0.002292      0.000529
      5.00976     12.37625      7.78402        -0.000010      0.000945      0.000522
      5.06859     12.30075      1.43567         0.001766     -0.000964      0.002639
      1.93174      4.89517      1.33498         0.001443     -0.001331     -0.000388
      4.92038      7.73998     16.92537         0.000809     -0.000947      0.000969
      1.63645      0.57185     16.40169         0.000506     -0.000643     -0.001890
      1.70596      0.57654     10.19994         0.000027      0.001821     -0.000895
      4.81722      8.06814     10.16167        -0.001022     -0.001645     -0.000270
      1.21736      1.24467      4.45494        -0.002266     -0.002092      0.001578
      0.37525      7.36860      4.79538         0.000432      0.001357      0.000899
      5.47641     11.74406     13.24972        -0.001441      0.000837     -0.000121
      6.41780      5.67860     13.42445        -0.000753     -0.002686     -0.001380
      3.71954     10.29906      4.75509         0.002720     -0.000831      0.002747
      4.91619      3.68188      5.30785        -0.000409     -0.000220     -0.003022
      3.09186      2.58209     13.41339         0.000396     -0.000263     -0.003124
      1.78955      9.25157     14.23933        -0.000258      0.001132      0.002491
 -----------------------------------------------------------------------------------
    total drift:                               -0.015725     -0.001528     -0.012888
```

The levels, in eV, are:

```
on the mesh  k = 0.0000 0.0000 0.0000  spin 2  highest filled -0.0613  lowest empty 1.5648
on the mesh  k = 0.0000 0.0000 0.5000  spin 2  highest filled -0.0950  lowest empty 1.5643
```

The gap is 1.5643 − (-0.0613) = 1.6256 eV.

Step 4:

```
point 1
DAV:  23    -0.128663980776E+04   -0.15233E-05   -0.11883E-05 10976   0.195E-02
   1 F= -.12866398E+04 E0= -.12866398E+04  d E =-.614389E-70  mag=    10.0003
  in kB      -2.34524    -2.80656   -16.92360     0.17948    -0.09834     0.04368
  largest force 169.5 meV/Å
point 2
DAV:  14    -0.128664948956E+04   -0.10345E-05   -0.40556E-06  7872   0.169E-02
   1 F= -.12866495E+04 E0= -.12866495E+04  d E =-.363827E-34  mag=    10.0000
  in kB      -0.70131    -0.19198   -14.18205    -0.06643     0.43525     0.13559
  largest force 342.2 meV/Å
point 3
DAV:  16    -0.128666223876E+04   -0.18936E-06   -0.11659E-06  7232   0.115E-02
   1 F= -.12866622E+04 E0= -.12866622E+04  d E =-.226469E-31  mag=    10.0000
  in kB      -0.68853    -0.92649   -14.82766     0.14974    -0.10223    -0.02818
  largest force 137.5 meV/Å
point 4
DAV:  12    -0.128667514035E+04   -0.19235E-05   -0.28362E-06  7456   0.167E-02
   1 F= -.12866751E+04 E0= -.12866751E+04  d E =-.691572E-25  mag=    10.0000
  in kB      -1.15843    -1.31390   -14.87001     0.07559     0.00832     0.04921
  largest force 28.6 meV/Å
point 5
DAV:  11    -0.128667734912E+04   -0.10011E-05   -0.72145E-06  8544   0.202E-02
   1 F= -.12866773E+04 E0= -.12866773E+04  d E =-.178527E-24  mag=    10.0000
  in kB      -1.34055    -1.39143   -14.66510     0.01153     0.03781    -0.02377
  largest force 46.7 meV/Å
point 6
DAV:  11    -0.128667662017E+04    0.76226E-06   -0.13169E-05 10664   0.311E-02
   1 F= -.12866766E+04 E0= -.12866766E+04  d E =-.135591E-27  mag=    10.0000
  in kB      -1.26479    -1.35975   -14.20188    -0.07034     0.02596    -0.02490
  largest force 30.2 meV/Å
point 7
DAV:  11    -0.128667865823E+04   -0.19401E-06   -0.23344E-06  7232   0.164E-02
   1 F= -.12866787E+04 E0= -.12866787E+04  d E =-.457911E-25  mag=    10.0000
  in kB      -1.21188    -1.22351   -14.25075    -0.00354    -0.02089    -0.03077
  largest force 17.9 meV/Å
point 8
DAV:  23    -0.128667865031E+04   -0.85430E-06   -0.11176E-05 10280   0.174E-02
   1 F= -.12866787E+04 E0= -.12866787E+04  d E =-.146087-109  mag=    10.0002
  in kB      -1.24225    -1.25399   -14.28331    -0.00169    -0.02064    -0.03183
  largest force 13.4 meV/Å
point 9
DAV:  10    -0.128667885049E+04   -0.42153E-06   -0.29425E-06  7488   0.178E-02
   1 F= -.12866789E+04 E0= -.12866789E+04  d E =-.233320E-67  mag=    10.0000
  in kB      -1.15974    -1.21790   -14.30375    -0.00637    -0.01541    -0.00854
  largest force 7.9 meV/Å
```

The last point's cell, positions and forces are:

```
  volume of cell :     1612.51
      direct lattice vectors                 reciprocal lattice vectors
     6.892619739  0.202946371 -0.023973904     0.145142140 -0.001907380  0.000937746
     0.165542507 12.625137880  0.057311954    -0.002333700  0.079238442 -0.000173156
    -0.119285740  0.036996995 18.538025487     0.000194917 -0.000247439  0.053944926

 POSITION                                       TOTAL-FORCE (eV/Angst)
 -----------------------------------------------------------------------------------
      6.83258     11.11659     10.24118        -0.000360      0.000129     -0.000995
      6.17154      9.07724      7.61513        -0.000969     -0.000489     -0.001096
      3.33680     10.67952      9.79444        -0.000756     -0.001278     -0.001290
      2.67700      8.16709      7.11382         0.000161     -0.002128     -0.000161
      1.67989      9.29382      0.94055        -0.001414      0.000724     -0.000008
      1.38226      9.60494      8.71237        -0.001440     -0.001634     -0.000424
      5.36258      3.53152     10.05408         0.003238     -0.007176     -0.000318
      5.48909      3.29335     17.80579         0.006510     -0.001534      0.000112
      3.52114     10.36848     17.99441         0.000262     -0.000044      0.000312
      6.79932      2.36802      8.20900         0.001032      0.000650      0.001251
      0.08452     10.50977     17.55946         0.000195      0.001596      0.000787
      3.40572      2.59771      8.67171         0.002866      0.000930      0.000917
      5.28936      5.63297      8.58456         0.000265     -0.001903      0.000681
      1.58907     11.57818      6.82738        -0.000330      0.001047     -0.000540
      1.95941     11.37455      2.56937        -0.001711     -0.000087      0.000664
      5.50622      5.11022      1.00209        -0.001447      0.002436      0.001953
      1.73622      7.19956     17.92760         0.000947      0.000538     -0.000243
      5.30153      1.34065     15.97371         0.000128     -0.000305      0.000230
      5.08170      1.45586     11.56036         0.000512      0.003228      0.001049
      1.47922      7.71209     10.55902        -0.000702     -0.000277      0.000862
      6.29166      8.85135      2.02862         0.000350     -0.000894     -0.000307
      3.63965      2.16745      0.38530        -0.004388     -0.001595      0.002069
      4.16768      4.77032     16.12206        -0.002967      0.003838     -0.002368
      0.63209      3.89622     11.22778         0.000521     -0.000615      0.000572
      0.18504      1.69068      0.92767         0.001286     -0.002138      0.000470
      2.90373      7.82879      2.84100         0.000155     -0.001332     -0.001433
      0.72779      3.83790     16.73544         0.001908      0.001811     -0.001569
      4.07500      4.90471     11.81975         0.000498      0.001243      0.000689
      2.41411     11.90452     13.82369         0.001183      0.001792      0.000398
      5.27951      8.52057     14.18238        -0.001107     -0.000255      0.000908
      4.55477      0.88743      4.63725        -0.001478      0.001870      0.000076
      1.52351      4.42984      5.02869        -0.001448     -0.000379     -0.000616
      1.69472      5.30444      8.41066         0.001250      0.000085      0.001441
      5.15034     12.32915      7.85981         0.001507     -0.000828     -0.000814
      5.27904     12.13489      1.66194        -0.001754     -0.000073      0.003673
      1.94367      4.69795      1.50213         0.000373      0.002118     -0.003950
      5.29088      7.65898     17.54179         0.001626     -0.002750      0.002141
      1.68596      0.54081     16.86757         0.001318      0.003469     -0.000480
      1.67351      0.64883     10.76468        -0.000042     -0.003259     -0.002522
      4.98426      8.17538     10.66396        -0.000982     -0.001389     -0.004413
      1.08683      1.28037      4.49533        -0.000217      0.000526      0.000906
      0.50309      7.41709      4.95444         0.000791      0.000261     -0.000542
      5.80640     11.64852     13.72712        -0.001345      0.000755      0.001180
      6.43510      5.56286     13.97516        -0.003988      0.001446     -0.000505
      3.88595     10.18072      4.97910        -0.002284     -0.002952     -0.000504
      4.77170      3.79636      5.87090        -0.000404     -0.000414      0.000215
      3.08257      2.61489     13.95556        -0.000106      0.002594     -0.000418
      2.13956      9.08145     15.17419         0.002757      0.002644      0.001963
 -----------------------------------------------------------------------------------
    total drift:                               -0.004806     -0.013224      0.006548
```

The levels, in eV, are:

```
on the mesh  k = 0.0000 0.0000 0.0000  spin 2  highest filled -0.1792  lowest empty 1.5126
on the mesh  k = 0.0000 0.0000 0.5000  spin 2  highest filled -0.2066  lowest empty 1.5120
```

The gap is 1.5120 − (-0.1792) = 1.6912 eV.

The table follows the longest of each kind of bond that the unstrained crystal has, which are the contacts within 1.2 times an atom's nearest distance and under 1 Å longer than the sum of the covalent radii, or else under 1.1 times that sum, counting only a cation's distances to anions. Together, the steps are:

| strain (%) | stress (GPa) | energy (meV/atom) | volume (Å³/atom) | space group | gap on the mesh (eV) | cell's moment (μB) | largest atom's moment (μB) | longest Fe–Br (Å) | longest Sc–Br (Å) | longest Sc–Cl (Å) | longest Tl–Br (Å) | longest Tl–Cl (Å) |
| --- | --- | --- | --- | --- | --- | --- | --- | --- | --- | --- | --- | --- |
| 0.00 | -0.009 | 0.00 | 31.283 | P1 | 1.608 | 10.00 | 4.07 | 2.614 | 2.680 | 2.498 | 3.634 | 3.468 |
| 4.00 | 0.885 | 3.47 | 31.706 | P1 | 1.643 | 10.00 | 4.07 | 2.628 | 2.690 | 2.497 | 3.760 | 3.521 |
| 8.16 | 1.525 | 13.33 | 32.346 | P1 | 1.656 | 10.00 | 4.07 | 2.638 | 2.707 | 2.503 | 4.093 | 3.660 |
| 12.49 | 1.516 | 25.83 | 33.096 | P1 | 1.626 | 10.00 | 4.07 | 2.662 | 2.724 | 2.503 | 5.059 | 3.928 |
| 16.99 | 1.296 | 37.42 | 33.594 | P1 | 1.691 | 10.00 | 4.06 | 2.684 | 2.737 | 2.510 | 5.833 | 4.234 |

In the relaxed steps the other five stresses stay within 0.004 GPa of the unstrained cell's. The first step's rise in stress over its strain is 22.4 GPa, where the elastic tensor, calculated separately, gives 23.2 for a very small one. The work of a step is the mean of stress times volume at its two ends, times its logarithmic strain, summed over the components. Up to step 2 that comes to 13.0 meV per atom, against a rise in energy of 13.3.

The highest stress is 1.53 GPa, at step 2, so the peak lies at a strain between 4.0 and 12.5%. If the curve bends downwards, no step rises by more than the one before it, so the peak is at most 2 × 1.525 − 0.885 = 2.17 GPa. The strength is then 1.53 to 2.17 GPa. At step 3 the bond that has stretched most in proportion, which need not be the longest, is Tl–Br, from 3.51 Å at rest to 5.06. By the last relaxed step a new bond has formed, Tl–Br, from 4.15 Å at rest to 3.48, so the structure is rearranging and not only stretching. A contact that was no bond at rest counts as a new one once it comes from beyond 1.25 to within 1.15 times its atom's nearest distance at rest, or from beyond 1.5 to within 1.2, if it is then under 1 Å longer than the sum of the covalent radii.

### The shear on (0 0 −1) along [1 0 0]

In Cartesian axes the plane's normal is (0.00, 0.00, -1.00), and the side that it faces slides along (1.00, 0.00, 0.00). Each step adds a strain of 5.3% to the last cell.

Step 1:

```
point 1
DAV:  23    -0.128836134302E+04   -0.66189E-06   -0.25714E-06  7770   0.125E-02
   1 F= -.12883613E+04 E0= -.12883613E+04  d E =-.613673E-35  mag=    10.0000
  in kB      -3.63623    -3.86259    -3.85392     0.05601     0.00734     3.25988
  largest force 174.7 meV/Å
point 2
DAV:  13    -0.128826398946E+04    0.20941E-05   -0.60972E-06  9210   0.244E-02
   1 F= -.12882640E+04 E0= -.12882640E+04  d E =-.143619E-34  mag=    10.0000
  in kB       3.60613     4.45938     4.07783    -0.20545    -0.11650     3.06365
  largest force 586.4 meV/Å
point 3
DAV:  13    -0.128838792261E+04    0.14050E-07   -0.22640E-05 15195   0.253E-02
   1 F= -.12883879E+04 E0= -.12883879E+04  d E =-.243998E-27  mag=    10.0000
  in kB      -1.27868    -1.51075    -1.40174     0.00471     0.04116     3.28600
  largest force 101.8 meV/Å
point 4
DAV:  11    -0.128838684366E+04   -0.99470E-07   -0.19722E-06  7470   0.180E-02
   1 F= -.12883868E+04 E0= -.12883868E+04  d E =-.705756E-25  mag=    10.0000
  in kB      -1.12556    -1.10209    -1.12939    -0.03913    -0.04706     3.20202
  largest force 108.6 meV/Å
point 5
DAV:  10    -0.128839043742E+04    0.12040E-05   -0.23881E-05 14925   0.205E-02
   1 F= -.12883904E+04 E0= -.12883904E+04  d E =-.879161E-25  mag=    10.0000
  in kB      -1.24974    -1.38959    -1.32873    -0.00121     0.04070     3.26827
  largest force 45.6 meV/Å
point 6
DAV:  10    -0.128839130368E+04   -0.82950E-06   -0.71893E-06  9510   0.121E-02
   1 F= -.12883913E+04 E0= -.12883913E+04  d E =-.391840E-23  mag=    10.0000
  in kB      -1.34140    -1.42126    -1.41423     0.00946    -0.00274     3.23605
  largest force 46.4 meV/Å
point 7
DAV:   8    -0.128839173189E+04   -0.15029E-05   -0.62218E-06  8580   0.163E-02
   1 F= -.12883917E+04 E0= -.12883917E+04  d E =-.216540E-22  mag=    10.0000
  in kB      -1.31903    -1.41076    -1.38671    -0.01524     0.00862     3.21192
  largest force 18.4 meV/Å
point 8
DAV:  24    -0.128839173458E+04   -0.54196E-06   -0.13095E-06  7335   0.154E-02
   1 F= -.12883917E+04 E0= -.12883917E+04  d E =-.472406E-14  mag=     9.9999
  in kB      -1.35472    -1.41651    -1.40576    -0.00331     0.00328     3.21243
  largest force 14.9 meV/Å
point 9
DAV:  10    -0.128839148316E+04   -0.21501E-05   -0.18957E-06  6525   0.139E-02
   1 F= -.12883915E+04 E0= -.12883915E+04  d E =-.846987E-32  mag=    10.0000
  in kB      -1.21504    -1.27628    -1.26597     0.00250    -0.00592     3.21527
  largest force 24.2 meV/Å
point 10
DAV:   7    -0.128839180737E+04    0.11439E-05   -0.41436E-06  8520   0.164E-02
   1 F= -.12883918E+04 E0= -.12883918E+04  d E =-.101446E-29  mag=    10.0000
  in kB      -1.33289    -1.38367    -1.38254    -0.00722    -0.00412     3.21351
  largest force 5.8 meV/Å
```

The last point's cell, positions and forces are:

```
  volume of cell :     1501.55
      direct lattice vectors                 reciprocal lattice vectors
     7.065515345 -0.001907235 -0.002863370     0.141536410  0.002328684  0.008115567
    -0.220190554 13.386845734 -0.001078661     0.000020237  0.074700543  0.000179376
    -0.909669058 -0.037875150 15.875599609     0.000025529  0.000005496  0.062991223

 POSITION                                       TOTAL-FORCE (eV/Angst)
 -----------------------------------------------------------------------------------
      6.27919     11.17581      9.26618         0.000411      0.001935      0.000480
      5.77814      9.39894      6.34211         0.000028      0.001402     -0.000759
      2.62790     10.81944      9.04023         0.002045      0.000441      0.000767
      2.11412      8.54661      6.20641         0.001794     -0.000682     -0.000046
      1.15436      9.98110      0.52330        -0.000249     -0.000246     -0.000122
      0.70546      9.95348      7.70091         0.001184      0.000615     -0.000091
      5.19821      3.42511      8.38051        -0.001866      0.000238      0.002666
      4.79177      3.35063     15.58915         0.002239     -0.000578     -0.000734
      2.31028     10.76995     14.97749        -0.000370      0.000197      0.000236
     -0.38958      2.15409      6.74815        -0.000945      0.000302      0.000976
      5.85977     11.22640     14.61981        -0.000458     -0.000253     -0.000265
      3.21357      2.55453      7.04506        -0.001200     -0.000245     -0.000417
      5.38758      5.48592      6.83582        -0.000616     -0.001486      0.000820
      1.08857     12.09353      6.12718         0.001593      0.001239      0.000439
      1.56992     12.13947      2.01474        -0.000639      0.000317      0.000395
      5.87472      5.47048      1.26937        -0.000552     -0.004391     -0.002834
      0.08628      7.80674     14.78782        -0.000037     -0.000332     -0.000202
      4.43338      1.24671     14.11541         0.001199      0.003907      0.002377
      4.83894      1.31043      9.90778        -0.001076      0.000597     -0.000144
      0.51595      7.83116      9.32040         0.000253     -0.000700     -0.000364
      6.00854      9.56674      1.92334        -0.000743     -0.000253      0.000245
      3.68122      2.58063      1.05680         0.004376      0.001436     -0.002618
      3.46994      4.83534     13.99033         0.003064     -0.002801      0.002133
      0.17726      3.92625      9.76956        -0.001733     -0.000661     -0.000845
      0.05534      2.13797      1.41710        -0.002847      0.003245     -0.003834
      2.46857      8.41188      2.21093        -0.000466     -0.000422      0.000707
     -0.15772      3.78553     14.23301        -0.003330     -0.000857      0.001621
      3.77034      4.86355      9.93253        -0.000542     -0.000441     -0.001018
      1.14917     12.93917     11.98080         0.000452      0.000270     -0.000178
      4.04785      8.70254     12.00006        -0.000011     -0.000188     -0.000510
      4.78260      0.34544      4.09981         0.000283      0.000375      0.000412
      1.84345      4.67537      4.06074         0.000008     -0.000160      0.001154
      1.68188      5.38941      7.22508         0.001404      0.000489     -0.000790
      4.53929     12.81980      7.15597        -0.000545     -0.000261     -0.000050
      4.99069     12.83407      1.09723        -0.000503     -0.001497      0.000292
      2.12252      5.35234      0.91645         0.000018      0.000408      0.000315
      3.82064      7.95014     15.16472         0.000314      0.000389      0.001095
      0.90996      0.53956     14.96867         0.000138     -0.000118      0.000273
      1.29293      0.49334      8.98224        -0.001713     -0.002030     -0.001066
      4.23170      8.09506      8.81879        -0.000873      0.001436      0.001469
      1.69522      1.40023      4.16494        -0.000328     -0.000683      0.000832
     -0.03337      7.34067      4.12662         0.001104      0.000244     -0.000946
      4.28610     11.95431     11.79973        -0.000201      0.000454      0.000404
      5.97230      6.03807     12.02866        -0.000496      0.000251      0.000638
      3.53263     10.63948      4.26552        -0.001250     -0.000080      0.000862
      5.12645      3.55698      4.01540         0.000076     -0.000382     -0.000511
      2.45528      2.62290     11.92347         0.001940     -0.000765     -0.002542
      0.79373      9.77998     12.05500        -0.000333      0.000325     -0.000719
 -----------------------------------------------------------------------------------
    total drift:                               -0.005414      0.006974      0.007415
```

The levels, in eV, are:

```
on the mesh  k = 0.0000 0.0000 0.0000  spin 2  highest filled 0.2673  lowest empty 1.8841
on the mesh  k = 0.0000 0.5000 0.0000  spin 2  highest filled 0.1913  lowest empty 1.8802
```

The gap is 1.8802 − 0.2673 = 1.6129 eV.

Step 2:

```
point 1
DAV:  23    -0.128812901038E+04   -0.16684E-05   -0.30300E-06  7376   0.168E-02
   1 F= -.12881290E+04 E0= -.12881290E+04  d E =-.833849E-19  mag=    10.0001
  in kB      -3.90814    -4.16254    -4.18686     0.13077     0.00381     5.42143
  largest force 224.6 meV/Å
point 2
DAV:  14    -0.128808298040E+04   -0.12281E-05   -0.51813E-06  8560   0.207E-02
   1 F= -.12880830E+04 E0= -.12880830E+04  d E =-.199726-114  mag=    10.0000
  in kB       1.67817     3.07705     2.38463    -0.10456    -0.44301     5.03505
  largest force 651.1 meV/Å
point 3
DAV:  14    -0.128815871163E+04   -0.22340E-05   -0.42645E-06  8088   0.171E-02
   1 F= -.12881587E+04 E0= -.12881587E+04  d E =-.958721E-97  mag=    10.0000
  in kB      -0.60865    -0.93055    -0.79321     0.00791     0.16756     5.35837
  largest force 178.9 meV/Å
point 4
DAV:  25    -0.128815871408E+04    0.75619E-06   -0.14191E-06  7232   0.149E-02
   1 F= -.12881587E+04 E0= -.12881587E+04  d E =-.446171E-27  mag=    10.0000
  in kB      -0.62198    -0.93354    -0.79921     0.00585     0.16335     5.35925
  largest force 179.4 meV/Å
point 5
DAV:  25    -0.128815871408E+04    0.75599E-06   -0.14191E-06  7232   0.149E-02
   1 F= -.12881587E+04 E0= -.12881587E+04  d E =-.446181E-27  mag=    10.0000
  in kB      -0.62198    -0.93354    -0.79921     0.00585     0.16335     5.35925
  largest force 179.4 meV/Å
point 6
DAV:  14    -0.128790030721E+04   -0.15783E-05   -0.80139E-06  8904   0.209E-02
   1 F= -.12879003E+04 E0= -.12879003E+04  d E =-.293736E-11  mag=    10.0000
  in kB      -6.48486    -6.08083    -6.08724     0.19347     0.05582     5.83520
  largest force 772.8 meV/Å
point 7
DAV:  14    -0.128816924339E+04    0.22379E-05   -0.96071E-06  9120   0.319E-02
   1 F= -.12881692E+04 E0= -.12881692E+04  d E =-.821757-107  mag=    10.0000
  in kB      -1.35917    -1.61389    -1.55838     0.04677     0.08011     5.33285
  largest force 99.7 meV/Å
point 8
DAV:  25    -0.128816924078E+04    0.23200E-06   -0.15777E-06  7232   0.147E-02
   1 F= -.12881692E+04 E0= -.12881692E+04  d E =-.486707E-11  mag=    10.0000
  in kB      -1.38081    -1.63736    -1.57922     0.04758     0.08064     5.33496
  largest force 99.8 meV/Å
point 9
DAV:  11    -0.128814481056E+04    0.16813E-05   -0.32753E-06  7688   0.204E-02
   1 F= -.12881448E+04 E0= -.12881448E+04  d E =-.626655-105  mag=    10.0000
  in kB      -0.77300    -0.75836    -0.67972    -0.05356     0.05698     5.32347
  largest force 272.8 meV/Å
point 10
DAV:  13    -0.128817233397E+04    0.10782E-05   -0.34022E-06  7336   0.198E-02
   1 F= -.12881723E+04 E0= -.12881723E+04  d E =-.103530E-93  mag=    10.0000
  in kB      -1.21170    -1.36504    -1.35174     0.03533     0.04349     5.30750
  largest force 24.3 meV/Å
point 11
DAV:  23    -0.128817232756E+04   -0.44869E-06   -0.68299E-06  8392   0.191E-02
   1 F= -.12881723E+04 E0= -.12881723E+04  d E =-.502100E-21  mag=    10.0000
  in kB      -1.22811    -1.38493    -1.36725     0.03392     0.04196     5.30827
  largest force 26.4 meV/Å
point 12
DAV:  12    -0.128817382513E+04    0.26086E-06   -0.18438E-06  7232   0.152E-02
   1 F= -.12881738E+04 E0= -.12881738E+04  d E =-.362017E-12  mag=    10.0000
  in kB      -1.60002    -1.66458    -1.63713     0.01449     0.00488     5.34060
  largest force 51.2 meV/Å
point 13
DAV:  11    -0.128817057515E+04   -0.12878E-05   -0.68996E-06  8896   0.246E-02
   1 F= -.12881706E+04 E0= -.12881706E+04  d E =-.591365-107  mag=    10.0000
  in kB      -1.05339    -1.00022    -0.94957    -0.02548    -0.06319     5.31245
  largest force 66.7 meV/Å
point 14
DAV:  12    -0.128817463103E+04    0.16802E-06   -0.33935E-06  7744   0.177E-02
   1 F= -.12881746E+04 E0= -.12881746E+04  d E =-.814598E-97  mag=    10.0000
  in kB      -1.24964    -1.30576    -1.30351    -0.00763     0.00147     5.28559
  largest force 13.7 meV/Å
```

The last point's cell, positions and forces are:

```
  volume of cell :     1504.57
      direct lattice vectors                 reciprocal lattice vectors
     7.058425138  0.010704354 -0.002853976     0.141677778  0.002109034  0.015614577
    -0.195882166 13.380614969 -0.029973161    -0.000113199  0.074734085  0.000339915
    -1.754662184 -0.075116842 15.930951425     0.000025168  0.000140986  0.062774327

 POSITION                                       TOTAL-FORCE (eV/Angst)
 -----------------------------------------------------------------------------------
      5.84265     11.12388      9.20744        -0.006387     -0.007786      0.001185
      5.45768      9.25676      6.29728        -0.000694     -0.003718     -0.002877
      2.23450     10.85180      8.99396        -0.004699     -0.000566      0.003388
      1.82514      8.53502      6.22865        -0.001106     -0.001657     -0.000791
      1.12357      9.97888      0.55516        -0.005677     -0.001573      0.001930
      0.33235      9.90746      7.67627         0.004715      0.001280     -0.000022
      4.74206      3.45367      8.42810        -0.000861     -0.005143      0.010493
      3.97032      3.32178     15.58817         0.003728     -0.006433      0.000381
      1.46935     10.71418     15.11173         0.001432      0.001547     -0.000233
      6.26464      2.19940      6.81793         0.004167     -0.000993     -0.006717
      5.01591     11.18464     14.66852        -0.000111     -0.001032     -0.000142
      2.77145      2.50210      7.13344        -0.004963     -0.002062     -0.000726
      4.89280      5.47863      6.86233         0.001981      0.010130     -0.009012
      0.65480     12.05504      6.09069        -0.001141      0.000370      0.000030
      1.47958     12.16209      2.00731         0.001595      0.002094     -0.001427
      5.86017      5.47893      1.21774        -0.001555      0.005844      0.003347
     -0.74569      7.76503     14.87598         0.002728     -0.000937     -0.000175
      3.67122      1.18805     14.16008         0.000402     -0.002973      0.000636
      4.45394      1.31457      9.97422         0.001287      0.001412     -0.006009
      0.16843      7.82229      9.32840        -0.000831     -0.001371     -0.001004
      5.94189      9.57396      1.91930         0.000753      0.000637     -0.000880
      3.68427      2.59563      0.96206        -0.006669     -0.001863      0.001916
      2.67650      4.79474     13.95387        -0.004922      0.003676     -0.002724
     -0.32644      4.02717      9.83401         0.002966     -0.002440     -0.000258
      0.06311      2.14954      1.38761         0.002427      0.000796      0.004440
      2.40165      8.41087      2.28143         0.000244      0.000233     -0.000514
     -0.95091      3.74752     14.26307         0.003968      0.004308      0.001755
      3.23930      4.85611      9.94254        -0.001019      0.002123      0.001129
      0.60441     12.81842     12.00747        -0.000023     -0.000311      0.001241
      3.32997      8.69402     12.04093         0.002499     -0.001974     -0.000752
      4.48510      0.43752      4.10284         0.001588      0.001145     -0.000147
      1.73892      4.64322      4.04780        -0.001629     -0.001439      0.002321
      1.21854      5.34760      7.22721         0.001407      0.000158      0.000173
      4.14922     12.88721      7.14438         0.000343      0.000943      0.001256
      5.00219     12.85517      1.12004         0.000556      0.000464      0.000389
      2.12078      5.35632      0.91676        -0.001055     -0.000818      0.002051
      2.97852      7.90114     15.18540         0.000961      0.002096     -0.001913
      0.06203      0.48685     14.97418        -0.002438      0.001657     -0.000126
      0.81124      0.40350      9.02588        -0.002252      0.001420      0.001267
      3.85547      8.10907      8.83726        -0.000074      0.002183      0.002139
      1.38701      1.40224      4.25663        -0.000674      0.000939     -0.000650
     -0.19423      7.30767      4.06921         0.001783      0.001014     -0.000675
      3.73632     11.90574     11.73099         0.000667      0.001145     -0.000301
      5.31729      6.04367     12.09885         0.001354     -0.000548     -0.000210
      3.28421     10.67643      4.33946        -0.000065      0.000330      0.000740
      4.92097      3.60375      3.96685         0.001133     -0.000569     -0.001888
      1.90182      2.54180     11.85323         0.003034     -0.001332     -0.001479
      0.13969      9.70390     12.13942         0.001128     -0.000406     -0.000556
 -----------------------------------------------------------------------------------
    total drift:                               -0.006026      0.011071      0.008124
```

The levels, in eV, are:

```
on the mesh  k = 0.0000 0.0000 0.0000  spin 2  highest filled 0.2424  lowest empty 1.8908
on the mesh  k = 0.0000 0.5000 0.0000  spin 2  highest filled 0.1601  lowest empty 1.8874
```

The gap is 1.8874 − 0.2424 = 1.6450 eV.

Step 3:

```
point 1
DAV:  23    -0.128781262535E+04   -0.22788E-05   -0.11130E-05  9744   0.200E-02
   1 F= -.12878126E+04 E0= -.12878126E+04  d E =-.894559E-18  mag=    10.0001
  in kB      -4.38722    -4.59054    -4.62780     0.16891    -0.04704     6.11187
  largest force 271.5 meV/Å
point 2
DAV:  14    -0.128785885555E+04   -0.58926E-06   -0.19787E-06  7280   0.143E-02
   1 F= -.12878589E+04 E0= -.12878589E+04  d E =-.331369-121  mag=    10.0000
  in kB      -0.00749     0.60935     0.38541    -0.00571    -0.23278     5.79495
  largest force 306.3 meV/Å
point 3
DAV:  27    -0.128785885331E+04   -0.41801E-06   -0.13015E-06  7232   0.138E-02
   1 F= -.12878589E+04 E0= -.12878589E+04  d E =-.208879-108  mag=     9.9999
  in kB      -0.01383     0.59708     0.37575    -0.00279    -0.23318     5.79591
  largest force 309.5 meV/Å
point 4
DAV:  17    -0.128748478713E+04   -0.22570E-06   -0.24435E-06  7040   0.179E-02
   1 F= -.12874848E+04 E0= -.12874848E+04  d E =-.121692E-97  mag=    10.0000
  in kB      -7.09798    -6.23289    -6.27811    -0.12841    -0.16857     6.84364
  largest force 743.6 meV/Å
point 5
DAV:  15    -0.128787786372E+04   -0.46952E-06   -0.19008E-06  7240   0.176E-02
   1 F= -.12878779E+04 E0= -.12878779E+04  d E =-.862174E-75  mag=    10.0000
  in kB      -1.16922    -0.89659    -1.06674     0.01421    -0.12756     5.84259
  largest force 46.4 meV/Å
point 6
DAV:  13    -0.128786223264E+04    0.15167E-05   -0.19405E-05 11840   0.225E-02
   1 F= -.12878622E+04 E0= -.12878622E+04  d E =-.887764E-74  mag=    10.0000
  in kB      -1.60657    -1.54697    -1.36289     0.03907     0.06585     6.13480
  largest force 184.7 meV/Å
point 7
DAV:  13    -0.128788011885E+04    0.78098E-06   -0.73612E-06  8488   0.200E-02
   1 F= -.12878801E+04 E0= -.12878801E+04  d E =-.448958E-68  mag=    10.0000
  in kB      -1.33054    -1.32685    -1.36195     0.04468    -0.03076     5.92434
  largest force 18.1 meV/Å
point 8
DAV:   8    -0.128788076886E+04    0.36426E-06   -0.12188E-05  9880   0.246E-02
   1 F= -.12878808E+04 E0= -.12878808E+04  d E =-.395697E-67  mag=    10.0000
  in kB      -1.23068    -1.27432    -1.27236     0.02101    -0.02648     5.91582
  largest force 9.6 meV/Å
```

The last point's cell, positions and forces are:

```
  volume of cell :     1509.56
      direct lattice vectors                 reciprocal lattice vectors
     7.070570192  0.046490387 -0.002897591     0.141431185  0.001457809  0.023086032
    -0.126673167 13.350371627 -0.066999716    -0.000492277  0.074902310  0.000537801
    -2.609136283 -0.131975361 15.992598184     0.000023563  0.000314061  0.062535363

 POSITION                                       TOTAL-FORCE (eV/Angst)
 -----------------------------------------------------------------------------------
     -1.59385     11.01551      9.15325         0.001299      0.000441     -0.000697
      5.18862      9.13244      6.23624         0.001062      0.000289      0.001464
      1.88788     10.84554      8.93066         0.000778     -0.000986     -0.001138
      1.55998      8.50581      6.22720        -0.000312     -0.000810      0.002826
      1.14546      9.95878      0.55263        -0.001645     -0.002870      0.003067
     -0.00348      9.84896      7.62835        -0.005394      0.003285     -0.000633
      4.41418      3.46445      8.50080        -0.001331     -0.003358      0.001459
      2.93955      3.28864     15.64144        -0.002883     -0.003441     -0.003146
      0.67072     10.64073     15.22405        -0.000273     -0.000306     -0.000370
      5.92074      2.22337      6.87105        -0.002462      0.001561      0.001159
      4.22493     11.13965     14.69816        -0.000143     -0.000193     -0.000872
      2.39690      2.47986      7.29767        -0.000325     -0.000443      0.000601
      4.52487      5.45969      6.91835         0.000195      0.006830     -0.004193
      0.25920     11.99168      6.03680         0.000541      0.001502      0.001475
      1.41716     12.17321      1.96907         0.000373      0.000882      0.000858
      5.65272      5.51928      1.18739        -0.000651      0.004600      0.005520
     -1.52640      7.69056     14.94666        -0.000373     -0.000854      0.000033
      2.76096      1.08849     14.31164         0.000880     -0.004608     -0.004096
      4.23282      1.31890     10.05209         0.001354      0.002652     -0.001325
     -0.13404      7.79645      9.31948        -0.000725     -0.000676     -0.001436
      5.93700      9.55223      1.83546         0.000287     -0.000234      0.000617
      3.56120      2.56175      0.99097        -0.004048     -0.003328      0.004830
      1.52758      4.64780     14.01900        -0.003159      0.003206     -0.006758
     -0.65179      4.05407      9.87193         0.001095     -0.000045     -0.000353
     -0.03588      2.20858      1.37597         0.003524     -0.003806      0.005448
      2.37808      8.39537      2.32400         0.000607     -0.000003      0.001178
     -2.06104      3.75948     14.26782         0.007659      0.001956     -0.005506
      2.92306      4.87391     10.04047         0.000355     -0.001454     -0.000283
      0.10936     12.68879     12.03388         0.001381      0.000344     -0.000908
      2.81852      8.65984     12.00875        -0.000947     -0.000114     -0.001527
      4.19197      0.51271      4.13917         0.000441      0.000491      0.002244
      1.58512      4.60567      4.09487         0.000070     -0.001832      0.001329
      0.88345      5.33418      7.24316        -0.001431     -0.000452      0.000231
      3.83371     12.92926      7.13280         0.004405     -0.003850     -0.002037
      5.04676     12.83561      1.16866         0.000546      0.003709     -0.000152
      1.94220      5.29151      0.92044        -0.003112     -0.002172     -0.000165
      2.20618      7.81086     15.10155        -0.000838     -0.001343     -0.000105
     -0.86979      0.48987     14.96071        -0.000299      0.004831      0.002523
      0.34492      0.31101      9.08444         0.004688     -0.002297      0.000978
      3.54045      8.11435      8.82435         0.001747      0.001089     -0.000880
      1.10854      1.41966      4.31705        -0.000012      0.000293     -0.006692
     -0.33994      7.28098      3.98904        -0.000715     -0.000570     -0.002148
      3.25740     11.83298     11.68081        -0.001427      0.000609      0.002330
     -2.01057      6.09004     12.04099         0.000262      0.000095      0.003533
      3.02374     10.69165      4.40830        -0.000158     -0.000259     -0.000920
      4.73285      3.64535      3.96184        -0.003748     -0.000472     -0.002943
      1.56131      2.44902     11.73320         0.003420     -0.000407      0.006446
     -0.38772      9.63876     12.19555        -0.000559      0.002517     -0.000864
 -----------------------------------------------------------------------------------
    total drift:                                0.020999     -0.005984     -0.003999
```

The levels, in eV, are:

```
on the mesh  k = 0.3333 0.0000 0.0000  spin 2  highest filled 0.2237  lowest empty 1.9167
on the mesh  k = 0.0000 0.5000 0.0000  spin 2  highest filled 0.1264  lowest empty 1.8671
```

The gap is 1.8671 − 0.2237 = 1.6434 eV.

Step 4:

```
point 1
DAV:  23    -0.128749430026E+04   -0.12815E-05   -0.13678E-05 10416   0.225E-02
   1 F= -.12874943E+04 E0= -.12874943E+04  d E =-.592548E-11  mag=    10.0001
  in kB      -4.78161    -5.12050    -4.94613     0.18201    -0.07626     6.91736
  largest force 299.5 meV/Å
point 2
DAV:  14    -0.128750149625E+04   -0.26922E-06   -0.50645E-06  8248   0.199E-02
   1 F= -.12875015E+04 E0= -.12875015E+04  d E =-.117518-109  mag=    10.0000
  in kB       0.52920     1.85405     1.28076    -0.13765    -0.41822     6.06024
  largest force 707.2 meV/Å
point 3
DAV:  27    -0.128749430889E+04   -0.62663E-06   -0.73595E-07  6945   0.871E-03
   1 F= -.12874943E+04 E0= -.12874943E+04  d E =-.922714E-28  mag=    10.0000
  in kB      -4.77770    -5.11475    -4.93816     0.18194    -0.07563     6.91732
  largest force 298.5 meV/Å
point 4
DAV:  13    -0.128750076437E+04    0.10230E-05   -0.16870E-05 12750   0.211E-02
   1 F= -.12875008E+04 E0= -.12875008E+04  d E =-.490135E-25  mag=    10.0000
  in kB       0.50611     1.83801     1.26145    -0.13074    -0.42465     6.06013
  largest force 714.5 meV/Å
point 5
DAV:  15    -0.128755586127E+04    0.21785E-06   -0.22621E-06  7350   0.144E-02
   1 F= -.12875559E+04 E0= -.12875559E+04  d E =-.555938E-21  mag=    10.0000
  in kB      -1.23762    -1.52093    -1.35757     0.08459     0.06998     6.77688
  largest force 187.7 meV/Å
point 6
DAV:  12    -0.128757468625E+04   -0.10149E-05   -0.47433E-06  8025   0.159E-02
   1 F= -.12875747E+04 E0= -.12875747E+04  d E =-.640562E-22  mag=    10.0000
  in kB      -1.28806    -1.46498    -1.32459     0.00840     0.05609     6.54221
  largest force 40.6 meV/Å
point 7
DAV:  12    -0.128757847240E+04    0.13472E-05   -0.21756E-06  7575   0.191E-02
   1 F= -.12875785E+04 E0= -.12875785E+04  d E =-.474621E-24  mag=    10.0000
  in kB      -1.33704    -1.36773    -1.29330    -0.01323    -0.10420     6.42717
  largest force 68.2 meV/Å
point 8
DAV:  12    -0.128758230270E+04   -0.10764E-05   -0.28011E-06  7620   0.117E-02
   1 F= -.12875823E+04 E0= -.12875823E+04  d E =-.743409E-26  mag=    10.0000
  in kB      -1.28369    -1.38977    -1.28861    -0.00192    -0.01330     6.36025
  largest force 31.9 meV/Å
point 9
DAV:  14    -0.128758682970E+04   -0.17334E-05   -0.27936E-06  7230   0.141E-02
   1 F= -.12875868E+04 E0= -.12875868E+04  d E =-.657964E-29  mag=    10.0000
  in kB      -1.27560    -1.48458    -1.37927    -0.05614     0.06668     6.32913
  largest force 48.1 meV/Å
point 10
DAV:  12    -0.128758781432E+04   -0.13227E-05   -0.39949E-06  8430   0.133E-02
   1 F= -.12875878E+04 E0= -.12875878E+04  d E =-.423355E-30  mag=    10.0000
  in kB      -1.32169    -1.44052    -1.44510    -0.03602     0.13669     6.30340
  largest force 42.7 meV/Å
point 11
DAV:  11    -0.128758937537E+04   -0.20696E-05   -0.18446E-06  7410   0.164E-02
   1 F= -.12875894E+04 E0= -.12875894E+04  d E =-.879568E-30  mag=    10.0000
  in kB      -1.29609    -1.35275    -1.36339    -0.00289     0.02147     6.35212
  largest force 23.0 meV/Å
point 12
DAV:   8    -0.128758976850E+04   -0.85736E-06   -0.88499E-06 10440   0.258E-02
   1 F= -.12875898E+04 E0= -.12875898E+04  d E =-.133908E-29  mag=    10.0000
  in kB      -1.27881    -1.35342    -1.31292    -0.03091    -0.01499     6.32244
  largest force 16.8 meV/Å
```

The last point's cell, positions and forces are:

```
  volume of cell :     1513.02
      direct lattice vectors                 reciprocal lattice vectors
     7.084766022  0.068990542 -0.002934765     0.141150642  0.001010857  0.030329151
    -0.079528160 13.223923022 -0.070626524    -0.000736150  0.075618897  0.000524086
    -3.469255988 -0.145707160 16.150633416     0.000022430  0.000330864  0.061924879

 POSITION                                       TOTAL-FORCE (eV/Angst)
 -----------------------------------------------------------------------------------
     -1.90140     10.89042      9.21418        -0.000659     -0.000454     -0.001756
      4.92460      9.04046      6.26595        -0.000231     -0.000600     -0.000917
      1.58439     10.76650      8.97151        -0.000224     -0.001682      0.000094
      1.28052      8.41081      6.29572         0.000890     -0.002231     -0.000008
      1.13959      9.85965      0.53416         0.000092      0.000323     -0.001314
     -0.30526      9.75097      7.67842         0.000461      0.000636      0.001157
      4.11350      3.43791      8.59817         0.008116     -0.005654      0.001219
      1.77654      3.25087     15.87114         0.010409      0.000270     -0.013140
     -0.17955     10.53964     15.40683         0.000824      0.001492     -0.000435
     -1.44833      2.14615      6.96903        -0.004726      0.000027      0.001971
      3.37172     11.07891     14.85196         0.002055     -0.000594      0.000741
      2.10188      2.45574      7.37810        -0.003356     -0.001106     -0.000753
      4.22951      5.42508      7.00969        -0.002335     -0.000574     -0.000084
     -0.05189     11.89096      6.09015         0.000090     -0.001693     -0.001445
      1.33103     12.08868      1.94914         0.002354      0.000091     -0.000826
      5.31330      5.53467      1.17556        -0.003090      0.001335      0.001334
     -2.33245      7.59831     15.08447         0.002565      0.000577      0.000922
      1.69006      1.01499     14.64824        -0.000196      0.002372     -0.000441
      3.91507      1.30594     10.13426        -0.001416     -0.000311     -0.003159
     -0.43149      7.70836      9.38268        -0.000136      0.000546     -0.001036
      5.90080      9.40517      1.71246         0.002224      0.002580     -0.000378
      3.33119      2.50360      1.11998        -0.001474      0.001627      0.002576
      0.21748      4.46540     14.22933         0.006342      0.002836     -0.001976
     -0.95089      3.97666      9.98448        -0.004830     -0.000890      0.000296
     -0.22278      2.27279      1.38327        -0.000308     -0.003623      0.003372
      2.29850      8.31828      2.37804         0.002386      0.000405      0.000855
      3.71570      3.86875     14.31613        -0.007186     -0.001037      0.007202
      2.63198      4.87554     10.12556        -0.002213      0.001022     -0.001759
     -0.36429     12.53627     12.13930        -0.001545     -0.000920      0.000157
      2.43334      8.57597     12.03448        -0.001045      0.001564     -0.000434
      3.93354      0.54513      4.21417        -0.000572     -0.001472      0.002307
      1.36322      4.58399      4.16391        -0.001750     -0.000852      0.002174
      0.54991      5.27030      7.32315         0.001971      0.000977     -0.000712
      3.59329     12.80862      7.18487         0.000278      0.001048     -0.000884
      5.01355     12.67332      1.27605        -0.001436     -0.000477      0.001484
      1.62948      5.19909      0.94780        -0.000643     -0.000351      0.001604
      1.43215      7.69756     15.06570        -0.003306      0.000214     -0.000323
     -1.80668      0.55519     15.02655        -0.000787      0.000128     -0.000117
      0.02641      0.34480      9.22600         0.000982      0.001641      0.000786
      3.26678      8.05864      8.88115        -0.000819      0.000873      0.000093
      0.85139      1.41872      4.35805        -0.000621     -0.000251      0.000285
     -0.55142      7.23380      3.99248        -0.001173     -0.000946      0.000280
      2.81384     11.70448     11.75089         0.000007      0.000495     -0.000282
     -2.30647      6.00204     12.17132         0.002156      0.001008      0.000996
      2.71822     10.61245      4.50326        -0.000716      0.001223     -0.000883
      4.48804      3.66162      4.04811        -0.000287      0.000730     -0.000947
      1.31990      2.51919     11.92100         0.002783     -0.000503      0.001754
     -0.82300      9.53345     12.23885         0.000099      0.000180      0.000349
 -----------------------------------------------------------------------------------
    total drift:                                0.025806      0.001134      0.009889
```

The levels, in eV, are:

```
on the mesh  k = 0.3333 0.5000 0.5000  spin 1  highest filled 0.1697  lowest empty 3.4103
on the mesh  k = 0.0000 0.5000 0.5000  spin 2  highest filled 0.1028  lowest empty 1.8600
```

The gap is 1.8600 − 0.1697 = 1.6903 eV.

Step 5:

```
point 1
DAV:  24    -0.128708169442E+04   -0.13428E-05   -0.28423E-06  7232   0.180E-02
   1 F= -.12870817E+04 E0= -.12870817E+04  d E =-.490941E-18  mag=    10.0001
  in kB      -1.26886    -1.55815     0.84389     0.23117     0.08534    13.84998
  largest force 340.0 meV/Å
point 2
DAV:  14    -0.128724128602E+04    0.81970E-06   -0.99061E-06  9896   0.204E-02
   1 F= -.12872413E+04 E0= -.12872413E+04  d E =-.322649E-12  mag=    10.0000
  in kB      -1.42783    -1.74794    -1.30362     0.12420     0.04112     7.35186
  largest force 107.5 meV/Å
point 3
DAV:  12    -0.128725003448E+04    0.15698E-05   -0.17322E-06  7328   0.175E-02
   1 F= -.12872500E+04 E0= -.12872500E+04  d E =-.130687-114  mag=    10.0000
  in kB      -0.85435    -0.70121    -0.83984    -0.00674    -0.00519     7.07457
  largest force 81.6 meV/Å
point 4
DAV:  11    -0.128725484518E+04    0.10557E-06   -0.28986E-06  7600   0.202E-02
   1 F= -.12872548E+04 E0= -.12872548E+04  d E =-.397463-110  mag=    10.0000
  in kB      -1.64781    -1.57122    -1.82726    -0.05394    -0.02291     7.01072
  largest force 96.8 meV/Å
point 5
DAV:  11    -0.128725841504E+04    0.18553E-06   -0.20312E-06  7272   0.140E-02
   1 F= -.12872584E+04 E0= -.12872584E+04  d E =-.189773-106  mag=    10.0000
  in kB      -1.23477    -1.32370    -1.34159    -0.05330     0.05803     6.78488
  largest force 53.4 meV/Å
point 6
DAV:  11    -0.128726352496E+04   -0.85493E-06   -0.10355E-05 10456   0.218E-02
   1 F= -.12872635E+04 E0= -.12872635E+04  d E =-.160032-106  mag=    10.0000
  in kB      -0.98112    -1.32394    -1.11293    -0.07891     0.10613     6.37340
  largest force 58.0 meV/Å
point 7
DAV:  13    -0.128727012744E+04    0.14210E-06   -0.10786E-05  9824   0.168E-02
   1 F= -.12872701E+04 E0= -.12872701E+04  d E =-.107554-101  mag=    10.0000
  in kB      -0.88860    -1.31300    -1.06102    -0.10706     0.15509     6.00795
  largest force 49.7 meV/Å
point 8
DAV:  24    -0.128727013437E+04   -0.23064E-05   -0.32530E-06  7352   0.188E-02
   1 F= -.12872701E+04 E0= -.12872701E+04  d E =-.901046E-13  mag=    10.0001
  in kB      -0.87945    -1.31049    -1.05921    -0.11558     0.16195     6.00910
  largest force 49.9 meV/Å
point 9
DAV:  12    -0.128727619480E+04   -0.95490E-07   -0.26573E-06  7376   0.142E-02
   1 F= -.12872762E+04 E0= -.12872762E+04  d E =-.102767-108  mag=    10.0000
  in kB      -1.50775    -1.62429    -1.55875    -0.04385    -0.01594     6.15479
  largest force 68.3 meV/Å
point 10
DAV:  13    -0.128728070844E+04   -0.18877E-05   -0.34009E-06  7472   0.193E-02
   1 F= -.12872807E+04 E0= -.12872807E+04  d E =-.172379E-93  mag=    10.0000
  in kB      -1.10846    -0.80907    -1.05695     0.03154    -0.14106     6.17149
  largest force 102.2 meV/Å
point 11
DAV:  13    -0.128728965226E+04   -0.11353E-05   -0.66353E-06  8352   0.192E-02
   1 F= -.12872897E+04 E0= -.12872897E+04  d E =-.764995E-84  mag=    10.0000
  in kB      -1.09438    -0.77082    -1.22289     0.02690    -0.14750     5.95068
  largest force 127.6 meV/Å
point 12
DAV:  24    -0.128728965934E+04   -0.19450E-05   -0.41161E-06  7480   0.187E-02
   1 F= -.12872897E+04 E0= -.12872897E+04  d E =-.325538E-16  mag=    10.0001
  in kB      -1.11091    -0.80036    -1.24345     0.01693    -0.14409     5.95249
  largest force 126.8 meV/Å
point 13
DAV:  15    -0.128711264179E+04    0.24638E-06   -0.48561E-06  8160   0.190E-02
   1 F= -.12871126E+04 E0= -.12871126E+04  d E =-.673392E-94  mag=    10.0000
  in kB      -3.82613    -4.14797    -3.51643    -0.07900    -0.33082     6.15829
  largest force 700.4 meV/Å
point 14
DAV:  14    -0.128729812349E+04    0.62178E-06   -0.19552E-06  7240   0.144E-02
   1 F= -.12872981E+04 E0= -.12872981E+04  d E =-.788626E-87  mag=    10.0000
  in kB      -1.16245    -1.32928    -1.21766    -0.06495     0.03755     5.77972
  largest force 33.6 meV/Å
point 15
DAV:  11    -0.128730103633E+04   -0.11760E-05   -0.45525E-06  7728   0.193E-02
   1 F= -.12873010E+04 E0= -.12873010E+04  d E =-.264572E-81  mag=    10.0000
  in kB      -1.29630    -1.46550    -1.36226    -0.04668     0.03842     5.77581
  largest force 23.0 meV/Å
point 16
DAV:  11    -0.128730518023E+04   -0.15896E-05   -0.17761E-05 12288   0.365E-02
   1 F= -.12873052E+04 E0= -.12873052E+04  d E =-.228046E-80  mag=    10.0000
  in kB      -1.36221    -1.47201    -1.45008     0.00848    -0.03947     5.72480
  largest force 19.8 meV/Å
point 17
DAV:  12    -0.128730698401E+04   -0.61213E-06   -0.36384E-06  7688   0.140E-02
   1 F= -.12873070E+04 E0= -.12873070E+04  d E =-.910533E-78  mag=    10.0000
  in kB      -1.28736    -1.35117    -1.39067    -0.02376    -0.01651     5.66865
  largest force 12.5 meV/Å
```

The last point's cell, positions and forces are:

```
  volume of cell :     1527.64
      direct lattice vectors                 reciprocal lattice vectors
     7.119796251 -0.010223738 -0.002434075     0.140469559  0.002286204  0.037495067
    -0.222605563 13.163245087  0.031349191     0.000109056  0.075971199 -0.000103034
    -4.351903549  0.028356224 16.302014772     0.000020764 -0.000145753  0.061347908

 POSITION                                       TOTAL-FORCE (eV/Angst)
 -----------------------------------------------------------------------------------
     -2.15651     10.91345      9.32162         0.004272     -0.001576     -0.000433
      4.61020      9.02744      6.36554         0.004390      0.003065     -0.000513
      1.32512     10.70076      9.03887         0.002442     -0.002416     -0.003888
      0.94858      8.36921      6.37067        -0.001525      0.000863      0.000291
      0.71840      9.87584      0.57048         0.001504      0.000607      0.000843
     -0.60023      9.74032      7.75959        -0.002309      0.000564     -0.001439
      3.79799      3.38385      8.74713        -0.003909      0.011138     -0.004087
      0.56314      3.42856     16.11235         0.000372      0.002528     -0.005251
     -1.56781     10.77123     15.52450        -0.002128     -0.002485      0.002496
     -1.69634      2.24084      7.14039         0.003043     -0.000773     -0.002719
      1.98007     11.15457     15.11671         0.002650     -0.001094      0.000154
      1.88977      2.41374      7.34539         0.000933      0.001591     -0.002080
      3.92542      5.39505      7.14351        -0.000070      0.002571      0.000773
     -0.34330     11.89924      6.19571         0.000884     -0.000101     -0.002242
      0.91479     12.09823      2.03731         0.002653     -0.000946     -0.001599
      5.02627      5.55884      1.21559        -0.002419      0.002732      0.003098
     -3.59896      7.75789     15.33841         0.001328     -0.000009     -0.000353
      0.34729      1.21534     14.93527        -0.004672     -0.007280     -0.006593
      3.50672      1.25558     10.24308        -0.000592     -0.004514      0.003513
     -0.80591      7.69076      9.41815        -0.000283     -0.000109      0.000846
      5.50707      9.32629      1.78657         0.002238      0.002494     -0.000903
      2.98408      2.58397      1.26370        -0.005339     -0.002938      0.003748
     -0.85274      4.62625     14.39597         0.002283      0.007072     -0.000055
     -1.42673      4.08490     10.21776         0.003299      0.000610      0.004648
      6.51266      2.31640      1.48223         0.001315     -0.000977      0.003994
      1.88371      8.37120      2.45445        -0.001935     -0.000290      0.000931
      2.62367      3.95958     14.59416         0.000228     -0.003625      0.005231
      2.18933      4.79345     10.16982         0.002557     -0.003231     -0.001163
     -0.14919     12.33440     12.15979         0.000734      0.004928      0.004266
      1.79093      8.43100     12.13031         0.000658     -0.000209     -0.000820
      3.73752      0.57291      4.27532         0.002564      0.000414     -0.002662
      1.02401      4.64490      4.27203        -0.002492      0.000926     -0.000796
      0.19304      5.18204      7.45310        -0.001430      0.001188     -0.001850
      3.32732     12.74063      7.33980         0.000964     -0.001480     -0.001174
      4.51861     12.53906      1.39765         0.000001     -0.001068     -0.000587
      1.31176      5.27768      1.08637        -0.002566     -0.000369     -0.000626
      0.26048      7.91693     15.27291        -0.000155      0.000326      0.003820
     -3.12735      0.87331     15.46383         0.000287     -0.000450     -0.000859
     -0.00691      0.35084      9.23340         0.000404      0.000297      0.000730
      2.95243      7.98479      8.94978        -0.000058     -0.001823     -0.001363
      0.60835      1.45308      4.39037         0.001444      0.001149     -0.003001
     -0.93040      7.25506      4.09899        -0.001758      0.001892     -0.000110
      2.77393     11.39874     11.99975        -0.001098     -0.000635      0.004841
     -3.08844      6.09143     12.45489        -0.001983     -0.000799     -0.000585
      2.38142     10.60306      4.61218        -0.003149     -0.003680     -0.001018
      4.18742      3.68600      4.20783        -0.001148     -0.002177      0.000239
      0.81732      2.56338     12.13682         0.000663     -0.001113      0.000825
     -1.14901      9.51084     12.12566        -0.003096     -0.000789      0.003480
 -----------------------------------------------------------------------------------
    total drift:                                0.005687      0.001735      0.001590
```

The levels, in eV, are:

```
on the mesh  k = 0.3333 0.5000 0.5000  spin 1  highest filled 0.1005  lowest empty 3.3589
on the mesh  k = 0.0000 0.5000 0.0000  spin 2  highest filled 0.0764  lowest empty 1.8162
```

The gap is 1.8162 − 0.1005 = 1.7157 eV.

The table follows the longest of each kind of bond that the unstrained crystal has, which are the contacts within 1.2 times an atom's nearest distance and under 1 Å longer than the sum of the covalent radii, or else under 1.1 times that sum, counting only a cation's distances to anions. Together, the steps are:

| strain (%) | stress (GPa) | energy (meV/atom) | volume (Å³/atom) | space group | gap on the mesh (eV) | cell's moment (μB) | largest atom's moment (μB) | longest Fe–Br (Å) | longest Sc–Br (Å) | longest Sc–Cl (Å) | longest Tl–Br (Å) | longest Tl–Cl (Å) |
| --- | --- | --- | --- | --- | --- | --- | --- | --- | --- | --- | --- | --- |
| 0.00 | 0.000 | 0.00 | 31.283 | P1 | 1.608 | 10.00 | 4.07 | 2.614 | 2.680 | 2.498 | 3.634 | 3.468 |
| 5.32 | 0.321 | 1.73 | 31.282 | P1 | 1.613 | 10.00 | 4.06 | 2.633 | 2.684 | 2.498 | 3.873 | 3.393 |
| 10.66 | 0.529 | 6.26 | 31.345 | P1 | 1.645 | 10.00 | 4.06 | 2.655 | 2.689 | 2.499 | 4.190 | 3.395 |
| 16.05 | 0.592 | 12.38 | 31.449 | P1 | 1.643 | 10.00 | 4.06 | 2.654 | 2.682 | 2.503 | 4.611 | 3.453 |
| 21.47 | 0.632 | 18.44 | 31.521 | P1 | 1.690 | 10.00 | 4.06 | 2.635 | 2.677 | 2.505 | 5.420 | 3.552 |
| 27.04 | 0.567 | 24.33 | 31.826 | P1 | 1.716 | 10.00 | 4.06 | 2.618 | 2.685 | 2.503 | 6.022 | 3.496 |

In the relaxed steps the other five stresses stay within 0.008 GPa of the unstrained cell's. The first step's rise in stress over its strain is 6.0 GPa, where the elastic tensor, calculated separately, gives 6.5 for a very small one. The work of a step is the mean of stress times volume at its two ends, times its logarithmic strain, summed over the components. Up to step 4 that comes to 18.3 meV per atom, against a rise in energy of 18.4.

The highest stress is 0.63 GPa, at step 4, so the peak lies at a strain between 16.0 and 27.0%. If the curve bends downwards, no step rises by more than the one before it, so the peak is at most 2 × 0.632 − 0.592 = 0.67 GPa. The strength is then 0.63 to 0.67 GPa. At step 5 the bond that has stretched most in proportion, which need not be the longest, is Tl–Br, from 3.51 Å at rest to 6.02. By the last relaxed step a new bond has formed, Tl–Br, from 5.27 Å at rest to 3.30, so the structure is rearranging and not only stretching. A contact that was no bond at rest counts as a new one once it comes from beyond 1.25 to within 1.15 times its atom's nearest distance at rest, or from beyond 1.5 to within 1.2, if it is then under 1 Å longer than the sum of the covalent radii.

### All the loads

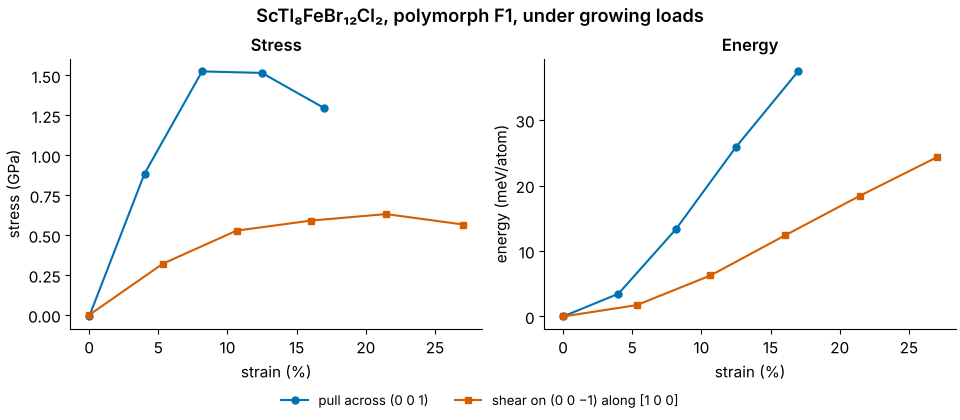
The stress (left) and the energy (right) of polymorph F1 along each load, with the other strains and the atoms relaxed at every step. A curve's peak, which lies near its highest point, is its ideal strength.

These strengths are for a perfect crystal at 0 K, with its symmetry kept, and along these loads alone. The weakest direction may be another, and vibrations and flaws would lower them all. Their ranges come from the steps' size alone, and leave out the k-mesh and the functional's error.
